# Simulated properties of CsZnCuF4, polymorph S1 (part 1 of 2)

The nominal charges in CsZnCuF4 are Cs +1, Zn +2, Cu +1 and F -1. A structure search gave the polymorphs and their orderings their names. “The learned potential” is the interatomic potential of that search. PET-MAD and PET-OMat are open learned potentials, and are named wherever they're used. Our DFT code, like VASP, is a plane-wave DFT code. These logs supplement a report on the compound, whose other calculations supply the inputs that aren't derived here.

S1, an ordered state, as relaxed in r²SCAN+rVV10 with no U, in fractional coordinates:
P-1; a 6.188, b 7.244, c 10.071, α 93.8, β 90.1, γ 90.1
Cs 2i 0.750 0.045 0.364
Cs 2i 0.250 0.473 0.879
Zn 1d 0.500 0.000 0.000
Zn 1a 0.000 0.000 0.000
Zn 2i 0.250 0.785 0.277
Cu 1h 0.500 0.500 0.500
Cu 1g 0.000 0.500 0.500
Cu 2i 0.750 0.707 0.710
F 2i 0.749 0.938 0.641
F 2i 0.520 0.289 0.588
F 2i 0.752 0.488 0.793
F 2i 0.985 0.156 0.843
F 2i 0.484 0.844 0.157
F 2i 0.750 0.141 0.088
F 2i 0.977 0.288 0.586
F 2i 0.250 0.164 0.076
Cs has 7 or 10 F at 2.79–3.30 Å; Zn has 6 F at 1.95–2.12 Å; Cu has 2 F at 1.82–1.85 Å.
By those neighbours, the Cs polyhedra share corners, edges and faces with one another and form a three-dimensional network; the Zn polyhedra share corners and edges with one another and form chains; no two Cu share an anion. All the bonds between cations and anions together form a three-dimensional network.

A calculation below may use another cell or other axes, or relax the structure again.

## Elastic constants of CsZnCuF4, polymorph S1

The elastic tensor says how hard the crystal is to deform in each way, and so whether it is mechanically stable, how stiff a polycrystal or a film of it would be, and how fast sound travels in it. It is found here by straining the cell a little, relaxing the atoms and reading the stress.

### The set-up

The calculations are in VASP, with the projector augmented-wave method, plane waves up to 600 eV and r²SCAN+rVV10. The cell has 28 atoms, and its k-mesh is 3×3×2, centred on Γ. There is no spin polarisation or spin–orbit coupling. Every distorted cell keeps that mesh and the same Fourier grids, of which the finer is 128×150×216, so that the errors of the grids cancel between cells. VASP calculates one fixed geometry at a time, which is called a point, and a quasi-Newton optimiser outside it moves the atoms between points, with a first guess at the curvatures that it corrects as it goes. The first point of a run starts from rough orbitals in PBE.

These settings move the minimum a little, so the cell was relaxed again, from where an earlier relaxation had ended, and then the atoms alone. The points' volumes were 450.45, 459.50, 450.54, 450.54, 450.54, 450.54, 450.54 and 450.54 Å³. The second is a deliberate change, which tests the stress against the energy. A soft crystal's stress depends strongly on where its atoms sit, so the limit on forces is 3 meV/Å, or 6 after eight points. VASP's input for the last of these points was:

```
ENCUT = 600
PREC = Normal
LASPH = True
GGA_COMPAT = False
LMAXMIX = 6
LREAL = False
ISIF = 2
ALGO = Normal
EDIFF = 1.4e-06
NELM = 100
NELMIN = 14
NBANDS = 146
ISMEAR = 0
SIGMA = 0.03
NGXF = 128
NGYF = 150
NGZF = 216
NGX = 40
NGY = 48
NGZ = 64
AMIX = 0.4
AMIX_MAG = 0.6
BMIX_MAG = 0.3
AMIN = 0.1
METAGGA = R2SCAN
LUSE_VDW = True
IVDW_NL = 2
BPARAM = 11.95
CPARAM = 0.0093
```

At the first point the electrons settled in these cycles, whose columns are the step, the energy in eV, its change, the change of the band energy, the number of evaluations, and the residuals of the orbitals and of the density:

```
DAV:   1    -0.292244299656E+03   -0.29224E+03   -0.97119E+00  4616   0.469E+01    0.103E+01
DAV:   2    -0.291991903876E+03    0.25240E+00   -0.73761E+00  4480   0.501E+01    0.852E+00
DAV:   3    -0.291549498660E+03    0.44241E+00   -0.16861E+00  3688   0.158E+01    0.263E+00
DAV:   4    -0.291543994342E+03    0.55043E-02   -0.25456E-01  4976   0.532E+00    0.171E+00
DAV:   5    -0.291546648881E+03   -0.26545E-02   -0.71714E-02  5208   0.247E+00    0.108E+00
DAV:   6    -0.291545163191E+03    0.14857E-02   -0.21497E-02  4912   0.198E+00    0.380E-01
DAV:   7    -0.291544766603E+03    0.39659E-03   -0.88161E-03  4464   0.108E+00    0.164E-01
DAV:   8    -0.291544994619E+03   -0.22802E-03   -0.29739E-03  5448   0.341E-01    0.174E-01
DAV:   9    -0.291544965900E+03    0.28719E-04   -0.34242E-04  4904   0.265E-01    0.570E-02
DAV:  10    -0.291544955769E+03    0.10131E-04   -0.15058E-04  5096   0.952E-02    0.218E-02
DAV:  11    -0.291544957802E+03   -0.20323E-05   -0.25295E-05  4552   0.422E-02    0.183E-02
DAV:  12    -0.291544962256E+03   -0.44547E-05   -0.62827E-06  2576   0.372E-02    0.584E-03
DAV:  13    -0.291544962611E+03   -0.35426E-06   -0.20628E-06  2296   0.229E-02
```

For each point the next listing has VASP's last cycle, its energy in eV and its stress, and then the largest force. The stress is in kbar, in the order xx, yy, zz, xy, yz, zx, and is positive in compression. Below, stresses are multiplied by −0.1, to be in GPa and positive in tension, and are put in the order xx, yy, zz, yz, xz, xy.

```
point 1
DAV:  13    -0.291544962611E+03   -0.35426E-06   -0.20628E-06  2296   0.229E-02
   1 F= -.29154496E+03 E0= -.29154496E+03  d E =-.237081E-16
  in kB      -3.84609    -3.47171    -3.39309     0.05294    -0.04292     0.16738
  largest force 12.8 meV/Å
point 2
DAV:  16    -0.291523022434E+03    0.26351E-06   -0.37785E-07  1840   0.125E-02
   1 F= -.29152302E+03 E0= -.29152302E+03  d E =-.682874E-19
  in kB     -11.54236   -11.59893   -11.28336     0.05422     0.28782     0.16709
  largest force 18.4 meV/Å
point 3
DAV:  15    -0.291544874673E+03   -0.13710E-05   -0.65991E-07  1840   0.132E-02
   1 F= -.29154487E+03 E0= -.29154487E+03  d E =-.265298E-22
  in kB      -4.02986    -4.07706    -4.03607     0.02021     0.09217    -0.00914
  largest force 11.6 meV/Å
point 4
DAV:   5    -0.291544874488E+03    0.16957E-06   -0.19040E-07  1840   0.484E-03
   1 F= -.29154487E+03 E0= -.29154487E+03  d E =-.384292E-21
  in kB      -3.86112    -3.90806    -3.86709     0.02031     0.09231    -0.00921
  largest force 12.1 meV/Å
point 5
DAV:  12    -0.291544460000E+03   -0.48964E-06   -0.95359E-06  3336   0.364E-02
   1 F= -.29154446E+03 E0= -.29154446E+03  d E =-.326528E-18
  in kB      -4.09318    -4.08343    -3.94241     0.04948     0.10054     0.25572
  largest force 16.4 meV/Å
point 6
DAV:  13    -0.291545446947E+03   -0.10931E-05   -0.25370E-06  2008   0.439E-02
   1 F= -.29154545E+03 E0= -.29154545E+03  d E =-.531446E-18
  in kB      -3.98136    -3.93194    -3.92044     0.03561     0.05912     0.07237
  largest force 1.4 meV/Å
point 7
DAV:   5    -0.291545444458E+03    0.48407E-07   -0.26205E-07  1840   0.610E-03
   1 F= -.29154544E+03 E0= -.29154544E+03  d E =-.581317E-18
  in kB      -3.86454    -3.81323    -3.80345     0.03648     0.05934     0.07092
  largest force 2.7 meV/Å
point 8
DAV:  14    -0.291545443630E+03    0.14483E-07   -0.31770E-09  1600   0.660E-04
   1 F= -.29154544E+03 E0= -.29154544E+03  d E =-.684610E-18
  in kB      -3.89028    -3.83836    -3.82828     0.03619     0.05973     0.07132
  largest force 3.2 meV/Å
```

The last point's cell, and its atoms' positions in Å and forces in eV/Å, follow. The atoms are in the order 16 F, 4 Cu, 4 Zn and 4 Cs.

```
  volume of cell :      450.54
      direct lattice vectors                 reciprocal lattice vectors
     6.186715322 -0.001230398 -0.000203030     0.161636702  0.000179755  0.000206679
     0.008053322 -7.244714854  0.002724294    -0.000027755 -0.138035163 -0.009240280
     0.012105002  0.672904414-10.052163197    -0.000003272 -0.000037413 -0.099483583

 POSITION                                       TOTAL-FORCE (eV/Angst)
 -----------------------------------------------------------------------------------
      4.64401     -0.20699     -3.61137        -0.001423     -0.000096     -0.000192
      3.24011     -4.87905     -4.14846        -0.002248     -0.000326      0.002268
      4.64322     -3.56917     -2.07865         0.002641      0.000210      0.000926
      1.56365     -3.00387     -7.97099        -0.002641     -0.000210     -0.000926
      6.09767     -6.00763     -1.57519         0.000787     -0.000791     -0.001132
      3.00856     -0.56579     -8.47265         0.000090      0.000379     -0.000266
      0.10920     -0.56542     -8.47446        -0.000787      0.000791      0.001132
      3.19832     -6.00726     -1.57699        -0.000090     -0.000379      0.000266
      4.66058     -5.61356     -9.16279        -0.000055      0.000083     -0.000477
      1.54629     -0.95948     -0.88686         0.000055     -0.000083      0.000477
      6.07028     -4.87338     -4.13678        -0.001695     -0.001937     -0.001884
      2.96676     -1.69399     -5.90118         0.002248      0.000326     -0.002268
      0.13660     -1.69966     -5.91286         0.001695      0.001937      0.001884
      1.56787     -5.43850     -9.28346        -0.000013      0.000286      0.000293
      4.63900     -1.13454     -0.76618         0.000013     -0.000286     -0.000293
      1.56286     -6.36605     -6.43827         0.001423      0.000096      0.000192
      3.10344     -3.28652     -5.02482        -0.000000     -0.000000     -0.000000
      0.01008     -3.28591     -5.02472        -0.000000     -0.000000     -0.000000
      4.64324     -1.92485     -2.91472         0.000392      0.000896      0.000002
      1.56363     -4.64819     -7.13492        -0.000392     -0.000896     -0.000002
      3.09336     -0.00062     -0.00010        -0.000000     -0.000000     -0.000000
      0.00000      0.00000      0.00000        -0.000000     -0.000000     -0.000000
      1.55772     -1.07384     -7.27409         0.000381     -0.000255      0.000142
      4.64915     -5.49920     -2.77556        -0.000381      0.000255     -0.000142
      4.65800     -6.49136     -6.38936        -0.000226      0.000539      0.000561
      1.54887     -0.08168     -3.66028         0.000226     -0.000539     -0.000561
      1.55314     -3.73290     -1.21901        -0.000051     -0.000230     -0.000656
      4.65373     -2.84014     -8.83063         0.000051      0.000230      0.000656
 -----------------------------------------------------------------------------------
    total drift:                               -0.000000      0.000000     -0.000000
```

This is the unstrained structure of polymorph S1. Reduced by its symmetry, with the conventional cell in Å and degrees and one atom of each site, it is:

```
P-1; a 6.187, b 7.245, c 10.075, α 93.9, β 90.1, γ 90.1
Cs 2i 0.750 0.045 0.364
Cs 2i 0.250 0.474 0.879
Zn 1d 0.500 0.000 0.000
Zn 1a 0.000 0.000 0.000
Zn 2i 0.250 0.785 0.276
Cu 1h 0.500 0.500 0.500
Cu 1g 0.000 0.500 0.500
Cu 2i 0.750 0.707 0.710
F 2i 0.750 0.938 0.641
F 2i 0.522 0.288 0.587
F 2i 0.749 0.488 0.793
F 2i 0.984 0.156 0.843
F 2i 0.484 0.844 0.157
F 2i 0.750 0.141 0.088
F 2i 0.979 0.289 0.588
F 2i 0.251 0.164 0.076
Cs has 7 or 10 F at 2.79–3.30 Å; Zn has 6 F at 1.95–2.12 Å; Cu has 2 F at 1.82–1.85 Å.
```

Tensors and directions refer to the frame that has x along a and y along b. In it the conventional cell's vectors, in Å, are:

```
a = 6.1867 -0.0012 -0.0002
b = -0.0081 7.2447 -0.0027
c = -0.0121 -0.6729 10.0522
```

### The strained cells

Hooke's law in Voigt's notation is σ = C ε, where the indices 1 to 6 stand for xx, yy, zz, yz, xz and xy, and a shear is the engineering strain, twice the tensor's entry. The symmetry of this cell leaves 21 independent constants. Each strain gives six stresses, and 6 strains fix them all. Each is taken with both signs, and half the difference of the two stresses is used, which cancels the stress at rest and the term of second order. In each run the first point has the atoms carried along by the strain, and the later ones relax them at a fixed cell. The last geometry is calculated again, from its own orbitals, since the stress settles later than the energy. The forces' change between such repeats is their noise, and can take them a little over the limit.

Strain 1 is ε₁ = 1%.

```
point 1
DAV:  13    -0.291531995702E+03    0.10839E-05   -0.45700E-06  2760   0.223E-02
   1 F= -.29153200E+03 E0= -.29153200E+03  d E =-.143909E-24
  in kB     -12.83953    -8.16156    -8.00933     0.03484     0.14184     0.06782
  largest force 74.0 meV/Å
point 2
DAV:  13    -0.291536728144E+03   -0.10845E-05   -0.22196E-06  1968   0.505E-02
   1 F= -.29153673E+03 E0= -.29153673E+03  d E =-.817466E-19
  in kB      -9.73180    -6.89667    -6.20656     0.06361     0.46026     0.13846
  largest force 6.3 meV/Å
point 3
DAV:   7    -0.291536821685E+03   -0.57204E-07   -0.10535E-05  3576   0.429E-02
   1 F= -.29153682E+03 E0= -.29153682E+03  d E =-.996362E-18
  in kB      -9.64258    -6.85173    -6.11213     0.01623     0.41394     0.10913
  largest force 9.1 meV/Å
point 4
DAV:  14    -0.291506310745E+03   -0.80566E-06   -0.72737E-06  3464   0.420E-02
   1 F= -.29150631E+03 E0= -.29150631E+03  d E =-.110893E-19
  in kB      -6.14549    -5.06732    -2.48905    -1.13573     0.10704    -0.37484
  largest force 145.1 meV/Å
point 5
DAV:  15    -0.291536811755E+03    0.86409E-07   -0.16556E-06  2104   0.201E-02
   1 F= -.29153681E+03 E0= -.29153681E+03  d E =-.146985E-16
  in kB      -9.41883    -6.56847    -5.84331    -0.04749     0.33216     0.07542
  largest force 7.8 meV/Å
point 6
DAV:  14    -0.291536819031E+03   -0.15181E-07   -0.11364E-07  1824   0.578E-03
   1 F= -.29153682E+03 E0= -.29153682E+03  d E =-.351933E-16
  in kB      -9.67321    -6.80271    -6.09147    -0.04065     0.35385     0.09430
  largest force 6.2 meV/Å
point 7
DAV:  14    -0.291536743790E+03    0.12030E-06   -0.26565E-07  1840   0.803E-03
   1 F= -.29153674E+03 E0= -.29153674E+03  d E =-.578604E-16
  in kB      -9.91890    -7.04875    -6.33383     0.03417     0.45540     0.14942
  largest force 9.7 meV/Å
point 8
DAV:  14    -0.291536823321E+03   -0.22981E-06   -0.19964E-07  1824   0.573E-03
   1 F= -.29153682E+03 E0= -.29153682E+03  d E =-.132591E-15
  in kB      -9.76944    -6.87985    -6.18440    -0.00393     0.38019     0.11123
  largest force 3.0 meV/Å
point 9
DAV:  14    -0.291536824170E+03   -0.62013E-07   -0.81333E-09  1588   0.104E-03
   1 F= -.29153682E+03 E0= -.29153682E+03  d E =-.236454E-15
  in kB      -9.79474    -6.90413    -6.20981    -0.00400     0.38108     0.11154
  largest force 2.3 meV/Å
```

The last point's cell, positions and forces are:

```
  volume of cell :      455.04
      direct lattice vectors                 reciprocal lattice vectors
     6.248582500 -0.001230400 -0.000203000     0.160036338  0.000179754  0.000206678
     0.008133800 -7.244714900  0.002724300    -0.000027481 -0.138035162 -0.009240280
     0.012226000  0.672904400-10.052163200    -0.000003239 -0.000037413 -0.099483583

 POSITION                                       TOTAL-FORCE (eV/Angst)
 -----------------------------------------------------------------------------------
      4.68952     -0.20228     -3.60628        -0.000266     -0.000435     -0.000023
      3.28395     -4.87693     -4.14651        -0.001055      0.000192      0.000234
      4.69595     -3.56659     -2.07680         0.000218     -0.000164      0.000508
      1.57300     -3.00645     -7.97284        -0.000218      0.000164     -0.000508
      6.15229     -6.00460     -1.57347         0.000882      0.000304      0.001477
      3.02923     -0.57059     -8.47648         0.001741      0.000541     -0.001379
      0.11665     -0.56844     -8.47617        -0.000882     -0.000304     -0.001477
      3.23971     -6.00245     -1.57316        -0.001741     -0.000541      0.001379
      4.70735     -5.62103     -9.16386        -0.000150      0.001370     -0.000723
      1.56159     -0.95202     -0.88578         0.000150     -0.001370      0.000723
      6.11453     -4.87549     -4.14244         0.000311      0.000439     -0.000693
      2.98499     -1.69611     -5.90314         0.001055     -0.000192     -0.000234
      0.15441     -1.69755     -5.90720        -0.000311     -0.000439      0.000693
      1.58370     -5.44523     -9.29080        -0.000152      0.000796      0.000100
      4.68525     -1.12781     -0.75884         0.000152     -0.000796     -0.000100
      1.57942     -6.37076     -6.44336         0.000266      0.000435      0.000023
      3.13447     -3.28652     -5.02482         0.000000      0.000000     -0.000000
      0.01018     -3.28591     -5.02472         0.000000      0.000000     -0.000000
      4.69204     -1.91958     -2.90891        -0.000244     -0.000961      0.000255
      1.57691     -4.65346     -7.14073         0.000244      0.000961     -0.000255
      3.12429     -0.00062     -0.00010         0.000000      0.000000     -0.000000
      0.00000      0.00000      0.00000         0.000000      0.000000     -0.000000
      1.57240     -1.07583     -7.27903         0.000241      0.000079     -0.000231
      4.69655     -5.49721     -2.77061        -0.000241     -0.000079      0.000231
      4.70335     -6.50674     -6.39035        -0.000070      0.000008     -0.000798
      1.56559     -0.06630     -3.65929         0.000070     -0.000008      0.000798
      1.56971     -3.73594     -1.21484        -0.000296      0.000116      0.000115
      4.69923     -2.83710     -8.83480         0.000296     -0.000116     -0.000115
 -----------------------------------------------------------------------------------
    total drift:                                0.000000      0.000000      0.000000
```

Strain 1 reversed is ε₁ = −1%.

```
point 1
DAV:  12    -0.291533449513E+03   -0.10304E-05   -0.28211E-06  2528   0.470E-02
   1 F= -.29153345E+03 E0= -.29153345E+03  d E =-.819593E-30
  in kB       5.65199     0.67935     0.55499     0.03853    -0.00169     0.07156
  largest force 81.9 meV/Å
point 2
DAV:  14    -0.291537097943E+03    0.10087E-05   -0.99547E-07  1840   0.142E-02
   1 F= -.29153710E+03 E0= -.29153710E+03  d E =-.132562E-18
  in kB       2.47423    -0.74920    -1.17482     0.03603    -0.07844     0.17505
  largest force 8.4 meV/Å
point 3
DAV:  14    -0.291537101246E+03    0.28279E-06   -0.61187E-07  1840   0.126E-02
   1 F= -.29153710E+03 E0= -.29153710E+03  d E =-.256519E-16
  in kB       2.30544    -0.63092    -1.31569     0.00717    -0.18572     0.06229
  largest force 5.6 meV/Å
point 4
DAV:  11    -0.291537277332E+03   -0.61803E-06   -0.88902E-07  1840   0.108E-02
   1 F= -.29153728E+03 E0= -.29153728E+03  d E =-.406064E-15
  in kB       2.18639    -0.81974    -1.54867     0.02576    -0.20967     0.10087
  largest force 4.7 meV/Å
point 5
DAV:  14    -0.291537255872E+03   -0.27098E-06   -0.99334E-08  1728   0.423E-03
   1 F= -.29153726E+03 E0= -.29153726E+03  d E =-.702133E-14
  in kB       2.45478    -0.66504    -1.25120     0.02609    -0.12840     0.08105
  largest force 4.0 meV/Å
point 6
DAV:  14    -0.291537283141E+03   -0.14083E-06   -0.86038E-08  1648   0.522E-03
   1 F= -.29153728E+03 E0= -.29153728E+03  d E =-.329603E-12
  in kB       2.34610    -0.77462    -1.34003     0.01803    -0.12275     0.10067
  largest force 1.7 meV/Å
point 7
DAV:  14    -0.291537277929E+03   -0.35953E-06   -0.10615E-07  1664   0.606E-03
   1 F= -.29153728E+03 E0= -.29153728E+03  d E =-.674506E-30
  in kB       2.40320    -0.62725    -1.32274     0.02768    -0.19551     0.08964
  largest force 2.5 meV/Å
point 8
DAV:  14    -0.291537296760E+03   -0.80239E-07   -0.52264E-08  1596   0.228E-03
   1 F= -.29153730E+03 E0= -.29153730E+03  d E =-.100335E-27
  in kB       2.40104    -0.67988    -1.32691     0.02790    -0.16806     0.09746
  largest force 1.4 meV/Å
point 9
DAV:  14    -0.291537296969E+03   -0.92659E-08   -0.19039E-09  1588   0.826E-04
   1 F= -.29153730E+03 E0= -.29153730E+03  d E =-.608009E-26
  in kB       2.40433    -0.67692    -1.32358     0.02784    -0.16819     0.09746
  largest force 1.4 meV/Å
```

The last point's cell, positions and forces are:

```
  volume of cell :      446.03
      direct lattice vectors                 reciprocal lattice vectors
     6.124848100 -0.001230400 -0.000203000     0.163269398  0.000179755  0.000206680
     0.007972800 -7.244714900  0.002724300    -0.000028036 -0.138035162 -0.009240280
     0.011984000  0.672904400-10.052163200    -0.000003305 -0.000037413 -0.099483583

 POSITION                                       TOTAL-FORCE (eV/Angst)
 -----------------------------------------------------------------------------------
      4.59666     -0.21194     -3.61658        -0.000185      0.000372     -0.000183
      3.19229     -4.87796     -4.14435        -0.000908      0.000558      0.000978
      4.60005     -3.57187     -2.07983         0.001194      0.000321     -0.000439
      1.54475     -3.00117     -7.96981        -0.001194     -0.000321      0.000439
      6.04531     -6.01351     -1.57945         0.000089     -0.000051     -0.000255
      2.98565     -0.56088     -8.46973        -0.000178     -0.000149     -0.000130
      0.09950     -0.55954     -8.47020        -0.000089      0.000051      0.000255
      3.15916     -6.01216     -1.57991         0.000178      0.000149      0.000130
      4.61400     -5.60531     -9.16183         0.000041      0.000028     -0.000092
      1.53080     -0.96773     -0.88781        -0.000041     -0.000028      0.000092
      6.02162     -4.87461     -4.13725        -0.000580     -0.000559     -0.000831
      2.95251     -1.69508     -5.90529         0.000908     -0.000558     -0.000978
      0.12318     -1.69843     -5.91240         0.000580      0.000559      0.000831
      1.55210     -5.43100     -9.27659        -0.000051     -0.000097      0.000318
      4.59271     -1.14204     -0.77305         0.000051      0.000097     -0.000318
      1.54815     -6.36110     -6.43307         0.000185     -0.000372      0.000183
      3.07240     -3.28652     -5.02482         0.000000     -0.000000      0.000000
      0.00998     -3.28591     -5.02472         0.000000     -0.000000      0.000000
      4.59784     -1.92977     -2.91936         0.000062      0.000253     -0.000178
      1.54696     -4.64327     -7.13028        -0.000062     -0.000253      0.000178
      3.06242     -0.00062     -0.00010         0.000000     -0.000000      0.000000
      0.00000      0.00000      0.00000         0.000000     -0.000000      0.000000
      1.54179     -1.07207     -7.26920         0.000192     -0.000050      0.000086
      4.60301     -5.50097     -2.78044        -0.000192      0.000050     -0.000086
      4.61091     -6.47535     -6.38765        -0.000171      0.000006      0.000014
      1.53390     -0.09770     -3.66199         0.000171     -0.000006     -0.000014
      1.53799     -3.73089     -1.22457         0.000154      0.000306      0.000099
      4.60682     -2.84215     -8.82507        -0.000154     -0.000306     -0.000099
 -----------------------------------------------------------------------------------
    total drift:                                0.000000      0.000000     -0.000000
```

Strain 2 is ε₂ = 1%.

```
point 1
DAV:  12    -0.291521728154E+03   -0.75996E-06   -0.32133E-06  2544   0.260E-02
   1 F= -.29152173E+03 E0= -.29152173E+03  d E =-.570771E-19
  in kB      -8.21331   -20.23451   -10.06874     0.05128     3.40429     0.06519
  largest force 151.2 meV/Å
point 2
DAV:  13    -0.291530481245E+03    0.12692E-05   -0.23678E-06  2112   0.236E-02
   1 F= -.29153048E+03 E0= -.29153048E+03  d E =-.821356E-21
  in kB      -6.80968   -14.03596    -7.87890     0.08486     1.45619     0.12289
  largest force 13.8 meV/Å
point 3
DAV:  12    -0.291530609650E+03   -0.10863E-05   -0.86602E-07  1840   0.978E-03
   1 F= -.29153061E+03 E0= -.29153061E+03  d E =-.107184E-17
  in kB      -6.92758   -13.66444    -7.92878     0.05498     1.20944     0.10441
  largest force 9.2 meV/Å
point 4
DAV:  11    -0.291530665705E+03   -0.61131E-06   -0.76695E-07  1840   0.133E-02
   1 F= -.29153067E+03 E0= -.29153067E+03  d E =-.159011E-19
  in kB      -7.00824   -13.92634    -7.96749     0.04545     1.31655     0.09507
  largest force 4.6 meV/Å
point 5
DAV:  14    -0.291530654014E+03   -0.87166E-08   -0.93773E-08  1672   0.417E-03
   1 F= -.29153065E+03 E0= -.29153065E+03  d E =-.569971E-18
  in kB      -6.93760   -13.87314    -7.93701     0.05709     1.30338     0.10602
  largest force 2.6 meV/Å
point 6
DAV:  14    -0.291530665664E+03   -0.38119E-07   -0.57765E-08  1664   0.259E-03
   1 F= -.29153067E+03 E0= -.29153067E+03  d E =-.413167E-17
  in kB      -6.92701   -13.85792    -7.91192     0.04709     1.29778     0.09329
  largest force 0.9 meV/Å
point 7
DAV:  14    -0.291530665916E+03   -0.22810E-08   -0.31879E-09  1600   0.582E-04
   1 F= -.29153067E+03 E0= -.29153067E+03  d E =-.251933E-16
  in kB      -6.91565   -13.84659    -7.90048     0.04726     1.29798     0.09309
  largest force 0.8 meV/Å
```

The last point's cell, positions and forces are:

```
  volume of cell :      455.04
      direct lattice vectors                 reciprocal lattice vectors
     6.186715300 -0.001242700 -0.000203000     0.161636703  0.000177975  0.000206679
     0.008053300 -7.317162000  0.002724300    -0.000027755 -0.136668478 -0.009240280
     0.012105000  0.679633400-10.052163200    -0.000003272 -0.000037043 -0.099483583

 POSITION                                       TOTAL-FORCE (eV/Angst)
 -----------------------------------------------------------------------------------
      4.64228     -0.19786     -3.59047        -0.000162     -0.000515     -0.000178
      3.24320     -4.91507     -4.14870        -0.000279      0.000226      0.000250
      4.64782     -3.58578     -2.09242         0.000106     -0.000159      0.000588
      1.55905     -3.05299     -7.95722        -0.000106      0.000159     -0.000588
      6.09375     -6.04946     -1.56469        -0.000017     -0.000636     -0.000405
      3.00382     -0.59084     -8.48504        -0.000260      0.000310      0.000114
      0.11313     -0.58931     -8.48496         0.000017      0.000636      0.000405
      3.20305     -6.04793     -1.56460         0.000260     -0.000310     -0.000114
      4.66069     -5.68136     -9.15250        -0.000057      0.000084     -0.000684
      1.54618     -0.95741     -0.89714         0.000057     -0.000084      0.000684
      6.06032     -4.91322     -4.14442        -0.000059     -0.000022     -0.000342
      2.96368     -1.72370     -5.90094         0.000279     -0.000226     -0.000250
      0.14656     -1.72555     -5.90523         0.000059      0.000022      0.000342
      1.56775     -5.50796     -9.28371         0.000031      0.000265     -0.000354
      4.63912     -1.13081     -0.76593        -0.000031     -0.000265      0.000354
      1.56460     -6.44091     -6.45917         0.000162      0.000515      0.000178
      3.10344     -3.31939     -5.02482         0.000000      0.000000     -0.000000
      0.01008     -3.31876     -5.02472         0.000000      0.000000     -0.000000
      4.64446     -1.92673     -2.90943        -0.000028     -0.000053      0.000035
      1.56242     -4.71204     -7.14022         0.000028      0.000053     -0.000035
      3.09336     -0.00062     -0.00010         0.000000      0.000000     -0.000000
      0.00000      0.00000      0.00000         0.000000      0.000000     -0.000000
      1.55807     -1.10363     -7.27965        -0.000255      0.000236      0.000184
      4.64881     -5.53514     -2.77000         0.000255     -0.000236     -0.000184
      4.65763     -6.58300     -6.38510        -0.000139      0.000385     -0.000154
      1.54924     -0.05577     -3.66454         0.000139     -0.000385      0.000154
      1.55333     -3.75984     -1.21363         0.000015      0.000042      0.000382
      4.65355     -2.87893     -8.83601        -0.000015     -0.000042     -0.000382
 -----------------------------------------------------------------------------------
    total drift:                                0.000000     -0.000000     -0.000000
```

Strain 2 reversed is ε₂ = −1%.

```
point 1
DAV:  12    -0.291521436326E+03   -0.13758E-05   -0.10079E-05  3344   0.397E-02
   1 F= -.29152144E+03 E0= -.29152144E+03  d E =-.340403E-18
  in kB       0.70716    13.96824     2.89968     0.02723    -3.60151     0.07620
  largest force 167.7 meV/Å
point 2
DAV:  14    -0.291530768393E+03   -0.11649E-05   -0.10441E-06  1840   0.152E-02
   1 F= -.29153077E+03 E0= -.29153077E+03  d E =-.165414E-12
  in kB      -0.61022     7.22532     0.69609     0.08922    -1.41967     0.18014
  largest force 16.3 meV/Å
point 3
DAV:  14    -0.291531179932E+03    0.51175E-06   -0.86089E-07  1840   0.151E-02
   1 F= -.29153118E+03 E0= -.29153118E+03  d E =-.669275E-11
  in kB      -0.67446     6.22215     0.46493    -0.09255    -0.97183     0.05960
  largest force 13.7 meV/Å
point 4
DAV:  13    -0.291531514274E+03   -0.62070E-06   -0.15450E-06  1984   0.177E-02
   1 F= -.29153151E+03 E0= -.29153151E+03  d E =-.286121E-28
  in kB      -0.79326     6.10758     0.34172    -0.00139    -0.92329     0.14021
  largest force 7.3 meV/Å
point 5
DAV:  14    -0.291531550398E+03   -0.14479E-08   -0.21305E-07  1784   0.451E-03
   1 F= -.29153155E+03 E0= -.29153155E+03  d E =-.675928E-27
  in kB      -0.61808     6.58957     0.59006     0.03164    -1.05993     0.14269
  largest force 4.9 meV/Å
point 6
DAV:  14    -0.291531569852E+03   -0.16197E-06   -0.11829E-07  1704   0.384E-03
   1 F= -.29153157E+03 E0= -.29153157E+03  d E =-.340501E-26
  in kB      -0.69645     6.47883     0.52819     0.00191    -1.01925     0.12870
  largest force 2.8 meV/Å
point 7
DAV:  14    -0.291531566406E+03    0.33731E-07   -0.94199E-08  1624   0.216E-03
   1 F= -.29153157E+03 E0= -.29153157E+03  d E =-.105066E-25
  in kB      -0.70389     6.40219     0.51175     0.00342    -1.00088     0.13247
  largest force 2.7 meV/Å
point 8
DAV:  14    -0.291531567113E+03    0.44747E-08   -0.23519E-09  1600   0.411E-04
   1 F= -.29153157E+03 E0= -.29153157E+03  d E =-.183807E-25
  in kB      -0.67010     6.43597     0.54572     0.00356    -1.00129     0.13242
  largest force 1.4 meV/Å
```

The last point's cell, positions and forces are:

```
  volume of cell :      446.03
      direct lattice vectors                 reciprocal lattice vectors
     6.186715300 -0.001218100 -0.000203000     0.161636703  0.000181570  0.000206679
     0.008053300 -7.172267800  0.002724300    -0.000027755 -0.139429456 -0.009240281
     0.012105000  0.666175400-10.052163200    -0.000003272 -0.000037791 -0.099483583

 POSITION                                       TOTAL-FORCE (eV/Angst)
 -----------------------------------------------------------------------------------
      4.64244     -0.21999     -3.63494         0.000523      0.000053      0.000745
      3.22898     -4.83859     -4.13890         0.000510      0.000207     -0.000408
      4.65125     -3.55456     -2.06342        -0.000875      0.000337     -0.000287
      1.55562     -2.95275     -7.98623         0.000875     -0.000337      0.000287
      6.10405     -5.97124     -1.59109        -0.000050     -0.000425     -0.000064
      3.01158     -0.53869     -8.45964         0.000077      0.000867      0.000790
      0.10282     -0.53607     -8.45855         0.000050      0.000425      0.000064
      3.19530     -5.96862     -1.59000        -0.000077     -0.000867     -0.000790
      4.66076     -5.54438     -9.17575         0.000072      0.000139     -0.000247
      1.54611     -0.96293     -0.87389        -0.000072     -0.000139      0.000247
      6.07363     -4.83859     -4.13781         0.000792      0.000996      0.000620
      2.97790     -1.66872     -5.91074        -0.000510     -0.000207      0.000408
      0.13324     -1.66872     -5.91183        -0.000792     -0.000996     -0.000620
      1.56793     -5.36819     -9.28423         0.000022     -0.000486     -0.000427
      4.63894     -1.13913     -0.76541        -0.000022      0.000486      0.000427
      1.56443     -6.28732     -6.41470        -0.000523     -0.000053     -0.000745
      3.10344     -3.25366     -5.02482         0.000000      0.000000      0.000000
      0.01008     -3.25305     -5.02472         0.000000      0.000000      0.000000
      4.64601     -1.92511     -2.91886        -0.000188      0.000132     -0.000164
      1.56087     -4.58220     -7.13078         0.000188     -0.000132      0.000164
      3.09336     -0.00061     -0.00010         0.000000      0.000000      0.000000
      0.00000      0.00000      0.00000         0.000000      0.000000      0.000000
      1.55690     -1.04169     -7.26691         0.000110      0.000072     -0.000109
      4.64997     -5.46562     -2.78273        -0.000110     -0.000072      0.000109
      4.65651     -6.39698     -6.39372        -0.000067     -0.000074      0.000012
      1.55037     -0.11033     -3.65592         0.000067      0.000074     -0.000012
      1.55424     -3.70811     -1.22941         0.000101     -0.000500     -0.000694
      4.65263     -2.79920     -8.82023        -0.000101      0.000500      0.000694
 -----------------------------------------------------------------------------------
    total drift:                                0.000000     -0.000000     -0.000000
```

Strain 3 is ε₃ = 1%.

```
point 1
DAV:  14    -0.291531444416E+03   -0.34476E-06   -0.10133E-06  2040   0.166E-02
   1 F= -.29153144E+03 E0= -.29153144E+03  d E =-.433414E-16
  in kB      -8.09799   -10.15121   -13.42741     0.04371     2.15054     0.06697
  largest force 67.9 meV/Å
point 2
DAV:  15    -0.291535111686E+03    0.52720E-06   -0.29505E-07  1840   0.114E-02
   1 F= -.29153511E+03 E0= -.29153511E+03  d E =-.137787E-11
  in kB      -6.37064    -8.13116   -10.99522     0.03930     1.63911     0.13507
  largest force 4.2 meV/Å
point 3
DAV:  12    -0.291535219626E+03   -0.83798E-06   -0.75673E-07  1848   0.139E-02
   1 F= -.29153522E+03 E0= -.29153522E+03  d E =-.541891E-11
  in kB      -6.28007    -7.97804   -10.95828     0.03059     1.55063     0.09051
  largest force 4.5 meV/Å
point 4
DAV:  11    -0.291535200691E+03   -0.56190E-06   -0.84664E-07  1816   0.103E-02
   1 F= -.29153520E+03 E0= -.29153520E+03  d E =-.127024E-10
  in kB      -6.47977    -8.21906   -11.16469     0.03053     1.60869     0.11906
  largest force 5.2 meV/Å
point 5
DAV:  14    -0.291535211687E+03   -0.29794E-06   -0.15561E-07  1664   0.442E-03
   1 F= -.29153521E+03 E0= -.29153521E+03  d E =-.449377E-28
  in kB      -6.31088    -8.02239   -11.01025     0.03828     1.59440     0.10312
  largest force 1.6 meV/Å
point 6
DAV:  14    -0.291535212529E+03   -0.75779E-08   -0.45792E-09  1600   0.624E-04
   1 F= -.29153521E+03 E0= -.29153521E+03  d E =-.337066E-23
  in kB      -6.28305    -7.99357   -10.98186     0.03834     1.59434     0.10299
  largest force 0.7 meV/Å
```

The last point's cell, positions and forces are:

```
  volume of cell :      455.04
      direct lattice vectors                 reciprocal lattice vectors
     6.186715300 -0.001230400 -0.000205000     0.161636703  0.000179755  0.000204633
     0.008053300 -7.244714900  0.002751500    -0.000027755 -0.138035162 -0.009148792
     0.012105000  0.672904400-10.152684800    -0.000003271 -0.000037413 -0.098498598

 POSITION                                       TOTAL-FORCE (eV/Angst)
 -----------------------------------------------------------------------------------
      4.64236     -0.20167     -3.64395        -0.000131      0.000278      0.000110
      3.24085     -4.87033     -4.18015         0.000077      0.000277      0.000276
      4.64799     -3.56159     -2.10578         0.000432      0.000022     -0.000092
      1.55888     -3.01145     -8.04435        -0.000432     -0.000022      0.000092
      6.09197     -6.01415     -1.59310        -0.000216      0.000311      0.000288
      3.00160     -0.56070     -8.55738        -0.000452     -0.000229      0.000037
      0.11490     -0.55889     -8.55704         0.000216     -0.000311     -0.000288
      3.20527     -6.01234     -1.59275         0.000452      0.000229     -0.000037
      4.66070     -5.61678     -9.25746         0.000060     -0.000538     -0.000169
      1.54618     -0.95626     -0.89268        -0.000060      0.000538      0.000169
      6.06283     -4.86857     -4.17608        -0.000483     -0.000006     -0.000202
      2.96603     -1.70271     -5.96999        -0.000077     -0.000277     -0.000276
      0.14404     -1.70447     -5.97406         0.000483      0.000006      0.000202
      1.56776     -5.43620     -9.38824        -0.000073     -0.000711     -0.000145
      4.63912     -1.13684     -0.76190         0.000073      0.000711      0.000145
      1.56452     -6.37137     -6.50618         0.000131     -0.000278     -0.000110
      3.10344     -3.28652     -5.07507         0.000000      0.000000     -0.000000
      0.01008     -3.28591     -5.07497         0.000000      0.000000      0.000000
      4.64457     -1.91354     -2.93398         0.000022      0.000092     -0.000020
      1.56230     -4.65950     -7.21615        -0.000022     -0.000092      0.000020
      3.09336     -0.00062     -0.00010         0.000000      0.000000     -0.000000
      0.00000      0.00000      0.00000         0.000000     -0.000000     -0.000000
      1.55784     -1.07961     -7.34938         0.000348     -0.000006     -0.000082
      4.64903     -5.49343     -2.80076        -0.000348      0.000006      0.000082
      4.65738     -6.49672     -6.45401        -0.000055     -0.000250      0.000032
      1.54949     -0.07633     -3.69612         0.000055      0.000250     -0.000032
      1.55342     -3.73719     -1.22728         0.000095     -0.000074      0.000091
      4.65345     -2.83585     -8.92286        -0.000095      0.000074     -0.000091
 -----------------------------------------------------------------------------------
    total drift:                                0.000000     -0.000000     -0.000000
```

Strain 3 reversed is ε₃ = −1%.

```
point 1
DAV:  13    -0.291531955848E+03    0.14389E-06   -0.20561E-06  2144   0.167E-02
   1 F= -.29153196E+03 E0= -.29153196E+03  d E =-.361231E-12
  in kB       0.43244     2.71340     6.16234     0.03181    -2.19112     0.07690
  largest force 67.5 meV/Å
point 2
DAV:  14    -0.291534758533E+03    0.57738E-06   -0.74724E-07  1840   0.113E-02
   1 F= -.29153476E+03 E0= -.29153476E+03  d E =-.335711E-29
  in kB      -1.24792     0.61737     3.83644     0.08590    -1.36037     0.17120
  largest force 5.8 meV/Å
point 3
DAV:  12    -0.291534820577E+03   -0.10091E-05   -0.12400E-06  1936   0.133E-02
   1 F= -.29153482E+03 E0= -.29153482E+03  d E =-.578958E-28
  in kB      -1.47995     0.37169     3.62179    -0.02094    -1.33372     0.08092
  largest force 6.1 meV/Å
point 4
DAV:  11    -0.291534880883E+03   -0.73521E-06   -0.86559E-07  1840   0.100E-02
   1 F= -.29153488E+03 E0= -.29153488E+03  d E =-.106423E-26
  in kB      -1.55401     0.30389     3.58518     0.02211    -1.37747     0.13648
  largest force 4.6 meV/Å
point 5
DAV:  14    -0.291534907211E+03   -0.19474E-06   -0.64902E-08  1680   0.386E-03
   1 F= -.29153491E+03 E0= -.29153491E+03  d E =-.707569E-26
  in kB      -1.37794     0.48115     3.77507     0.01833    -1.38911     0.11399
  largest force 1.4 meV/Å
point 6
DAV:  14    -0.291534907533E+03   -0.10885E-07   -0.21246E-09  1600   0.455E-04
   1 F= -.29153491E+03 E0= -.29153491E+03  d E =-.336044E-25
  in kB      -1.36451     0.49400     3.78820     0.01832    -1.38876     0.11384
  largest force 0.8 meV/Å
```

The last point's cell, positions and forces are:

```
  volume of cell :      446.03
      direct lattice vectors                 reciprocal lattice vectors
     6.186715300 -0.001230400 -0.000201000     0.161636703  0.000179755  0.000208767
     0.008053300 -7.244714900  0.002697100    -0.000027755 -0.138035162 -0.009333616
     0.012105000  0.672904400 -9.951641600    -0.000003272 -0.000037414 -0.100488468

 POSITION                                       TOTAL-FORCE (eV/Angst)
 -----------------------------------------------------------------------------------
      4.64313     -0.21368     -3.57829        -0.000294      0.000042      0.000111
      3.23297     -4.88376     -4.10908        -0.000303      0.000098      0.000237
      4.64857     -3.57780     -2.05016         0.000371     -0.000199      0.000227
      1.55830     -2.99524     -7.89899        -0.000371      0.000199     -0.000227
      6.10620     -6.00473     -1.56136         0.000017     -0.000238     -0.000197
      3.01471     -0.57002     -8.38773        -0.000015      0.000100     -0.000346
      0.10068     -0.56831     -8.38778        -0.000017      0.000238      0.000197
      3.19216     -6.00302     -1.56141         0.000015     -0.000100      0.000346
      4.66070     -5.60795     -9.07125         0.000003     -0.000117      0.000010
      1.54617     -0.96509     -0.87789        -0.000003      0.000117     -0.000010
      6.07242     -4.88185     -4.10442        -0.000513     -0.000459     -0.000294
      2.97391     -1.68928     -5.84007         0.000303     -0.000098     -0.000237
      0.13445     -1.69119     -5.84472         0.000513      0.000459      0.000294
      1.56791     -5.43970     -9.18041        -0.000008      0.000155     -0.000383
      4.63896     -1.13334     -0.76874         0.000008     -0.000155      0.000383
      1.56375     -6.35936     -6.37086         0.000294     -0.000042     -0.000111
      3.10344     -3.28652     -4.97457        -0.000000     -0.000000     -0.000000
      0.01008     -3.28591     -4.97447        -0.000000     -0.000000      0.000000
      4.64516     -1.93718     -2.89422         0.000139     -0.000036     -0.000084
      1.56171     -4.63586     -7.05493        -0.000139      0.000036      0.000084
      3.09336     -0.00062     -0.00010        -0.000000     -0.000000     -0.000000
      0.00000      0.00000      0.00000        -0.000000     -0.000000      0.000000
      1.55706     -1.06759     -7.19897         0.000086      0.000130      0.000191
      4.64982     -5.50545     -2.75018        -0.000086     -0.000130     -0.000191
      4.65698     -6.48438     -6.32458        -0.000152      0.000023     -0.000009
      1.54989     -0.08866     -3.62457         0.000152     -0.000023      0.000009
      1.55386     -3.73035     -1.21371        -0.000146     -0.000178     -0.000119
      4.65301     -2.84269     -8.73544         0.000146      0.000178      0.000119
 -----------------------------------------------------------------------------------
    total drift:                                0.000000      0.000000     -0.000000
```

Strain 4 is ε₄ = 1.5%.

```
point 1
DAV:  14    -0.291532299853E+03   -0.10481E-06   -0.67188E-07  2008   0.193E-02
   1 F= -.29153230E+03 E0= -.29153230E+03  d E =-.108697E-13
  in kB      -3.75369     1.65580    -0.45338     0.03052    -6.59417     0.07387
  largest force 140.4 meV/Å
point 2
DAV:  15    -0.291539697508E+03    0.28469E-06   -0.12305E-06  1904   0.150E-02
   1 F= -.29153970E+03 E0= -.29153970E+03  d E =-.440256E-11
  in kB      -3.68867    -2.40545    -1.59823     0.03968    -2.41585     0.16450
  largest force 16.8 meV/Å
point 3
DAV:  14    -0.291540204314E+03   -0.11805E-05   -0.78872E-07  1840   0.111E-02
   1 F= -.29154020E+03 E0= -.29154020E+03  d E =-.214978E-25
  in kB      -3.42328    -2.21356    -1.74371    -0.00248    -2.55689     0.05290
  largest force 12.3 meV/Å
point 4
DAV:  12    -0.291540427596E+03   -0.12764E-05   -0.20174E-06  2056   0.122E-02
   1 F= -.29154043E+03 E0= -.29154043E+03  d E =-.189999E-23
  in kB      -3.34495    -1.87257    -1.55016     0.04809    -2.85774     0.13280
  largest force 4.4 meV/Å
point 5
DAV:  14    -0.291540463695E+03   -0.58692E-06   -0.15850E-07  1816   0.103E-02
   1 F= -.29154046E+03 E0= -.29154046E+03  d E =-.213892E-22
  in kB      -3.52672    -2.10045    -1.56885     0.02177    -2.79461     0.12067
  largest force 4.5 meV/Å
point 6
DAV:  14    -0.291540481632E+03   -0.21628E-06   -0.96507E-08  1632   0.339E-03
   1 F= -.29154048E+03 E0= -.29154048E+03  d E =-.133933E-21
  in kB      -3.48145    -2.09079    -1.62402     0.02496    -2.74380     0.11274
  largest force 1.6 meV/Å
point 7
DAV:  14    -0.291540482365E+03   -0.10965E-07   -0.99569E-10  1600   0.605E-04
   1 F= -.29154048E+03 E0= -.29154048E+03  d E =-.286445E-20
  in kB      -3.50868    -2.11791    -1.65144     0.02508    -2.74381     0.11255
  largest force 0.7 meV/Å
```

The last point's cell, positions and forces are:

```
  volume of cell :      450.51
      direct lattice vectors                 reciprocal lattice vectors
     6.186715300 -0.001231900 -0.000212200     0.161636703  0.000178215  0.000205342
     0.008053300 -7.244694500 -0.051611100    -0.000027755 -0.137973621 -0.008205478
     0.012105000  0.597513200-10.047116400    -0.000003271  0.000708754 -0.099488899

 POSITION                                       TOTAL-FORCE (eV/Angst)
 -----------------------------------------------------------------------------------
      4.64276     -0.23649     -3.61283        -0.000129     -0.000346     -0.000133
      3.23788     -4.92250     -4.19124        -0.000205      0.000120      0.000509
      4.64863     -3.60376     -2.10534         0.000238     -0.000518      0.000398
      1.55825     -3.04466     -7.99360        -0.000238      0.000518     -0.000398
      6.11200     -6.03264     -1.64081         0.000052     -0.000238      0.000042
      3.02076     -0.61745     -8.45823        -0.000055      0.000093     -0.000203
      0.09487     -0.61577     -8.45813        -0.000052      0.000238     -0.000042
      3.18612     -6.03096     -1.64071         0.000055     -0.000093      0.000203
      4.66071     -5.66891     -9.23435        -0.000026      0.000042     -0.000277
      1.54617     -0.97950     -0.86459         0.000026     -0.000042      0.000277
      6.06649     -4.92095     -4.18723         0.000114      0.000074      0.000205
      2.96900     -1.72591     -5.90770         0.000205     -0.000120     -0.000509
      0.14038     -1.72747     -5.91171        -0.000114     -0.000074     -0.000205
      1.56785     -5.50428     -9.33162        -0.000007      0.000040     -0.000640
      4.63903     -1.14414     -0.76732         0.000007     -0.000040      0.000640
      1.56411     -6.41192     -6.48611         0.000129      0.000346      0.000133
      3.10344     -3.32421     -5.04947        -0.000000      0.000000      0.000000
      0.01008     -3.32359     -5.04936        -0.000000      0.000000      0.000000
      4.64501     -1.95392     -2.92341        -0.000003     -0.000119     -0.000013
      1.56187     -4.69449     -7.17553         0.000003      0.000119      0.000013
      3.09336     -0.00062     -0.00011        -0.000000      0.000000      0.000000
      0.00000      0.00000     -0.00000        -0.000000      0.000000      0.000000
      1.55730     -1.11544     -7.27615        -0.000067      0.000261      0.000199
      4.64957     -5.53297     -2.82279         0.000067     -0.000261     -0.000199
      4.65709     -6.52242     -6.44334         0.000079      0.000251      0.000131
      1.54978     -0.12600     -3.65560        -0.000079     -0.000251     -0.000131
      1.55396     -3.75005     -1.25907        -0.000102     -0.000450     -0.000091
      4.65291     -2.89837     -8.83987         0.000102      0.000450      0.000091
 -----------------------------------------------------------------------------------
    total drift:                                0.000000     -0.000000      0.000000
```

Strain 4 reversed is ε₄ = −1.5%.

```
point 1
DAV:  14    -0.291531538334E+03   -0.45391E-07   -0.11541E-06  2056   0.184E-02
   1 F= -.29153154E+03 E0= -.29153154E+03  d E =-.983750E-14
  in kB      -4.03614    -8.93985    -7.02230     0.04716     6.57198     0.06818
  largest force 128.5 meV/Å
point 2
DAV:  15    -0.291538625860E+03    0.24998E-06   -0.52335E-07  1840   0.175E-02
   1 F= -.29153863E+03 E0= -.29153863E+03  d E =-.330686E-21
  in kB      -4.39510    -6.06721    -6.15471    -0.04285     3.16814     0.15249
  largest force 12.2 meV/Å
point 3
DAV:  11    -0.291538802201E+03   -0.90960E-06   -0.21999E-06  2032   0.137E-02
   1 F= -.29153880E+03 E0= -.29153880E+03  d E =-.335858E-19
  in kB      -4.46455    -5.90157    -6.19654    -0.00753     3.04997     0.10930
  largest force 6.9 meV/Å
point 4
DAV:  11    -0.291538811824E+03   -0.48731E-06   -0.12683E-06  1840   0.128E-02
   1 F= -.29153881E+03 E0= -.29153881E+03  d E =-.506522E-18
  in kB      -4.56045    -6.01592    -6.30981    -0.00605     3.09291     0.15833
  largest force 8.3 meV/Å
point 5
DAV:  14    -0.291538832592E+03   -0.46826E-06   -0.87178E-08  1720   0.501E-03
   1 F= -.29153883E+03 E0= -.29153883E+03  d E =-.140552E-17
  in kB      -4.36858    -5.87382    -6.11607     0.00994     3.10878     0.12393
  largest force 2.1 meV/Å
point 6
DAV:  14    -0.291538842909E+03   -0.10505E-06   -0.10480E-07  1600   0.322E-03
   1 F= -.29153884E+03 E0= -.29153884E+03  d E =-.233845E-17
  in kB      -4.32822    -5.79269    -6.10437     0.00720     3.08115     0.12745
  largest force 0.8 meV/Å
point 7
DAV:  14    -0.291538843122E+03    0.50823E-08   -0.54946E-09  1588   0.453E-04
   1 F= -.29153884E+03 E0= -.29153884E+03  d E =-.285297E-17
  in kB      -4.32958    -5.79326    -6.10535     0.00711     3.08058     0.12744
  largest force 1.0 meV/Å
```

The last point's cell, positions and forces are:

```
  volume of cell :      450.51
      direct lattice vectors                 reciprocal lattice vectors
     6.186715300 -0.001228900 -0.000193800     0.161636703  0.000181315  0.000208039
     0.008053300 -7.244735300  0.057059700    -0.000027756 -0.138112234 -0.010276122
     0.012105000  0.748295600-10.057210000    -0.000003272 -0.000783585 -0.099489460

 POSITION                                       TOTAL-FORCE (eV/Angst)
 -----------------------------------------------------------------------------------
      4.64339     -0.18029     -3.61071        -0.000197      0.000465      0.000155
      3.23701     -4.83299     -4.10051        -0.000118     -0.000058      0.000207
      4.65001     -3.53751     -2.05263        -0.000039     -0.000265      0.000009
      1.55686     -2.96016     -7.94772         0.000039      0.000265     -0.000009
      6.08707     -5.98628     -1.51376        -0.000613      0.000516      0.000635
      2.99425     -0.51365     -8.48715         0.000126     -0.000046     -0.000148
      0.11980     -0.51139     -8.48658         0.000613     -0.000516     -0.000635
      3.21262     -5.98402     -1.51319        -0.000126      0.000046      0.000148
      4.66073     -5.55651     -9.09343         0.000031     -0.000429     -0.000279
      1.54614     -0.94115     -0.90691        -0.000031      0.000429      0.000279
      6.06795     -4.83199     -4.09750        -0.000102      0.000077      0.000274
      2.96987     -1.66468     -5.89984         0.000118      0.000058     -0.000207
      0.13892     -1.66568     -5.90284         0.000102     -0.000077     -0.000274
      1.56797     -5.37291     -9.23517        -0.000090     -0.000082     -0.000381
      4.63890     -1.12476     -0.76518         0.000090      0.000082      0.000381
      1.56348     -6.31738     -6.38964         0.000197     -0.000465     -0.000155
      3.10344     -3.24883     -5.00017         0.000000     -0.000000     -0.000000
      0.01008     -3.24822     -5.00008         0.000000     -0.000000     -0.000000
      4.64598     -1.89865     -2.90656        -0.000097     -0.000192     -0.000082
      1.56089     -4.59901     -7.09378         0.000097      0.000192      0.000082
      3.09336     -0.00061     -0.00010         0.000000     -0.000000     -0.000000
      0.00000      0.00000      0.00000         0.000000     -0.000000     -0.000000
      1.55649     -1.02932     -7.27013         0.000102      0.000290      0.000198
      4.65039     -5.46834     -2.73021        -0.000102     -0.000290     -0.000198
      4.65631     -6.45883     -6.33576         0.000063      0.000112      0.000025
      1.55057     -0.03884     -3.66459        -0.000063     -0.000112     -0.000025
      1.55429     -3.71652     -1.18101        -0.000278      0.000482      0.000626
      4.65259     -2.78115     -8.81933         0.000278     -0.000482     -0.000626
 -----------------------------------------------------------------------------------
    total drift:                               -0.000000      0.000000     -0.000000
```

Strain 5 is ε₅ = 1.5%.

```
point 1
DAV:  12    -0.291538280119E+03   -0.12057E-05   -0.73289E-06  3296   0.445E-02
   1 F= -.29153828E+03 E0= -.29153828E+03  d E =-.180078E-15
  in kB      -3.86900    -3.85926    -3.79612    -0.04866     0.06428    -3.53998
  largest force 86.7 meV/Å
point 2
DAV:  16    -0.291541826872E+03    0.13404E-06   -0.51152E-07  1840   0.153E-02
   1 F= -.29154183E+03 E0= -.29154183E+03  d E =-.414076E-22
  in kB      -3.88994    -3.91843    -3.90553     0.51365     0.10564    -1.66158
  largest force 18.6 meV/Å
point 3
DAV:  14    -0.291542299504E+03    0.52330E-06   -0.66137E-07  1840   0.145E-02
   1 F= -.29154230E+03 E0= -.29154230E+03  d E =-.447211E-19
  in kB      -3.79185    -3.68087    -3.64552     0.50134     0.03714    -1.32945
  largest force 20.7 meV/Å
point 4
DAV:  13    -0.291542517703E+03    0.76417E-06   -0.12362E-06  1832   0.167E-02
   1 F= -.29154252E+03 E0= -.29154252E+03  d E =-.487915E-18
  in kB      -4.10712    -3.98962    -3.99315     0.51694     0.04994    -1.62036
  largest force 5.5 meV/Å
point 5
DAV:  14    -0.291542517807E+03   -0.34376E-06   -0.19521E-07  1776   0.551E-03
   1 F= -.29154252E+03 E0= -.29154252E+03  d E =-.591527E-18
  in kB      -3.94251    -3.84608    -3.82506     0.45730     0.07086    -1.65724
  largest force 3.7 meV/Å
point 6
DAV:  14    -0.291542523833E+03   -0.11884E-06   -0.81505E-08  1656   0.246E-03
   1 F= -.29154252E+03 E0= -.29154252E+03  d E =-.756145E-18
  in kB      -3.89818    -3.80395    -3.78494     0.46040     0.06325    -1.62123
  largest force 2.0 meV/Å
point 7
DAV:  14    -0.291542533612E+03   -0.21548E-06   -0.11733E-07  1672   0.426E-03
   1 F= -.29154253E+03 E0= -.29154253E+03  d E =-.781948E-18
  in kB      -3.86150    -3.77690    -3.74294     0.48724     0.07487    -1.65717
  largest force 2.3 meV/Å
point 8
DAV:  14    -0.291542534188E+03   -0.56465E-07   -0.10172E-07  1588   0.327E-03
   1 F= -.29154253E+03 E0= -.29154253E+03  d E =-.799041E-18
  in kB      -3.88645    -3.79774    -3.77993     0.46208     0.07184    -1.65529
  largest force 1.0 meV/Å
point 9
DAV:  14    -0.291542534496E+03   -0.17084E-07   -0.26789E-09  1588   0.644E-04
   1 F= -.29154253E+03 E0= -.29154253E+03  d E =-.814219E-18
  in kB      -3.91272    -3.82433    -3.80664     0.46200     0.07184    -1.65516
  largest force 0.6 meV/Å
```

The last point's cell, positions and forces are:

```
  volume of cell :      450.51
      direct lattice vectors                 reciprocal lattice vectors
     6.186713800 -0.001230400  0.046197400     0.161644245  0.000179754 -0.001005653
     0.008073700 -7.244714900  0.002784700     0.000041549 -0.138035162 -0.009240592
    -0.063286200  0.672904400-10.052072400     0.000742898 -0.000037413 -0.099489155

 POSITION                                       TOTAL-FORCE (eV/Angst)
 -----------------------------------------------------------------------------------
      4.62959     -0.20587     -3.57595        -0.000519      0.000017      0.000033
      3.21605     -4.86471     -4.10361        -0.000359      0.000094      0.000173
      4.64769     -3.56803     -2.04283        -0.000304     -0.000138      0.000002
      1.48381     -3.00501     -7.96026         0.000304      0.000138     -0.000002
      6.09303     -6.00605     -1.53165        -0.000500     -0.000071     -0.000185
      2.93829     -0.56510     -8.45305         0.000471      0.000269      0.000079
      0.03847     -0.56699     -8.47144         0.000500      0.000071      0.000185
      3.19322     -6.00794     -1.55004        -0.000471     -0.000269     -0.000079
      4.57914     -5.61374     -9.12765         0.000019      0.000067     -0.000116
      1.55236     -0.95930     -0.87544        -0.000019     -0.000067      0.000116
      6.04633     -4.88676     -4.11073        -0.000400     -0.000053      0.000072
      2.91545     -1.70833     -5.89948         0.000359     -0.000094     -0.000173
      0.08517     -1.68629     -5.89236         0.000400      0.000053     -0.000072
      1.48392     -5.43881     -9.27173        -0.000125     -0.000070     -0.000104
      4.64758     -1.13423     -0.73137         0.000125      0.000070      0.000104
      1.50191     -6.36717     -6.42714         0.000519     -0.000017     -0.000033
      3.06575     -3.28652     -5.00155         0.000000      0.000000     -0.000000
     -0.02761     -3.28591     -5.02464         0.000000      0.000000     -0.000000
      4.63883     -1.92353     -2.87896        -0.000153      0.000072     -0.000127
      1.49267     -4.64951     -7.12413         0.000153     -0.000072      0.000127
      3.09336     -0.00062      0.02310         0.000000      0.000000     -0.000000
      0.00000      0.00000      0.00000         0.000000      0.000000     -0.000000
      1.48567     -1.07539     -7.26375        -0.000241      0.000008     -0.000095
      4.64583     -5.49765     -2.73935         0.000241     -0.000008      0.000095
      4.59336     -6.49143     -6.35404         0.000239      0.000026     -0.000035
      1.53814     -0.08161     -3.64905        -0.000239     -0.000026      0.000035
      1.55185     -3.73245     -1.20821        -0.000186      0.000000     -0.000035
      4.57965     -2.84059     -8.79488         0.000186     -0.000000      0.000035
 -----------------------------------------------------------------------------------
    total drift:                                0.000000     -0.000000      0.000000
```

Strain 5 reversed is ε₅ = −1.5%.

```
point 1
DAV:  13    -0.291537727883E+03   -0.44573E-06   -0.25148E-06  2296   0.246E-02
   1 F= -.29153773E+03 E0= -.29153773E+03  d E =-.869393E-19
  in kB      -3.59660    -3.59380    -3.52783     0.12593     0.06867     3.68639
  largest force 87.5 meV/Å
point 2
DAV:  14    -0.291541524267E+03   -0.13070E-05   -0.12225E-06  1856   0.206E-02
   1 F= -.29154152E+03 E0= -.29154152E+03  d E =-.872273E-13
  in kB      -4.00011    -3.94942    -3.92386    -0.41732     0.08475     1.98591
  largest force 15.3 meV/Å
point 3
DAV:  12    -0.291541514706E+03   -0.27911E-06   -0.12269E-06  1840   0.962E-03
   1 F= -.29154151E+03 E0= -.29154151E+03  d E =-.120537E-29
  in kB      -4.06183    -3.98907    -3.95969    -0.41641     0.08380     2.00288
  largest force 9.2 meV/Å
point 4
DAV:  12    -0.291541578771E+03   -0.89597E-06   -0.11114E-06  1848   0.105E-02
   1 F= -.29154158E+03 E0= -.29154158E+03  d E =-.730562E-25
  in kB      -3.92176    -3.80730    -3.83442    -0.36993     0.05413     1.94288
  largest force 6.3 meV/Å
point 5
DAV:  14    -0.291541582473E+03   -0.34155E-06   -0.11801E-07  1752   0.657E-03
   1 F= -.29154158E+03 E0= -.29154158E+03  d E =-.258852E-20
  in kB      -3.87853    -3.81962    -3.76159    -0.43505     0.10698     1.91672
  largest force 4.8 meV/Å
point 6
DAV:  14    -0.291541600443E+03   -0.69413E-07   -0.11484E-07  1624   0.611E-03
   1 F= -.29154160E+03 E0= -.29154160E+03  d E =-.234466E-19
  in kB      -3.84255    -3.74881    -3.74110    -0.42793     0.07451     1.90905
  largest force 1.4 meV/Å
point 7
DAV:  14    -0.291541600580E+03    0.12442E-08   -0.83021E-09  1600   0.516E-04
   1 F= -.29154160E+03 E0= -.29154160E+03  d E =-.114376E-18
  in kB      -3.86912    -3.77510    -3.76780    -0.42790     0.07421     1.90907
  largest force 0.8 meV/Å
```

The last point's cell, positions and forces are:

```
  volume of cell :      450.51
      direct lattice vectors                 reciprocal lattice vectors
     6.186716800 -0.001230400 -0.046603400     0.161647346  0.000179755  0.001419034
     0.008032900 -7.244714900  0.002663900    -0.000097063 -0.138035162 -0.009241008
     0.087496200  0.672904400-10.052254000    -0.000749441 -0.000037413 -0.099489204

 POSITION                                       TOTAL-FORCE (eV/Angst)
 -----------------------------------------------------------------------------------
      4.65725     -0.20568     -3.64562        -0.000455     -0.000051      0.000104
      3.25812     -4.88754     -4.18312         0.000086     -0.000209     -0.000500
      4.65241     -3.56789     -2.11255        -0.000542     -0.000170      0.000100
      1.62984     -3.00515     -7.98364         0.000542      0.000170     -0.000100
      6.10627     -6.00994     -1.62020        -0.000827     -0.000008      0.000028
      3.07585     -0.56896     -8.49524         0.000829     -0.000001     -0.000049
      0.17598     -0.56310     -8.47599         0.000827      0.000008     -0.000028
      3.20640     -6.00408     -1.60095        -0.000829      0.000001      0.000049
      4.74223     -5.61372     -9.19755         0.000006      0.000023     -0.000223
      1.54001     -0.95932     -0.89864        -0.000006     -0.000023      0.000223
      6.08846     -4.86377     -4.17048         0.000040      0.000282      0.000773
      3.02413     -1.68550     -5.91307        -0.000086      0.000209      0.000500
      0.19379     -1.70927     -5.92571        -0.000040     -0.000282     -0.000773
      1.65186     -5.43885     -9.29517        -0.000185      0.000048     -0.000169
      4.63038     -1.13419     -0.80102         0.000185     -0.000048      0.000169
      1.62500     -6.36736     -6.45057         0.000455      0.000051     -0.000104
      3.14112     -3.28652     -5.04810         0.000000      0.000000     -0.000000
      0.04776     -3.28591     -5.02480         0.000000      0.000000     -0.000000
      4.65315     -1.92335     -2.94863        -0.000163      0.000016      0.000168
      1.62910     -4.64969     -7.14757         0.000163     -0.000016     -0.000168
      3.09336     -0.00062     -0.02330         0.000000      0.000000     -0.000000
      0.00000      0.00000      0.00000         0.000000      0.000000     -0.000000
      1.62781     -1.07551     -7.28724        -0.000035      0.000076      0.000063
      4.65443     -5.49753     -2.80896         0.000035     -0.000076     -0.000063
      4.71946     -6.49141     -6.42385         0.000462      0.000100     -0.000106
      1.56279     -0.08164     -3.67235        -0.000462     -0.000100      0.000106
      1.55687     -3.73243     -1.23161        -0.000338     -0.000004      0.000068
      4.72538     -2.84061     -8.86458         0.000338      0.000004     -0.000068
 -----------------------------------------------------------------------------------
    total drift:                               -0.000000     -0.000000      0.000000
```

Strain 6 is ε₆ = 1.5%.

```
point 1
DAV:  14    -0.291538266455E+03   -0.33273E-06   -0.87272E-07  2048   0.199E-02
   1 F= -.29153827E+03 E0= -.29153827E+03  d E =-.325651E-17
  in kB      -3.83026    -3.74969    -3.80689    -3.52346     0.07278    -0.01935
  largest force 56.3 meV/Å
point 2
DAV:  13    -0.291543842642E+03    0.21452E-06   -0.27788E-06  2040   0.223E-02
   1 F= -.29154384E+03 E0= -.29154384E+03  d E =-.487324E-27
  in kB      -4.09007    -4.27168    -3.97095    -0.68184     0.23951     0.60404
  largest force 17.3 meV/Å
point 3
DAV:  12    -0.291544134945E+03    0.23615E-06   -0.22368E-06  2000   0.190E-02
   1 F= -.29154413E+03 E0= -.29154413E+03  d E =-.421456E-19
  in kB      -3.72164    -3.75457    -3.61651    -0.81661     0.09080     0.50610
  largest force 4.2 meV/Å
point 4
DAV:  11    -0.291544262862E+03   -0.35474E-06   -0.88894E-07  1840   0.138E-02
   1 F= -.29154426E+03 E0= -.29154426E+03  d E =-.109834E-18
  in kB      -4.06364    -4.05848    -3.98962    -0.83356     0.05716     0.53649
  largest force 3.7 meV/Å
point 5
DAV:  14    -0.291544318258E+03   -0.34337E-06   -0.11482E-07  1840   0.492E-03
   1 F= -.29154432E+03 E0= -.29154432E+03  d E =-.176683E-18
  in kB      -3.93832    -3.97532    -3.87245    -0.78650     0.08911     0.56572
  largest force 2.3 meV/Å
point 6
DAV:  14    -0.291544304278E+03   -0.25058E-06   -0.64669E-08  1728   0.550E-03
   1 F= -.29154430E+03 E0= -.29154430E+03  d E =-.251441E-18
  in kB      -3.90976    -3.95693    -3.83690    -0.72850     0.08953     0.55070
  largest force 2.9 meV/Å
point 7
DAV:  14    -0.291544321526E+03    0.12151E-08   -0.95159E-08  1632   0.270E-03
   1 F= -.29154432E+03 E0= -.29154432E+03  d E =-.325856E-18
  in kB      -3.92420    -3.94553    -3.85362    -0.74617     0.07524     0.56114
  largest force 1.1 meV/Å
point 8
DAV:  14    -0.291544322252E+03   -0.61846E-10   -0.45559E-09  1588   0.820E-04
   1 F= -.29154432E+03 E0= -.29154432E+03  d E =-.352362E-18
  in kB      -3.87643    -3.89728    -3.80562    -0.74651     0.07512     0.56157
  largest force 0.9 meV/Å
```

The last point's cell, positions and forces are:

```
  volume of cell :      450.51
      direct lattice vectors                 reciprocal lattice vectors
     6.186706100  0.045170000 -0.000203000     0.161644447 -0.001032579  0.000206679
    -0.046282100 -7.244654500  0.002724300     0.001007566 -0.138042719 -0.009240280
     0.017151800  0.672995200-10.052163200    -0.000002991 -0.000037391 -0.099483583

 POSITION                                       TOTAL-FORCE (eV/Angst)
 -----------------------------------------------------------------------------------
      4.65216     -0.17134     -3.61088         0.000190     -0.000179     -0.000084
      3.17719     -4.85335     -4.14029        -0.000675      0.000268      0.000350
      4.58188     -3.53300     -2.07808         0.000095     -0.000065     -0.000179
      1.57570     -2.99349     -7.97157        -0.000095      0.000065      0.000179
      6.04378     -5.95730     -1.57341        -0.000267      0.000325      0.000056
      3.01353     -0.53894     -8.47110         0.000103      0.000599      0.000365
      0.11380     -0.56919     -8.47623         0.000267     -0.000325     -0.000056
      3.14404     -5.98755     -1.57854        -0.000103     -0.000599     -0.000365
      4.60038     -5.57868     -9.16278         0.000328      0.000053     -0.000338
      1.55720     -0.94781     -0.88686        -0.000328     -0.000053      0.000338
      6.00714     -4.82829     -4.14395        -0.000706     -0.000401     -0.000476
      2.98039     -1.67314     -5.90935         0.000675     -0.000268     -0.000350
      0.15043     -1.69820     -5.90569         0.000706      0.000401      0.000476
      1.50444     -5.42676     -9.28357         0.000140      0.000093     -0.000240
      4.65313     -1.09973     -0.76607        -0.000140     -0.000093      0.000240
      1.50542     -6.35514     -6.43876        -0.000190      0.000179      0.000084
      3.07879     -3.26324     -5.02482         0.000000      0.000000      0.000000
     -0.01457     -3.28583     -5.02472         0.000000      0.000000      0.000000
      4.62397     -1.88888     -2.91401        -0.000250     -0.000003      0.000080
      1.53360     -4.63761     -7.13563         0.000250      0.000003     -0.000080
      3.09335      0.02259     -0.00010         0.000000     -0.000000      0.000000
      0.00000      0.00000      0.00000         0.000000      0.000000      0.000000
      1.56494     -1.06356     -7.27520         0.000267      0.000111      0.000236
      4.59264     -5.46293     -2.77444        -0.000267     -0.000111     -0.000236
      4.60593     -6.45673     -6.38892        -0.000045      0.000148     -0.000007
      1.55165     -0.06976     -3.66073         0.000045     -0.000148      0.000007
      1.50171     -3.72055     -1.22060         0.000140      0.000010      0.000196
      4.65587     -2.80594     -8.82904        -0.000140     -0.000010     -0.000196
 -----------------------------------------------------------------------------------
    total drift:                               -0.000000     -0.000000     -0.000000
```

Strain 6 reversed is ε₆ = −1.5%.

```
point 1
DAV:  13    -0.291537986901E+03    0.80780E-06   -0.56417E-07  2208   0.286E-02
   1 F= -.29153799E+03 E0= -.29153799E+03  d E =-.922397E-16
  in kB      -3.85672    -3.81402    -3.84337     3.60422     0.08464     0.15968
  largest force 56.1 meV/Å
point 2
DAV:  14    -0.291543449923E+03   -0.12038E-05   -0.93796E-07  1840   0.304E-02
   1 F= -.29154345E+03 E0= -.29154345E+03  d E =-.155357E-26
  in kB      -3.81490    -4.14220    -3.74059     0.74802     0.26804    -0.29476
  largest force 21.8 meV/Å
point 3
DAV:  14    -0.291543793374E+03   -0.38643E-06   -0.54689E-07  1840   0.187E-02
   1 F= -.29154379E+03 E0= -.29154379E+03  d E =-.446117E-23
  in kB      -3.81638    -3.86854    -3.72885     0.61386     0.09067    -0.44626
  largest force 10.7 meV/Å
point 4
DAV:  12    -0.291544137614E+03   -0.11241E-05   -0.18693E-06  1952   0.227E-02
   1 F= -.29154414E+03 E0= -.29154414E+03  d E =-.742916E-21
  in kB      -3.70370    -3.73790    -3.62432     0.85215     0.05337    -0.30267
  largest force 4.4 meV/Å
point 5
DAV:  14    -0.291544162964E+03   -0.12747E-06   -0.16062E-07  1720   0.478E-03
   1 F= -.29154416E+03 E0= -.29154416E+03  d E =-.108825E-19
  in kB      -3.94700    -4.03481    -3.87929     0.79380     0.09525    -0.34748
  largest force 2.0 meV/Å
point 6
DAV:  14    -0.291544163275E+03   -0.31578E-08   -0.71874E-09  1600   0.611E-04
   1 F= -.29154416E+03 E0= -.29154416E+03  d E =-.466540E-19
  in kB      -3.89189    -3.97965    -3.82398     0.79364     0.09521    -0.34753
  largest force 1.1 meV/Å
```

The last point's cell, positions and forces are:

```
  volume of cell :      450.51
      direct lattice vectors                 reciprocal lattice vectors
     6.186724500 -0.047630800 -0.000203000     0.161647144  0.001392109  0.000206679
     0.062388700 -7.244775300  0.002724300    -0.001063080 -0.138043135 -0.009240280
     0.007058200  0.672813600-10.052163200    -0.000003553 -0.000037440 -0.099483583

 POSITION                                       TOTAL-FORCE (eV/Angst)
 -----------------------------------------------------------------------------------
      4.63301     -0.24132     -3.61093         0.000565     -0.000033      0.000020
      3.29806     -4.89994     -4.14873         0.000104     -0.000190      0.000363
      4.71540     -3.60280     -2.07819        -0.000412      0.000255      0.000031
      1.54077     -3.01679     -7.97145         0.000412     -0.000255     -0.000031
      6.15406     -6.05986     -1.57924        -0.000103      0.000284      0.000221
      3.00198     -0.59411     -8.47602        -0.000247      0.000021     -0.000487
      0.10211     -0.55973     -8.47041         0.000103     -0.000284     -0.000221
      3.25419     -6.02548     -1.57362         0.000247     -0.000021      0.000487
      4.72068     -5.64813     -9.16331         0.000354     -0.000196      0.000072
      1.53549     -0.97146     -0.88633        -0.000354      0.000196     -0.000072
      6.12804     -4.92106     -4.13562         0.000007     -0.000165     -0.000551
      2.95811     -1.71965     -5.90091        -0.000104      0.000190     -0.000363
      0.12814     -1.69853     -5.91403        -0.000007      0.000165      0.000551
      1.63099     -5.44981     -9.28391         0.000171     -0.000095     -0.000010
      4.62518     -1.16978     -0.76573        -0.000171      0.000095      0.000010
      1.62316     -6.37828     -6.43871        -0.000565      0.000033     -0.000020
      3.12809     -3.30980     -5.02482         0.000000      0.000000      0.000000
      0.03472     -3.28598     -5.02472         0.000000     -0.000000      0.000000
      4.66592     -1.95871     -2.91384         0.000235     -0.000182      0.000169
      1.59025     -4.66089     -7.13580        -0.000235      0.000182     -0.000169
      3.09336     -0.02382     -0.00010         0.000000      0.000000      0.000000
      0.00000      0.00000      0.00000         0.000000      0.000000      0.000000
      1.54971     -1.08675     -7.27500        -0.001028     -0.000064     -0.000252
      4.70646     -5.53284     -2.77465         0.001028      0.000064      0.000252
      4.70848     -6.52639     -6.38896        -0.000053      0.000117      0.000195
      1.54769     -0.09320     -3.66068         0.000053     -0.000117     -0.000195
      1.60559     -3.74391     -1.22162         0.000492      0.000287      0.000442
      4.65058     -2.87568     -8.82802        -0.000492     -0.000287     -0.000442
 -----------------------------------------------------------------------------------
    total drift:                                0.000000      0.000000     -0.000000
```

### From the stresses to their changes

With a finite basis, VASP's normal stresses carry an offset, which its energies don't, and which falls as one over the volume. It can be read from any strain that changes the volume, provided that both its cells settled and stayed in the same state. Between the two signs, Simpson's rule gives the work per volume as (σ₊ + 4σ₀ + σ₋)·ε/3, and the excess of that over the rise in energy per volume, divided by the change in relative volume, is the offset.

| strain | work (MPa) | rise in energy (MPa) | change in relative volume | offset (GPa) |
| --- | --- | --- | --- | --- |
| 1 | 7.65 | 0.17 | 0.020 | 0.374 |
| 2 | 7.59 | 0.32 | 0.020 | 0.363 |
| 3 | 7.50 | -0.11 | 0.020 | 0.381 |

Their median, 0.374 GPa, times the unstrained volume over the cell's own, is taken off every normal stress from here on. The values span 0.017 GPa. That leaves the unstrained cell with a stress of 0.015 0.010 0.009 -0.006 -0.007 -0.004 GPa.

Strain 1. Less the offset, the relaxed stress is 0.609 0.320 0.251 -0.038 -0.011 0.000 GPa, and the opposite strain's -0.618 -0.310 -0.246 0.017 -0.010 -0.003. Half their difference is 0.614 0.315 0.248 -0.027 -0.001 0.002 GPa. From the first points, with the atoms clamped, it is 0.928 0.446 0.432 -0.007 0.000 0.000 GPa. The atoms relaxed away from where the strain put them. Taking half the difference between the two signs, the root mean square and the largest shift of each element are, in mÅ: F 10.0 and 14.5; Cu 5.2 and 7.3; Zn 3.7 and 5.3; Cs 11.8 and 15.8.

Strain 2. Less the offset, the relaxed stress is 0.321 1.014 0.420 -0.130 -0.009 -0.005 GPa, and the opposite strain's -0.311 -1.021 -0.432 0.100 -0.013 0.000. Half their difference is 0.316 1.018 0.426 -0.115 0.002 -0.002 GPa. From the first points, with the atoms clamped, it is 0.450 1.714 0.652 -0.350 0.001 -0.001 GPa. The atoms relaxed away from where the strain put them. Taking half the difference between the two signs, the root mean square and the largest shift of each element are, in mÅ: F 20.7 and 25.8; Cu 13.5 and 19.0; Zn 15.0 and 21.2; Cs 22.4 and 28.4.

Strain 3. Less the offset, the relaxed stress is 0.258 0.429 0.728 -0.159 -0.010 -0.004 GPa, and the opposite strain's -0.241 -0.427 -0.757 0.139 -0.011 -0.002. Half their difference is 0.250 0.428 0.742 -0.149 0.001 -0.001 GPa. From the first points, with the atoms clamped, it is 0.430 0.647 0.983 -0.217 0.000 -0.001 GPa. The atoms relaxed away from where the strain put them. Taking half the difference between the two signs, the root mean square and the largest shift of each element are, in mÅ: F 9.0 and 11.2; Cu 10.6 and 15.0; Zn 4.6 and 6.5; Cs 6.3 and 6.4.

Strain 4. Less the offset, the relaxed stress is -0.023 -0.162 -0.209 0.274 -0.011 -0.003 GPa, and the opposite strain's 0.059 0.205 0.236 -0.308 -0.013 -0.001. Half their difference is -0.041 -0.184 -0.223 0.291 0.001 -0.001 GPa. From the first points, with the atoms clamped, it is -0.014 -0.530 -0.328 0.658 0.000 0.001 GPa. The atoms relaxed away from where the strain put them. Taking half the difference between the two signs, the root mean square and the largest shift of each element are, in mÅ: F 19.8 and 31.0; Cu 5.9 and 8.3; Zn 8.9 and 12.6; Cs 15.3 and 16.9.

Strain 5. Less the offset, the relaxed stress is 0.017 0.008 0.007 -0.007 0.166 -0.046 GPa, and the opposite strain's 0.013 0.003 0.003 -0.007 -0.191 0.043. Half their difference is 0.002 0.002 0.002 0.000 0.178 -0.044 GPa. From the first points, with the atoms clamped, it is 0.014 0.013 0.013 0.000 0.361 0.009 GPa. The atoms relaxed away from where the strain put them. Taking half the difference between the two signs, the root mean square and the largest shift of each element are, in mÅ: F 14.7 and 21.8; Cu 10.4 and 14.7; Zn 11.7 and 16.5; Cs 11.7 and 15.1.

Strain 6. Less the offset, the relaxed stress is 0.014 0.016 0.006 -0.008 -0.056 0.075 GPa, and the opposite strain's 0.015 0.024 0.008 -0.010 0.035 -0.079. Half their difference is -0.001 -0.004 -0.001 0.001 -0.045 0.077 GPa. From the first points, with the atoms clamped, it is -0.001 -0.003 -0.002 0.001 0.009 0.356 GPa. The atoms relaxed away from where the strain put them. Taking half the difference between the two signs, the root mean square and the largest shift of each element are, in mÅ: F 22.4 and 40.0; Cu 4.6 and 6.5; Zn 11.1 and 15.7; Cs 17.0 and 23.9.

### Checks

The energies give a second estimate of each strain's stiffness, ε·Cε/|ε|², which owes nothing to the stresses. It can be much noisier, since the number of plane waves changes in steps with the cell, and so is only a check against gross errors. The sag is the work done on a cell, by the trapezoid rule, less its rise in energy, as a mean over the two signs. It is near zero if the response is linear, and large if the atoms or electrons fell into another state.

| strain | stiffness from the stresses (GPa) | from the energies (GPa) | mean sag (meV/atom) | largest shift of an atom (mÅ) | largest stress that the fit misses (GPa) |
| --- | --- | --- | --- | --- | --- |
| 1 | 61.4 | 59.6 | 0.009 | 17.5 | 0.001 |
| 2 | 101.8 | 101.9 | -0.001 | 29.8 | 0.005 |
| 3 | 74.2 | 73.9 | 0.002 | 15.2 | 0.001 |
| 4 | 19.4 | 18.3 | 0.013 | 32.4 | 0.003 |
| 5 | 11.9 | 10.7 | 0.014 | 26.0 | 0.001 |
| 6 | 5.1 | 3.8 | 0.015 | 45.4 | 0.001 |

To test the k-mesh, strain 1's relaxed cells were calculated again on a 4×4×3 mesh, without relaxing further. Less the offset, the stress came out, in GPa, as:

```
strain 1          0.6066 0.3180 0.2470 -0.0382 -0.0113 0.0004
strain 1 reversed -0.6157 -0.3091 -0.2453 0.0163 -0.0098 -0.0030
```

Divided by the strain's smallest component, 1%, the change in half their difference moves a constant by at most 0.26 GPa.

To test the strain's size, strain 6 was repeated at half of it.

For ε₆ = 0.75%, the points were:

```
point 1
DAV:  14    -0.291543935697E+03   -0.19054E-06   -0.91553E-07  2040   0.139E-02
   1 F= -.29154394E+03 E0= -.29154394E+03  d E =-.252775E-17
  in kB      -3.98536    -3.92600    -3.93249    -1.74015     0.06190     0.02669
  largest force 28.1 meV/Å
point 2
DAV:  15    -0.291545304414E+03   -0.59914E-07   -0.36717E-07  1840   0.897E-03
   1 F= -.29154530E+03 E0= -.29154530E+03  d E =-.647579E-11
  in kB      -3.90429    -3.93703    -3.82028    -0.26231     0.13279     0.39192
  largest force 11.6 meV/Å
point 3
DAV:  14    -0.291545456197E+03    0.43344E-06   -0.16777E-06  1944   0.275E-02
   1 F= -.29154546E+03 E0= -.29154546E+03  d E =-.118201E-24
  in kB      -4.02248    -4.03740    -3.92693    -0.11875     0.10333     0.29467
  largest force 3.5 meV/Å
point 4
DAV:   7    -0.291545494233E+03   -0.72857E-06   -0.59640E-06  2896   0.333E-02
   1 F= -.29154549E+03 E0= -.29154549E+03  d E =-.101665E-22
  in kB      -3.90157    -3.88593    -3.81240    -0.28426     0.08712     0.26679
  largest force 5.0 meV/Å
point 5
DAV:  15    -0.291495264349E+03   -0.76535E-06   -0.41783E-06  2856   0.225E-02
   1 F= -.29149526E+03 E0= -.29149526E+03  d E =-.126496E-18
  in kB      -3.20610    -3.99505    -4.30783    -5.75228     0.08923    -0.36596
  largest force 170.4 meV/Å
point 6
DAV:  14    -0.291545484259E+03   -0.21173E-06   -0.21448E-06  2256   0.254E-02
   1 F= -.29154548E+03 E0= -.29154548E+03  d E =-.649053E-19
  in kB      -3.85203    -3.78404    -3.76075    -0.44054     0.05864     0.25276
  largest force 4.5 meV/Å
point 7
DAV:  14    -0.291545508342E+03   -0.22734E-07   -0.52255E-08  1816   0.200E-03
   1 F= -.29154551E+03 E0= -.29154551E+03  d E =-.381417E-18
  in kB      -3.92614    -3.88461    -3.84437    -0.37237     0.07478     0.26035
  largest force 2.2 meV/Å
point 8
DAV:  14    -0.291545508693E+03   -0.76434E-08   -0.17822E-09  1600   0.493E-04
   1 F= -.29154551E+03 E0= -.29154551E+03  d E =-.502912E-18
  in kB      -3.89599    -3.85454    -3.81410    -0.37236     0.07447     0.26033
  largest force 2.2 meV/Å
```

For ε₆ = −0.75%, the points were:

```
point 1
DAV:  14    -0.291543673968E+03   -0.99575E-06   -0.15383E-06  2096   0.235E-02
   1 F= -.29154367E+03 E0= -.29154367E+03  d E =-.318198E-19
  in kB      -4.01555    -3.97781    -3.97071     1.81590     0.07015     0.11450
  largest force 28.0 meV/Å
point 2
DAV:  14    -0.291545097305E+03   -0.25839E-06   -0.10441E-06  1840   0.206E-02
   1 F= -.29154510E+03 E0= -.29154510E+03  d E =-.496603E-23
  in kB      -4.10436    -4.20492    -4.00210     0.40862     0.16412    -0.07777
  largest force 10.8 meV/Å
point 3
DAV:  13    -0.291545232933E+03   -0.53793E-06   -0.85033E-07  1840   0.191E-02
   1 F= -.29154523E+03 E0= -.29154523E+03  d E =-.582151E-20
  in kB      -3.91223    -3.93282    -3.82631     0.21015     0.10971    -0.16141
  largest force 5.6 meV/Å
point 4
DAV:  11    -0.291545321018E+03   -0.12172E-05   -0.23934E-06  2104   0.135E-02
   1 F= -.29154532E+03 E0= -.29154532E+03  d E =-.439085E-19
  in kB      -4.01215    -4.02106    -3.93426     0.35590     0.09570    -0.06694
  largest force 5.7 meV/Å
point 5
DAV:  14    -0.291545304079E+03   -0.19060E-06   -0.11579E-07  1728   0.525E-03
   1 F= -.29154530E+03 E0= -.29154530E+03  d E =-.127734E-18
  in kB      -3.91499    -3.92430    -3.84044     0.34255     0.09395    -0.10331
  largest force 3.8 meV/Å
point 6
DAV:  14    -0.291545319494E+03    0.22275E-07   -0.81462E-08  1632   0.275E-03
   1 F= -.29154532E+03 E0= -.29154532E+03  d E =-.222948E-18
  in kB      -3.91447    -3.93507    -3.83504     0.32526     0.10326    -0.08609
  largest force 0.8 meV/Å
point 7
DAV:  14    -0.291545320306E+03   -0.49622E-08   -0.21419E-09  1600   0.481E-04
   1 F= -.29154532E+03 E0= -.29154532E+03  d E =-.301494E-18
  in kB      -3.90824    -3.92889    -3.82862     0.32511     0.10309    -0.08590
  largest force 1.2 meV/Å
```

Less the offset, the relaxed stress is 0.015 0.011 0.007 -0.007 -0.026 0.037 GPa, and the opposite strain's 0.017 0.019 0.009 -0.010 0.009 -0.033. Half their difference is -0.001 -0.004 -0.001 0.001 -0.017 0.035 GPa. Doubled, that is -0.001 -0.007 -0.001 0.003 -0.035 0.070 GPa, against the whole strain's -0.001 -0.004 -0.001 0.001 -0.045 0.077. The difference has a part of 0.0014 GPa that is common to the three normal stresses, and at most 0.0108 GPa besides. The first is read as noise in the pressure, which any strain would have, and over a normal strain of 1% it is 0.14 GPa in a constant. The second holds noise as well as any curvature, and over the whole strain's smallest component, 1.5%, it is 0.72 GPa.

### The tensor

A least-squares fit of a tensor with the crystal's symmetry to all these stresses has 15 to spare. It leaves at most 0.52 GPa unexplained in a constant, and a standard deviation of 0.17 GPa. With the atoms relaxed it is, in GPa:

```
    61.4     31.6     24.9     -2.7      0.1      0.0
    31.6    101.8     42.7    -12.0      0.2     -0.3
    24.9     42.7     74.2    -14.9      0.1     -0.1
    -2.7    -12.0    -14.9     19.4      0.0      0.0
     0.1      0.2      0.1      0.0     11.9     -3.0
     0.0     -0.3     -0.1      0.0     -3.0      5.1
```

With the atoms clamped it is:

```
    92.8     44.8     43.1     -0.9      0.6     -0.1
    44.8    171.4     65.0    -35.2      0.6     -0.2
    43.1     65.0     98.3    -21.8      0.6     -0.1
    -0.9    -35.2    -21.8     43.9      0.0      0.0
     0.6      0.6      0.6      0.0     24.1      0.6
    -0.1     -0.2     -0.1      0.0      0.6     23.8
```

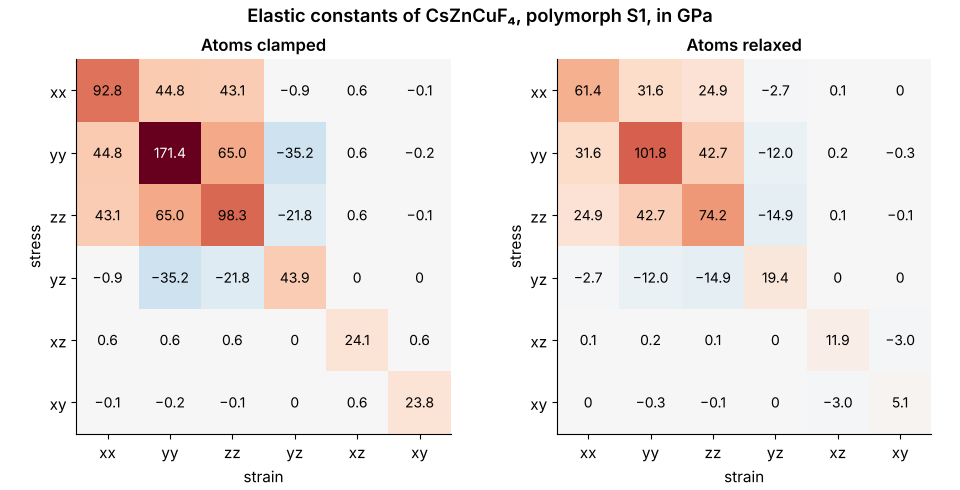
The elastic constants of polymorph S1 in GPa, with the atoms carried along by the strain (left) and after they relax (right). The atoms' own relaxation lowers the six diagonal constants by 25 to 78%.

The error bar of a constant is taken as the root of the summed squares of the fit's scatter, the change with the mesh and the change with the size of the strain, which is √(0.17² + 0.26² + 0.72²) = 0.78 GPa. A constant with an index of 1, 2 or 3 also has the noise in the pressure, which makes √(0.78² + 0.14²) = 0.80 GPa. It covers those alone, as far as the runs here test them. It leaves out the cutoff, the Fourier grids, the limit on forces, the stress left in the unstrained cell, the functional's error and the effect of temperature.

A crystal is mechanically stable if every strain costs energy, which needs all six eigenvalues to be positive in Kelvin's form, where each shear's row and column is multiplied by √2. They are 8.0, 26.0, 27.0, 44.6, 48.1 and 156.5 GPa. It is mechanically stable, since the tensor's least eigenvalue is 8.0 GPa, for a strain in the proportions ε₅ = 0.38, ε₆ = 1. This tests uniform strains only. The atoms relax within each strained cell's own size and symmetry, so an unstable vibration need not show.

### A polycrystal's moduli

The compliance is the tensor's inverse. In 1/TPa it is:

```
   20.57    -4.76    -4.92    -3.81    -0.12    -0.43
   -4.76    14.18    -5.83     3.64     0.03     0.66
   -4.92    -5.83    20.81    11.63    -0.11    -0.06
   -3.81     3.64    11.63    62.13    -0.24     0.18
   -0.12     0.03    -0.11    -0.24    98.72    57.66
   -0.43     0.66    -0.06     0.18    57.66   228.49
```

Voigt's bound gives every grain the same strain. With A = C₁₁ + C₂₂ + C₃₃ = 237.4, B = C₁₂ + C₁₃ + C₂₃ = 99.2 and D = C₄₄ + C₅₅ + C₆₆ = 36.4 GPa, the bulk modulus is (A + 2B)/9 = 48.4 GPa and the shear modulus (A − B + 3D)/15 = 16.5 GPa. Reuss's bound gives every grain the same stress. The same sums of the compliance are A′ = 55.56, B′ = -15.52 and D′ = 389.35 per TPa, so the bulk modulus is 1/(A′ + 2B′) = 40.8 GPa and the shear modulus 15/(4A′ − 4B′ + 3D′) = 10.3 GPa.

Hill's means of the two bounds are K = 44.6 GPa and G = 13.4 GPa. Young's modulus is then 9KG/(3K + G) = 36.6 GPa, and Poisson's ratio (3K − 2G)/(6K + 2G) = 0.363. The universal index of anisotropy comes from the ratios of the bounds, as 5 × 16.501/10.328 + 48.409/40.774 − 6 = 3.18, where an isotropic solid has 0. The bounds are so far apart that the means are only a rough guide.

Pugh's ratio K/G is 3.32. The larger it is, the more easily the crystal shears for its resistance to compression.

### How it depends on direction

Written with four indices, C_ijkl is the entry of Voigt's matrix, and S_ijkl is that of the compliance above, halved for each of its two pairs of indices that is a shear. Along a unit vector n, Young's modulus is 1/(S_ijkl n_i n_j n_k n_l), and the linear compressibility, by which a pressure shortens that direction, is S_ijkk n_i n_j. The shear modulus and Poisson's ratio also depend on a second direction at right angles, so the table has their ranges. The squares of the three sound speeds are the eigenvalues of C_ijkl n_j n_l over the density. The directions are those of the conventional cell.

| direction | Young's modulus (GPa) | linear compressibility (1/TPa) | shear modulus (GPa) | Poisson's ratio | sound speeds (km/s) |
| --- | --- | --- | --- | --- | --- |
| [1 0 0] | 48.6 | 10.89 | 4.0 to 13.0 | 0.14 to 0.33 | 0.90, 1.62, 3.51 |
| [0 1 0] | 70.5 | 3.58 | 4.4 to 16.1 | 0.34 to 0.41 | 1.02, 1.89, 4.56 |
| [0 0 1] | 51.8 | 9.26 | 10.9 to 15.6 | 0.24 to 0.28 | 1.57, 1.76, 4.06 |
| [1 1 0] | 16.1 | 6.74 | 12.9 to 20.6 | 0.05 to 0.84 | 1.72, 2.05, 3.76 |
| [1 −1 0] | 16.2 | 6.58 | 12.8 to 20.4 | 0.05 to 0.85 | 1.72, 2.04, 3.77 |
| [1 0 1] | 35.7 | 9.61 | 9.0 to 17.3 | 0.03 to 0.63 | 1.55, 1.98, 3.74 |
| [1 0 −1] | 35.5 | 9.80 | 9.0 to 17.3 | 0.03 to 0.63 | 1.55, 1.98, 3.73 |
| [0 1 1] | 32.8 | 13.36 | 5.3 to 23.1 | 0.22 to 0.35 | 1.20, 2.16, 3.30 |
| [0 1 −1] | 73.6 | 2.01 | 10.8 to 19.6 | 0.22 to 0.63 | 1.57, 2.06, 4.68 |
| [1 1 1] | 20.3 | 12.82 | 8.7 to 18.2 | 0.01 to 0.73 | 1.62, 2.02, 3.16 |
| [1 1 −1] | 43.6 | 3.80 | 10.8 to 18.5 | 0.03 to 0.80 | 1.85, 1.94, 4.35 |
| [1 −1 1] | 43.6 | 3.59 | 10.9 to 18.4 | 0.04 to 0.80 | 1.85, 1.94, 4.36 |
| [1 −1 −1] | 20.2 | 12.87 | 8.7 to 18.4 | 0.01 to 0.73 | 1.62, 2.03, 3.15 |

Over all directions, given as Cartesian unit vectors, Young's modulus runs from 14.3 GPa along (0.70, 0.65, 0.28) to 74.2 GPa along (0.00, 0.98, -0.22), and the linear compressibility runs from 0.24 per TPa along (-0.01, 0.86, -0.50) to 13.40 per TPa along (-0.02, 0.50, 0.86). The shear modulus runs from 4.0 to 24.9 GPa, and Poisson's ratio from -0.05 to 0.98.

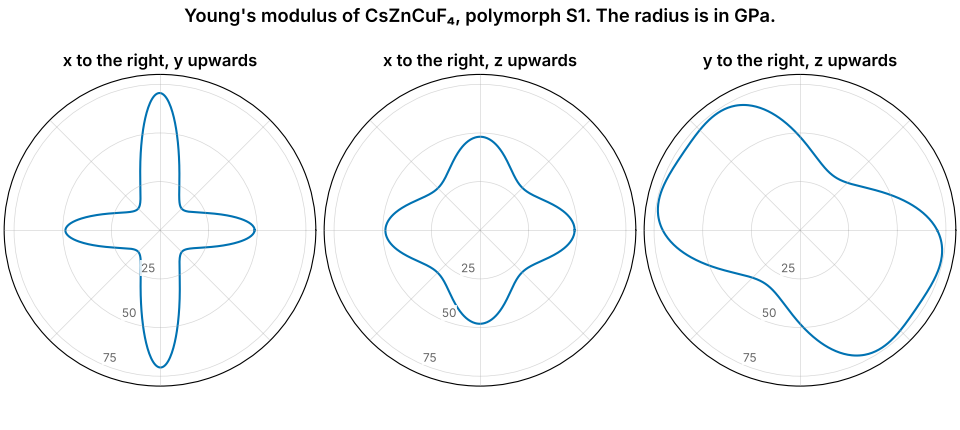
Young's modulus of polymorph S1 along each direction in the three Cartesian planes. An isotropic solid would give three equal circles. Over all directions, in these planes or not, it runs from 14.3 to 74.2 GPa.

### Sound and the Debye temperature

With the standard atomic masses, the cell's 1351.30 u in 450.54 Å³ make a density ρ of 4.980 g/cm³. In a polycrystal the longitudinal speed is √((K + 4G/3)/ρ) = 3.542 km/s and the transverse √(G/ρ) = 1.641 km/s. With these as v_l and v_t, Debye's mean speed is v = [(2/v_t³ + 1/v_l³)/3]^(−1/3) = 1.849 km/s. Averaging the single crystal's own 1/v³ over directions gives 1.781 km/s instead. With 28 atoms in the cell, Debye's wave number is k_D = (6π² N/V)^(1/3) = 1.5439 per Å, and the Debye temperature is ħ k_D v/k_B = 218 K. It governs the lattice's heat capacity at low temperatures, and ignores the optical branches.

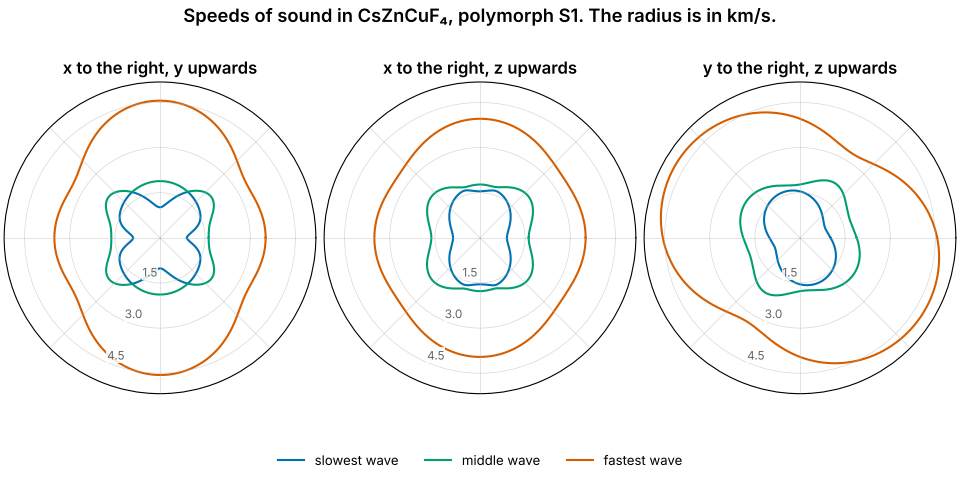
The phase speeds of the three sound waves of polymorph S1 along each direction in the three Cartesian planes. In these planes the slowest falls to 0.90 km/s, and the fastest reaches 4.80 km/s.

For error bars, the working above was repeated on 1,000 tensors. In each, every independent constant was shifted by a Gaussian draw with a standard deviation of 0.78 GPa. The noise in the pressure, 0.14 GPa, was drawn once for all the constants whose indices are both at most 3, and separately for each that has one such index. Half the range that holds the middle 68% of the results gives K = 44.6 ± 0.5 GPa, G = 13.4 ± 0.7 GPa, a Young's modulus of 36.6 ± 1.7 GPa, a Poisson's ratio of 0.363 ± 0.006, a longitudinal speed of 3.54 ± 0.03 km/s, a transverse speed of 1.64 ± 0.04 km/s and a Debye temperature of 218 ± 5 K. These leave out the uncertainty of Hill's mean itself, which the bounds put within ±3.8 GPa for K and ±3.1 GPa for G.

### Films

A film that is held to a substrate has an equal strain e in its plane and no stress on its faces. Its energy per volume is M e², where M is the plane's biaxial modulus, and its strain along the normal is proportional to e. The tensor gives these for the low-index planes:

| plane | biaxial modulus (GPa) | normal strain over e | energy at a misfit of 2% (meV/atom) |
| --- | --- | --- | --- |
| (1 0 0) | 104.8 | -0.92 | 4.2 |
| (0 1 0) | 65.6 | -0.68 | 2.6 |
| (0 0 1) | 82.3 | -0.90 | 3.3 |
| (1 1 0) | 43.6 | -1.36 | 1.8 |
| (1 0 1) | 78.0 | -1.17 | 3.1 |
| (1 0 −1) | 78.8 | -1.17 | 3.2 |
| (1 −1 0) | 43.6 | -1.35 | 1.8 |
| (0 1 1) | 74.2 | -1.16 | 3.0 |
| (0 1 −1) | 55.1 | -0.69 | 2.2 |
| (1 1 1) | 53.2 | -1.54 | 2.1 |
| (1 1 −1) | 42.3 | -1.18 | 1.7 |
| (1 −1 1) | 42.0 | -1.17 | 1.7 |
| (1 −1 −1) | 53.0 | -1.54 | 2.1 |

### How far to trust it

These are the constants of a perfect crystal at 0 K without vibrations. Warming usually softens a crystal, and pores soften a polycrystal much more. No error bar here covers the functional's own error.

## Compression and biaxial strain of CsZnCuF4, polymorph S1

The elastic constants hold for small strains. These calculations go further, to see how the crystal stiffens under pressure, which of its bonds give way, and what it would cost to hold it to a substrate. They also follow its gap.

### The set-up

The settings and the unstrained structure are those of the elastic constants: VASP with plane waves up to 600 eV and r²SCAN+rVV10, in a cell of 28 atoms with a 3×3×2 k-mesh. There is no spin polarisation or spin–orbit coupling. Normal stresses first have the finite basis's offset taken off, which the strained cells put at 0.374 GPa, with tension positive, times the unstrained volume over the cell's own. The unstrained cell keeps a stress of 0.015 0.010 0.009 -0.006 -0.007 -0.004 GPa, with tension positive and in the order xx, yy, zz, yz, xz, xy. All pressures, stresses and energies here are counted from the unstrained cell's. A gap is the least over the k-mesh and the two k-points at which an earlier k-mesh had its band edges, so an edge that moved elsewhere, or to another k-point that was equivalent before the strain, would be missed. The k-points are in the calculated cell's reciprocal vectors. A relaxation starts from a guess in the open learned potential PET-OMat, as far as that stays near the start, and DFT takes it to forces under 10 meV/Å, or 20 after eight points. One that doesn't get there may end by repeating its best geometry. For each point the listings have VASP's last cycle, its energy in eV and its stress, and then the largest force. The stress is in kbar, in the order xx, yy, zz, xy, yz, zx, and is positive in compression, so a tenth of the mean of the first three is a pressure in GPa. The unstrained cell's last point was:

```
DAV:  14    -0.291545443630E+03    0.14483E-07   -0.31770E-09  1600   0.660E-04
   1 F= -.29154544E+03 E0= -.29154544E+03  d E =-.684610E-18
  in kB      -3.89028    -3.83836    -3.82828     0.03619     0.05973     0.07132
```

The levels, in eV, are:

```
on the mesh  k = 0.0000 0.0000 0.0000  highest filled 2.2691  lowest empty 4.0444
at an edge   k = 0.0000 0.0000 0.0000  highest filled 2.2692  lowest empty 4.0446
```

The gap is 4.0444 − 2.2692 = 1.7752 eV.

### Under pressure

At each pressure the cell and the atoms relax to the least enthalpy, E + PV. The cell keeps its atoms and whatever symmetry it has, so a transition that needs a larger or less symmetric one would not show. Space groups are those found within 0.01 Å.

At a target of -1.00 GPa the points were:

```
point 1
DAV:  15    -0.291516557364E+03   -0.18832E-06   -0.59199E-07  2048   0.152E-02
   1 F= -.29151656E+03 E0= -.29151656E+03  d E =-.124607E-21
  in kB     -12.32918   -12.26753   -12.37177     0.00937    -0.02496     0.07817
  largest force 9.6 meV/Å
point 2
DAV:  14    -0.291508505390E+03   -0.74667E-06   -0.23440E-07  1840   0.953E-03
   1 F= -.29150851E+03 E0= -.29150851E+03  d E =-.822266E-16
  in kB     -13.58711   -13.57805   -13.57891     0.01647     0.09714     0.08065
  largest force 3.4 meV/Å
```

The last point's cell, positions and forces are:

```
  volume of cell :      462.36
      direct lattice vectors                 reciprocal lattice vectors
     6.257157737  0.000802374  0.001354351     0.159816920  0.000125262  0.000163864
     0.005742755 -7.271461959 -0.042418287     0.000019424 -0.137475538 -0.008292258
     0.009935435  0.612740530-10.158467951     0.000021226  0.000574068 -0.098405393

 POSITION                                       TOTAL-FORCE (eV/Angst)
 -----------------------------------------------------------------------------------
      4.69286     -0.21460     -3.63064         0.000946      0.002473     -0.000707
      3.29124     -4.91633     -4.21737         0.000296      0.001066     -0.002244
      4.70146     -3.59029     -2.12945        -0.000912     -0.001719     -0.000163
      1.57138     -3.06763     -8.07009         0.000912      0.001719      0.000163
      6.15892     -6.04214     -1.63710        -0.000013      0.002360      0.000137
      3.03352     -0.61765     -8.56363         0.000063     -0.000978      0.000467
      0.11391     -0.61578     -8.56243         0.000013     -0.002360     -0.000137
      3.23931     -6.04027     -1.63590        -0.000063      0.000978     -0.000467
      4.70829     -5.69699     -9.32047         0.000335      0.000254      0.001908
      1.56455     -0.96093     -0.87907        -0.000335     -0.000254     -0.001908
      6.10658     -4.91729     -4.21963         0.000825      0.002281     -0.000389
      2.98160     -1.74159     -5.98216        -0.000296     -0.001066      0.002244
      0.16625     -1.74063     -5.97990        -0.000825     -0.002281      0.000389
      1.57975     -5.52405     -9.44575         0.000477     -0.001507     -0.000944
      4.69309     -1.13387     -0.75378        -0.000477      0.001507      0.000944
      1.57997     -6.44332     -6.56889        -0.000946     -0.002473      0.000707
      3.13642     -3.32896     -5.09977        -0.000000      0.000000      0.000000
      0.00784     -3.32936     -5.10044        -0.000000      0.000000      0.000000
      4.69637     -1.92978     -2.93171         0.000837      0.000034     -0.000837
      1.57647     -4.72814     -7.26782        -0.000837     -0.000034      0.000837
      3.12858      0.00040      0.00068        -0.000000      0.000000      0.000000
      0.00000      0.00000      0.00000        -0.000000      0.000000      0.000000
      1.57381     -1.12838     -7.36971        -0.000479      0.002873     -0.001682
      4.69903     -5.52954     -2.82983         0.000479     -0.002873      0.001682
      4.70603     -6.57569     -6.50304         0.000336     -0.000069      0.001309
      1.56681     -0.08223     -3.69649        -0.000336      0.000069     -0.001309
      1.56826     -3.76272     -1.25020         0.001179     -0.002131     -0.001101
      4.70458     -2.89520     -8.94933        -0.001179      0.002131      0.001101
 -----------------------------------------------------------------------------------
    total drift:                                0.000000     -0.000000     -0.000000
```

The levels, in eV, are:

```
on the mesh  k = 0.0000 0.0000 0.0000  highest filled 2.0640  lowest empty 3.8674
at an edge   k = 0.0000 0.0000 0.0000  highest filled 2.0641  lowest empty 3.8675
```

The gap is 3.8674 − 2.0641 = 1.8033 eV.

At a target of 1.00 GPa the points were:

```
point 1
DAV:  12    -0.291520956811E+03    0.84061E-06   -0.10800E-05  3048   0.403E-02
   1 F= -.29152096E+03 E0= -.29152096E+03  d E =-.567528E-27
  in kB       5.08226     5.14750     5.16672     0.03458     0.03943     0.07822
  largest force 17.5 meV/Å
point 2
DAV:  13    -0.291516916146E+03    0.55855E-06   -0.41715E-07  1840   0.106E-02
   1 F= -.29151692E+03 E0= -.29151692E+03  d E =-.306652E-17
  in kB       5.75005     5.74253     5.70946     0.02338    -0.00729     0.06871
  largest force 4.5 meV/Å
point 3
DAV:  11    -0.291513523350E+03    0.11720E-05   -0.14606E-06  1840   0.146E-02
   1 F= -.29151352E+03 E0= -.29151352E+03  d E =-.471746E-16
  in kB       6.14320     6.12909     6.07647     0.01648    -0.02501     0.05197
  largest force 5.2 meV/Å
```

The last point's cell, positions and forces are:

```
  volume of cell :      440.11
      direct lattice vectors                 reciprocal lattice vectors
     6.120219322 -0.000822778  0.001413584     0.163392822  0.000170885  0.000166321
     0.007513954 -7.220863050  0.037350768    -0.000016316 -0.138539320 -0.009995363
     0.009389329  0.718775555 -9.962502371     0.000023123 -0.000519378 -0.100413838

 POSITION                                       TOTAL-FORCE (eV/Angst)
 -----------------------------------------------------------------------------------
      4.59327     -0.20144     -3.59059        -0.000450      0.000454      0.000765
      3.18058     -4.84119     -4.07739        -0.002429      0.002738      0.001188
      4.59764     -3.55121     -2.03038         0.000365      0.000594      0.001002
      1.53948     -2.95170     -7.89336        -0.000365     -0.000594     -0.001002
      6.04083     -5.98083     -1.52690        -0.000132      0.001565      0.001027
      2.98076     -0.52323     -8.39597        -0.000046     -0.002022     -0.000806
      0.09630     -0.52208     -8.39684         0.000132     -0.001565     -0.001027
      3.15636     -5.97968     -1.52777         0.000046      0.002022      0.000806
      4.60713     -5.54268     -9.03286         0.000671      0.002704      0.000906
      1.52999     -0.96023     -0.89087        -0.000671     -0.002704     -0.000906
      6.02387     -4.83912     -4.07185        -0.000549      0.001408     -0.001779
      2.95655     -1.66172     -5.84635         0.002429     -0.002738     -0.001188
      0.11325     -1.66379     -5.85189         0.000549     -0.001408      0.001779
      1.54752     -5.36770     -9.14987        -0.000012      0.001833      0.000673
      4.58960     -1.13521     -0.77387         0.000012     -0.001833     -0.000673
      1.54385     -6.30147     -6.33315         0.000450     -0.000454     -0.000765
      3.06856     -3.25146     -4.96187        -0.000000     -0.000000     -0.000000
      0.00845     -3.25104     -4.96258        -0.000000     -0.000000     -0.000000
      4.59505     -1.92089     -2.89466        -0.000227      0.001713     -0.000667
      1.54207     -4.58202     -7.02908         0.000227     -0.001713      0.000667
      3.06011     -0.00041      0.00071        -0.000000     -0.000000     -0.000000
      0.00000      0.00000      0.00000        -0.000000     -0.000000     -0.000000
      1.53777     -1.03120     -7.19689        -0.000708      0.001392      0.005005
      4.59935     -5.47171     -2.72685         0.000708     -0.001392     -0.005005
      4.60430     -6.41873     -6.29295        -0.000387      0.000738     -0.000495
      1.53282     -0.08418     -3.63079         0.000387     -0.000738      0.000495
      1.53693     -3.70781     -1.19785        -0.000610      0.001362      0.002881
      4.60019     -2.79510     -8.72589         0.000610     -0.001362     -0.002881
 -----------------------------------------------------------------------------------
    total drift:                               -0.000000     -0.000000      0.000000
```

The levels, in eV, are:

```
on the mesh  k = 0.0000 0.0000 0.0000  highest filled 2.4574  lowest empty 4.2088
at an edge   k = 0.0000 0.0000 0.0000  highest filled 2.4573  lowest empty 4.2087
```

The gap is 4.2087 − 2.4574 = 1.7513 eV.

At a target of 3.00 GPa the points were:

```
point 1
DAV:  13    -0.291346111898E+03    0.97203E-06   -0.26606E-06  2488   0.199E-02
   1 F= -.29134611E+03 E0= -.29134611E+03  d E =-.487479E-25
  in kB      23.29063    22.65464    22.68896     0.00849     0.08202     0.12806
  largest force 30.1 meV/Å
point 2
DAV:  14    -0.291313676209E+03    0.19963E-06   -0.24444E-07  1840   0.127E-02
   1 F= -.29131368E+03 E0= -.29131368E+03  d E =-.925468E-14
  in kB      25.80184    25.65029    25.53713    -0.02419    -0.15002     0.04987
  largest force 10.9 meV/Å
point 3
DAV:  12    -0.291307429840E+03    0.96352E-06   -0.26008E-07  1840   0.102E-02
   1 F= -.29130743E+03 E0= -.29130743E+03  d E =-.220458E-27
  in kB      26.24907    26.16988    26.08227     0.01272    -0.09697     0.03828
  largest force 6.9 meV/Å
```

The last point's cell, positions and forces are:

```
  volume of cell :      423.39
      direct lattice vectors                 reciprocal lattice vectors
     6.013367593  0.002454451  0.002628642     0.166296077  0.000085919  0.000133709
     0.003638018 -7.179324249  0.088657675     0.000061790 -0.139426734 -0.011166099
     0.007486957  0.786190048 -9.816807718     0.000045087 -0.001259169 -0.101966916

 POSITION                                       TOTAL-FORCE (eV/Angst)
 -----------------------------------------------------------------------------------
      4.51270     -0.19651     -3.55883        -0.000272      0.001203      0.001168
      3.08043     -4.78251     -3.97072        -0.001032      0.001685      0.000960
      4.51215     -3.52714     -1.95923         0.001219      0.000936      0.000625
      1.51235     -2.86354     -7.76629        -0.001219     -0.000936     -0.000625
      5.94265     -5.93598     -1.45589        -0.001254      0.002218      0.001478
      2.93994     -0.45285     -8.26750        -0.002516     -0.003873     -0.002508
      0.08184     -0.45470     -8.26963         0.001254     -0.002218     -0.001478
      3.08455     -5.93783     -1.45802         0.002516      0.003873      0.002508
      4.52039     -5.42671     -8.83017        -0.000071      0.001826     -0.000020
      1.50411     -0.96397     -0.89535         0.000071     -0.001826      0.000020
      5.95168     -4.77980     -3.96686        -0.000102      0.000475     -0.001276
      2.94406     -1.60817     -5.75481         0.001032     -0.001685     -0.000960
      0.07281     -1.61088     -5.75866         0.000102     -0.000475      0.001276
      1.51376     -5.25334     -8.94085        -0.000163      0.000515     -0.000593
      4.51074     -1.13733     -0.78467         0.000163     -0.000515      0.000593
      1.51179     -6.19417     -6.16670         0.000272     -0.001203     -0.001168
      3.01225     -3.19534     -4.86276         0.000000      0.000000      0.000000
      0.00556     -3.19657     -4.86408         0.000000     -0.000000     -0.000000
      4.51273     -1.91771     -2.86227        -0.000303     -0.000968     -0.000851
      1.51176     -4.47297     -6.86325         0.000303      0.000968      0.000851
      3.00668      0.00123      0.00131         0.000000     -0.000000     -0.000000
      0.00000      0.00000      0.00000         0.000000     -0.000000      0.000000
      1.51018     -0.95685     -7.06334        -0.001558     -0.000706      0.000335
      4.51431     -5.43383     -2.66218         0.001558      0.000706     -0.000335
      4.51918     -6.29848     -6.14384        -0.000678      0.001145     -0.000200
      1.50532     -0.09220     -3.58168         0.000678     -0.001145      0.000200
      1.50582     -3.67130     -1.16043         0.000715      0.004937      0.004798
      4.51867     -2.71938     -8.56510        -0.000715     -0.004937     -0.004798
 -----------------------------------------------------------------------------------
    total drift:                               -0.000000      0.000000     -0.000000
```

The levels, in eV, are:

```
on the mesh  k = 0.0000 0.0000 0.0000  highest filled 2.7775  lowest empty 4.4930
at an edge   k = 0.0000 0.0000 0.0000  highest filled 2.7775  lowest empty 4.4929
```

The gap is 4.4929 − 2.7775 = 1.7154 eV.

At a target of 5.00 GPa the points were:

```
point 1
DAV:  14    -0.290875396668E+03   -0.98873E-07   -0.16016E-06  2032   0.215E-02
   1 F= -.29087540E+03 E0= -.29087540E+03  d E =-.194110E-19
  in kB      40.51095    39.54182    40.65092    -3.00444    -0.41807     1.51754
  largest force 132.1 meV/Å
point 2
DAV:  13    -0.290860835309E+03    0.91360E-06   -0.79442E-06  3632   0.323E-02
   1 F= -.29086084E+03 E0= -.29086084E+03  d E =-.936436E-13
  in kB      45.57744    44.74744    44.34216    -2.88815     1.15890     0.61542
  largest force 90.0 meV/Å
point 3
DAV:  13    -0.290890722329E+03    0.16117E-06   -0.24474E-06  2328   0.333E-02
   1 F= -.29089072E+03 E0= -.29089072E+03  d E =-.153073E-20
  in kB      46.38407    44.00974    45.43222    -1.59638     1.55257     0.07756
  largest force 98.8 meV/Å
point 4
DAV:  14    -0.290921892177E+03    0.89966E-06   -0.11262E-06  2024   0.245E-02
   1 F= -.29092189E+03 E0= -.29092189E+03  d E =-.403321E-14
  in kB      46.31753    44.92645    46.19035    -0.42521     0.66101    -0.02820
  largest force 56.7 meV/Å
point 5
DAV:  13    -0.290946432713E+03   -0.53443E-06   -0.89494E-07  2048   0.271E-02
   1 F= -.29094643E+03 E0= -.29094643E+03  d E =-.978129E-15
  in kB      46.00422    45.11637    45.81816    -0.04554     0.26934    -0.11451
  largest force 33.4 meV/Å
point 6
DAV:  13    -0.290968263600E+03   -0.55334E-08   -0.17396E-06  2112   0.333E-02
   1 F= -.29096826E+03 E0= -.29096826E+03  d E =-.127910E-16
  in kB      46.20231    44.32260    45.66184    -0.44307     0.22078     0.08767
  largest force 38.7 meV/Å
point 7
DAV:  14    -0.290973571426E+03   -0.94046E-06   -0.11640E-06  1864   0.340E-02
   1 F= -.29097357E+03 E0= -.29097357E+03  d E =-.920900E-15
  in kB      45.64699    45.96956    45.89773    -0.11530     0.05883     0.13391
  largest force 18.0 meV/Å
point 8
DAV:  13    -0.290979077593E+03    0.96912E-06   -0.15743E-06  2088   0.318E-02
   1 F= -.29097908E+03 E0= -.29097908E+03  d E =-.323933E-16
  in kB      46.17339    43.85082    45.25334    -0.08340     1.04712     0.25347
  largest force 82.0 meV/Å
point 9
DAV:  11    -0.290978010657E+03    0.30478E-06   -0.23649E-06  2208   0.195E-02
   1 F= -.29097801E+03 E0= -.29097801E+03  d E =-.221125E-12
  in kB      45.62252    45.22733    45.43595     0.05563     0.22556     0.08152
  largest force 29.4 meV/Å
point 10
DAV:  12    -0.290976748083E+03    0.12243E-05   -0.61560E-07  1840   0.178E-02
   1 F= -.29097675E+03 E0= -.29097675E+03  d E =-.244376E-11
  in kB      45.72243    45.97515    45.85154     0.01977    -0.18567    -0.01946
  largest force 26.2 meV/Å
point 11
DAV:  11    -0.290976665346E+03   -0.13608E-05   -0.16010E-06  2048   0.217E-02
   1 F= -.29097667E+03 E0= -.29097667E+03  d E =-.614058E-13
  in kB      45.86698    45.59324    45.91195    -0.01122     0.10524     0.07330
  largest force 14.3 meV/Å
```

The last point's cell, positions and forces are:

```
  volume of cell :      410.03
      direct lattice vectors                 reciprocal lattice vectors
     5.926903405  0.008121919 -0.003472211     0.168721843  0.000265910  0.000065758
     0.011214696 -7.150570147  0.140534947     0.000184698 -0.140092862 -0.012423319
     0.002422786  0.859472593 -9.691897103    -0.000057768 -0.002031477 -0.103359139

 POSITION                                       TOTAL-FORCE (eV/Angst)
 -----------------------------------------------------------------------------------
      4.44658     -0.17122     -3.52544        -0.001726     -0.003660      0.000532
      3.00723     -4.72183     -3.87256         0.000469     -0.003226     -0.001686
      4.45147     -3.48979     -1.90045         0.002128      0.010607     -0.002611
      1.48907     -2.79319     -7.65438        -0.002128     -0.010607      0.002611
      5.86860     -5.88023     -1.37953        -0.001784     -0.000181     -0.002398
      2.89884     -0.39783     -8.17610         0.003680     -0.000851     -0.003066
      0.07194     -0.40275     -8.17530         0.001784      0.000181      0.002398
      3.04170     -5.88515     -1.37873        -0.003680      0.000851      0.003066
      4.45802     -5.33142     -8.63802         0.001790      0.009876      0.002717
      1.48252     -0.95155     -0.91681        -0.001790     -0.009876     -0.002717
      5.89928     -4.71698     -3.87202         0.001842      0.002130     -0.003413
      2.93331     -1.56114     -5.68228        -0.000469      0.003226      0.001686
      0.04127     -1.56600     -5.68281        -0.001842     -0.002130      0.003413
      1.49463     -5.15580     -8.75455         0.000848      0.006286      0.006398
      4.44591     -1.12717     -0.80029        -0.000848     -0.006286     -0.006398
      1.49396     -6.11175     -6.02940         0.001726      0.003660     -0.000532
      2.97027     -3.14149     -4.77742         0.000000      0.000000      0.000000
      0.00682     -3.14555     -4.77568         0.000000      0.000000      0.000000
      4.44950     -1.89916     -2.83939        -0.001443     -0.002176      0.006001
      1.49104     -4.38382     -6.71545         0.001443      0.002176     -0.006001
      2.96345      0.00406     -0.00174         0.000000      0.000000     -0.000000
      0.00000      0.00000      0.00000         0.000000      0.000000      0.000000
      1.48734     -0.89819     -6.95980        -0.012823      0.002700      0.005657
      4.45321     -5.38478     -2.59503         0.012823     -0.002700     -0.005657
      4.45850     -6.20960     -6.00925        -0.001565     -0.001751     -0.001928
      1.48204     -0.07337     -3.54558         0.001565      0.001751      0.001928
      1.48947     -3.62913     -1.10615        -0.005621      0.009020     -0.008331
      4.45107     -2.65384     -8.44868         0.005621     -0.009020      0.008331
 -----------------------------------------------------------------------------------
    total drift:                                0.000000      0.000000     -0.000000
```

The levels, in eV, are:

```
on the mesh  k = 0.0000 0.0000 0.0000  highest filled 3.0590  lowest empty 4.7311
at an edge   k = 0.0000 0.0000 0.0000  highest filled 3.0590  lowest empty 4.7311
```

The gap is 4.7311 − 3.0590 = 1.6721 eV.

At a target of 7.00 GPa the points were:

```
point 1
DAV:  14    -0.290472693360E+03    0.13312E-06   -0.11666E-06  2032   0.255E-02
   1 F= -.29047269E+03 E0= -.29047269E+03  d E =-.671494E-14
  in kB      58.90847    57.40687    59.50454    -3.33177    -0.33658     1.45557
  largest force 137.1 meV/Å
point 2
DAV:  14    -0.290416873852E+03   -0.10166E-05   -0.56221E-06  2976   0.272E-02
   1 F= -.29041687E+03 E0= -.29041687E+03  d E =-.175596E-11
  in kB      64.95301    64.26120    64.02628    -2.69454     1.74793     0.72855
  largest force 82.6 meV/Å
point 3
DAV:  13    -0.290436734220E+03   -0.12759E-05   -0.16280E-06  2032   0.242E-02
   1 F= -.29043673E+03 E0= -.29043673E+03  d E =-.199513E-30
  in kB      66.36231    65.21331    65.93655    -1.21671     1.03944     0.08148
  largest force 61.3 meV/Å
point 4
DAV:  13    -0.290477757952E+03    0.14357E-06   -0.26428E-06  2296   0.274E-02
   1 F= -.29047776E+03 E0= -.29047776E+03  d E =-.102552E-28
  in kB      65.69327    64.80296    65.61650    -0.15881     0.40755    -0.11919
  largest force 30.6 meV/Å
point 5
DAV:  14    -0.290482779799E+03   -0.27015E-06   -0.84003E-07  1840   0.201E-02
   1 F= -.29048278E+03 E0= -.29048278E+03  d E =-.117415E-25
  in kB      66.02191    66.02369    65.88758     0.12894    -0.12035    -0.07577
  largest force 17.5 meV/Å
point 6
DAV:  12    -0.290492400789E+03   -0.92077E-06   -0.12549E-06  1848   0.191E-02
   1 F= -.29049240E+03 E0= -.29049240E+03  d E =-.130066E-22
  in kB      65.52370    65.75065    65.57084    -0.04038    -0.12775     0.05432
  largest force 6.0 meV/Å
point 7
DAV:  13    -0.290498130695E+03   -0.13344E-05   -0.83876E-07  1840   0.221E-02
   1 F= -.29049813E+03 E0= -.29049813E+03  d E =-.450504E-21
  in kB      65.49337    65.33316    65.55759    -0.23126     0.08247     0.19975
  largest force 8.5 meV/Å
point 8
DAV:  13    -0.290494112765E+03    0.70136E-06   -0.56098E-07  1840   0.137E-02
   1 F= -.29049411E+03 E0= -.29049411E+03  d E =-.137499E-21
  in kB      65.56668    65.60534    65.66599    -0.00798     0.11972     0.13006
  largest force 7.9 meV/Å
point 9
DAV:  16    -0.290390500134E+03   -0.10712E-05   -0.16423E-06  1952   0.246E-02
   1 F= -.29039050E+03 E0= -.29039050E+03  d E =-.550789E-16
  in kB      65.72200    66.99776    66.18700     1.89729     0.74623    -1.13462
  largest force 93.0 meV/Å
point 10
DAV:  16    -0.290487926607E+03    0.49673E-07   -0.62849E-07  1896   0.161E-02
   1 F= -.29048793E+03 E0= -.29048793E+03  d E =-.258364E-23
  in kB      65.70777    65.97307    65.79245     0.24562     0.01762     0.01248
  largest force 8.8 meV/Å
```

The last point's cell, positions and forces are:

```
  volume of cell :      396.94
      direct lattice vectors                 reciprocal lattice vectors
     5.874856458  0.300239366  0.074218351     0.170659735 -0.008108638 -0.002248973
    -0.333624371 -7.072782085  0.184253946     0.007433726 -0.142092368 -0.013613182
    -0.083030601  0.915540011 -9.601610902     0.001461815 -0.002789416 -0.104427810

 POSITION                                       TOTAL-FORCE (eV/Angst)
 -----------------------------------------------------------------------------------
      4.39469      0.06674     -3.43937         0.000577      0.004745     -0.000053
      2.53267     -4.47661     -3.73048         0.000870     -0.002320     -0.000114
      3.92110     -3.19774     -1.77636         0.002846      0.000564      0.002162
      1.53710     -2.65926     -7.56678        -0.002846     -0.000564     -0.002162
      5.42171     -5.47385     -1.21643        -0.001460      0.003276     -0.000473
      2.84663     -0.16545     -8.04467        -0.004488     -0.001973      0.000453
      0.03650     -0.38315     -8.12671         0.001460     -0.003276      0.000473
      2.61157     -5.69155     -1.29847         0.004488      0.001973     -0.000453
      3.89113     -4.98354     -8.44258         0.002846     -0.008174      0.001427
      1.56707     -0.87346     -0.90056        -0.002846      0.008174     -0.001427
      5.42811     -4.35012     -3.74124         0.002852     -0.006626      0.002214
      2.92553     -1.38040     -5.61266        -0.000870      0.002320      0.000114
      0.03009     -1.50688     -5.60190        -0.002852      0.006626     -0.002214
      0.93248     -4.94606     -8.59694         0.000279     -0.002132      0.000240
      4.52572     -0.91095     -0.74620        -0.000279      0.002132     -0.000240
      1.06351     -5.92375     -5.90377        -0.000577     -0.004745      0.000053
      2.72910     -2.92850     -4.67157         0.000000     -0.000000      0.000000
     -0.20833     -3.07862     -4.70868         0.000000     -0.000000      0.000000
      4.19677     -1.64638     -2.74180         0.000787      0.004273     -0.001125
      1.26143     -4.21062     -6.60133        -0.000787     -0.004273      0.001125
      2.93743      0.15012      0.03711         0.000000     -0.000000      0.000000
      0.00000      0.00000      0.00000         0.000000     -0.000000      0.000000
      1.44640     -0.77774     -6.87552        -0.002052      0.004403     -0.000303
      4.01180     -5.07926     -2.46762         0.002052     -0.004403      0.000303
      4.03120     -5.87752     -5.84687        -0.002052     -0.002179      0.000632
      1.42700      0.02052     -3.49627         0.002052      0.002179     -0.000632
      1.07199     -3.46469     -1.14432         0.002764     -0.004914     -0.000304
      4.38621     -2.39232     -8.19882        -0.002764      0.004914      0.000304
 -----------------------------------------------------------------------------------
    total drift:                                0.000000     -0.000000     -0.000000
```

The levels, in eV, are:

```
on the mesh  k = 0.0000 0.0000 0.0000  highest filled 3.3393  lowest empty 5.0073
at an edge   k = 0.0000 0.0000 0.0000  highest filled 3.3395  lowest empty 5.0076
```

The gap is 5.0073 − 3.3395 = 1.6678 eV.

Together, the points are:

| pressure (GPa) | volume (Å³/atom) | energy (meV/atom) | a, b, c (Å) | space group | gap (eV) | Cs–F (Å) | Cu–F (Å) | Zn–F (Å) |
| --- | --- | --- | --- | --- | --- | --- | --- | --- |
| -0.982 | 16.513 | 1.32 | 6.2572, 7.2716, 10.1769 | P-1 | 1.803 | 3.0572 | 1.8355 | 2.0412 |
| 0.000 | 16.091 | 0.00 | 6.1867, 7.2447, 10.0747 | P-1 | 1.775 | 3.0284 | 1.8359 | 2.0331 |
| 1.006 | 15.718 | 1.14 | 6.1202, 7.2210, 9.9884 | P-1 | 1.751 | 3.0032 | 1.8363 | 2.0255 |
| 3.026 | 15.121 | 8.50 | 6.0134, 7.1799, 9.8482 | P21/m | 1.715 | 2.9622 | 1.8365 | 2.0131 |
| 5.001 | 14.644 | 20.31 | 5.9269, 7.1520, 9.7299 | P-1 | 1.672 | 2.9301 | 1.8374 | 2.0025 |
| 7.018 | 14.176 | 37.77 | 5.8830, 7.0830, 9.6455 | P-1 | 1.668 | 2.9160 | 1.8385 | 1.9960 |

By 7.02 GPa the crystal's lengths have changed by -4.13% on average, and its mean bond lengths by -3.71% for Cs–F, +0.14% for Cu–F and -1.83% for Zn–F. The columns of bonds follow the same pairs of atoms at every pressure, those that at rest are within 1.2 times an atom's nearest distance and under 1 Å longer than the sum of the covalent radii, or else under 1.1 times that sum, counting only a cation's distances to anions.

The Birch–Murnaghan equation of third order is P = (3K/2)(x⁷ − x⁵)[1 + (3/4)(K′ − 4)(x² − 1)], with x = (V₀/V)^(1/3). With V₀ held at 16.091 Å³/atom, a fit to 6 points gives K = 42.7 ± 1.4 GPa and K′ = 4.20 ± 0.56, where the error bars are the standard errors of the fit. It returns the pressures -1.048 0.000 1.051 3.026 4.907 7.067 GPa, and misses none by more than 0.094. The same equation fitted to the energies, with V₀ free, gives V₀ = 16.091 Å³/atom, K = 41.8 GPa and K′ = 4.72. A single crystal under pressure has the same stress everywhere, so K should equal Reuss's bound from the elastic tensor, which is 40.8 GPa.

The parabola through the three points nearest to zero pressure gives the gap a slope of -26.2 ± 2.7 meV/GPa. Against the logarithm of the volume the slope, which is the gap's deformation potential, is +1.05 ± 0.11 eV. The error bar is the largest change as further points join the fit.

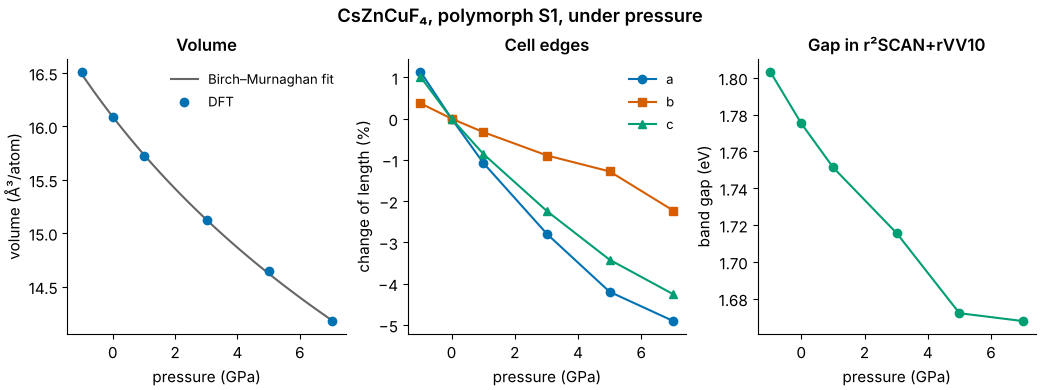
The volume of polymorph S1 against pressure (left), and the change in its cell's edges (middle) and its gap in DFT (right). That is the conventional P-1 cell of these runs, whose a, b and c at rest are 6.19, 7.24 and 10.07 Å. At 7.02 GPa the volume is 11.9% smaller than at rest.

### As a strained film

The (0 0 1) planes are the lattice's most widely spaced, with the normal (0.00, 0.00, 1.00), and are the one orientation tried for a film. That plane is stretched or squeezed equally in all directions, as a substrate would hold it, with a positive misfit for a stretch, while the atoms, the thickness and the tilt of the cell's third axis relax. The cell is bulk crystal, with no surface or interface.

At a misfit of -3.0% the points were:

```
point 1
DAV:  12    -0.291298419872E+03   -0.20456E-06   -0.90540E-06  3600   0.386E-02
   1 F= -.29129842E+03 E0= -.29129842E+03  d E =-.149034E-13
  in kB      16.25076    16.86716    -6.20506     0.03675     0.09614     0.08576
  largest force 67.5 meV/Å
point 2
DAV:  15    -0.291319968581E+03    0.76118E-06   -0.24092E-06  2336   0.223E-02
   1 F= -.29131997E+03 E0= -.29131997E+03  d E =-.361790E-23
  in kB      18.91265    23.48602    -5.66702    -0.07592    -0.93762     0.11933
  largest force 72.2 meV/Å
point 3
DAV:  13    -0.291324570183E+03    0.11141E-05   -0.83760E-07  1840   0.155E-02
   1 F= -.29132457E+03 E0= -.29132457E+03  d E =-.311830E-18
  in kB      19.79066    24.53873    -4.34869    -0.08606    -0.26593     0.12930
  largest force 37.8 meV/Å
point 4
DAV:  13    -0.291325962676E+03    0.50735E-06   -0.58861E-07  1840   0.109E-02
   1 F= -.29132596E+03 E0= -.29132596E+03  d E =-.826267E-16
  in kB      20.05471    25.06629    -3.76722    -0.06650    -0.01718     0.11858
  largest force 14.5 meV/Å
point 5
DAV:  14    -0.291325612221E+03    0.62758E-06   -0.54344E-07  1840   0.128E-02
   1 F= -.29132561E+03 E0= -.29132561E+03  d E =-.199352E-13
  in kB      20.32833    25.95491    -3.60016    -0.03307    -0.00114     0.09949
  largest force 6.2 meV/Å
```

The last point's cell, positions and forces are:

```
  volume of cell :      436.22
      direct lattice vectors                 reciprocal lattice vectors
     6.001113799 -0.001195585  0.000044100     0.166635769  0.000185089  0.000193749
     0.007811640 -7.026765431 -0.005787284    -0.000028286 -0.142305738 -0.008843670
     0.011313352  0.642848799-10.344279737     0.000000726  0.000079616 -0.096666838

 POSITION                                       TOTAL-FORCE (eV/Angst)
 -----------------------------------------------------------------------------------
      4.50395     -0.24141     -3.79373        -0.000155      0.001278      0.001858
      3.09210     -4.74544     -4.23372         0.000619     -0.001673      0.000255
      4.50903     -3.50703     -2.12194         0.000549     -0.001872      0.000240
      1.51121     -2.87808     -8.22809        -0.000549      0.001872     -0.000240
      5.93226     -5.93230     -1.68475         0.001005      0.004209      0.001764
      2.93295     -0.45436     -8.66534         0.000971     -0.003637     -0.001787
      0.08798     -0.45282     -8.66527        -0.001005     -0.004209     -0.001764
      3.08729     -5.93075     -1.68468        -0.000971      0.003637      0.001787
      4.52055     -5.39783     -9.48448        -0.000618      0.003563     -0.005031
      1.49968     -0.98728     -0.86555         0.000618     -0.003563      0.005031
      5.93371     -4.74335     -4.22918        -0.001133     -0.001871     -0.000869
      2.92813     -1.63967     -6.11630        -0.000619      0.001673     -0.000255
      0.08653     -1.64176     -6.12085         0.001133      0.001871      0.000869
      1.52039     -5.20646     -9.58640        -0.000065     -0.002071     -0.005361
      4.49985     -1.17865     -0.76362         0.000065      0.002071      0.005361
      1.51629     -6.14370     -6.55629         0.000155     -0.001278     -0.001858
      3.01012     -3.19256     -5.17501         0.000000     -0.000000     -0.000000
      0.00956     -3.19196     -5.17503         0.000000      0.000000     -0.000000
      4.50589     -1.90215     -3.00018        -0.000059     -0.000573     -0.000859
      1.51435     -4.48297     -7.34984         0.000059      0.000573      0.000859
      3.00056     -0.00060      0.00002         0.000000     -0.000000      0.000000
      0.00000      0.00000      0.00000         0.000000     -0.000000     -0.000000
      1.50995     -1.00240     -7.46243        -0.000760     -0.001039      0.004106
      4.51029     -5.38271     -2.88760         0.000760      0.001039     -0.004106
      4.51681     -6.18983     -6.59108         0.000115     -0.000362      0.004432
      1.50343     -0.19529     -3.75894        -0.000115      0.000362     -0.004432
      1.50834     -3.66520     -1.29366        -0.001133     -0.000899     -0.005424
      4.51190     -2.71991     -9.05636         0.001133      0.000899      0.005424
 -----------------------------------------------------------------------------------
    total drift:                               -0.000000     -0.000000     -0.000000
```

The levels, in eV, are:

```
on the mesh  k = 0.0000 0.0000 0.0000  highest filled 2.3615  lowest empty 4.3119
at an edge   k = 0.0000 0.0000 0.0000  highest filled 2.3616  lowest empty 4.3119
```

The gap is 4.3119 − 2.3616 = 1.9503 eV.

At a misfit of -1.5% the points were:

```
point 1
DAV:  13    -0.291490138568E+03   -0.37686E-07   -0.24150E-06  2216   0.218E-02
   1 F= -.29149014E+03 E0= -.29149014E+03  d E =-.145671E-26
  in kB       6.05299     8.53278    -5.46590     0.02139     0.15024     0.09286
  largest force 24.3 meV/Å
point 2
DAV:  15    -0.291492417151E+03   -0.14423E-06   -0.49780E-07  1840   0.128E-02
   1 F= -.29149242E+03 E0= -.29149242E+03  d E =-.273391E-19
  in kB       7.44885    11.27102    -4.21320     0.00652    -0.17726     0.09577
  largest force 18.2 meV/Å
point 3
DAV:  14    -0.291493383345E+03   -0.49501E-06   -0.73948E-07  1840   0.141E-02
   1 F= -.29149338E+03 E0= -.29149338E+03  d E =-.119389E-16
  in kB       7.54952    11.05618    -3.67183     0.02342     0.02686     0.06629
  largest force 6.1 meV/Å
point 4
DAV:  14    -0.291491782157E+03   -0.10336E-05   -0.60924E-07  1840   0.107E-02
   1 F= -.29149178E+03 E0= -.29149178E+03  d E =-.490498E-14
  in kB       6.81234     9.52120    -4.02583     0.04070     0.21132     0.06783
  largest force 17.2 meV/Å
point 5
DAV:  11    -0.291493254752E+03    0.61900E-07   -0.71092E-06  3064   0.277E-02
   1 F= -.29149325E+03 E0= -.29149325E+03  d E =-.505436E-13
  in kB       7.46787    10.74545    -3.70533     0.02373     0.05949     0.07131
  largest force 5.0 meV/Å
```

The last point's cell, positions and forces are:

```
  volume of cell :      443.44
      direct lattice vectors                 reciprocal lattice vectors
     6.093914662 -0.001211721  0.000995936     0.164098138  0.000182284  0.000171180
     0.007929806 -7.136027176 -0.002809805    -0.000026392 -0.140130480 -0.009003056
     0.009909172  0.655122941-10.196866345     0.000016035  0.000038632 -0.098066847

 POSITION                                       TOTAL-FORCE (eV/Angst)
 -----------------------------------------------------------------------------------
      4.57307     -0.22801     -3.70117        -0.000194      0.000340      0.000581
      3.16340     -4.81395     -4.18958        -0.000064     -0.000357      0.000294
      4.57879     -3.54271     -2.09950         0.000217     -0.000312      0.000748
      1.53296     -2.93940     -8.09918        -0.000217      0.000312     -0.000748
      6.01770     -5.97427     -1.63391        -0.000110      0.004179      0.001566
      2.97093     -0.50942     -8.56444        -0.000137     -0.004162     -0.001723
      0.09405     -0.50784     -8.56477         0.000110     -0.004179     -0.001566
      3.14082     -5.97270     -1.63424         0.000137      0.004162      0.001723
      4.58860     -5.50489     -9.32670         0.000034     -0.001590      0.004724
      1.52315     -0.97723     -0.87198        -0.000034      0.001590     -0.004724
      6.00059     -4.81278     -4.18579        -0.000293     -0.000413     -0.000036
      2.94835     -1.66817     -6.00910         0.000064      0.000357     -0.000294
      0.11116     -1.66934     -6.01289         0.000293      0.000413      0.000036
      1.54205     -5.32371     -9.43469         0.000018     -0.000782      0.002109
      4.56971     -1.15840     -0.76399        -0.000018      0.000782     -0.002109
      1.53868     -6.25411     -6.49751         0.000194     -0.000340     -0.000581
      3.05588     -3.24106     -5.09934         0.000000     -0.000000     -0.000000
      0.00892     -3.24045     -5.09984         0.000000     -0.000000     -0.000000
      4.57524     -1.91747     -2.95568        -0.000061      0.000035      0.000050
      1.53652     -4.56465     -7.24300         0.000061     -0.000035     -0.000050
      3.04696     -0.00061      0.00050         0.000000     -0.000000     -0.000000
      0.00000      0.00000      0.00000         0.000000     -0.000000     -0.000000
      1.53191     -1.03677     -7.36608        -0.000010      0.001547      0.000281
      4.57985     -5.44535     -2.83260         0.000010     -0.001547     -0.000281
      4.58543     -6.33779     -6.49011        -0.000149      0.000513     -0.001051
      1.52632     -0.14433     -3.70857         0.000149     -0.000513      0.001051
      1.53083     -3.70197     -1.26029        -0.000165     -0.001587     -0.000293
      4.58092     -2.78014     -8.93839         0.000165      0.001587      0.000293
 -----------------------------------------------------------------------------------
    total drift:                               -0.000000     -0.000000      0.000000
```

The levels, in eV, are:

```
on the mesh  k = 0.0000 0.0000 0.0000  highest filled 2.3134  lowest empty 4.1750
at an edge   k = 0.0000 0.0000 0.0000  highest filled 2.3132  lowest empty 4.1748
```

The gap is 4.1748 − 2.3134 = 1.8614 eV.

At a misfit of +1.5% the points were:

```
point 1
DAV:  15    -0.291488681064E+03    0.15596E-06   -0.58717E-07  1992   0.120E-02
   1 F= -.29148868E+03 E0= -.29148868E+03  d E =-.179700E-18
  in kB     -13.13218   -16.15549    -1.73976     0.10338    -0.43138     0.04215
  largest force 50.8 meV/Å
point 2
DAV:  13    -0.291492069609E+03   -0.12756E-05   -0.13451E-06  2056   0.271E-02
   1 F= -.29149207E+03 E0= -.29149207E+03  d E =-.664656E-12
  in kB     -14.17765   -18.19956    -3.63759     0.07951    -0.04277     0.05563
  largest force 14.6 meV/Å
point 3
DAV:  13    -0.291492656153E+03   -0.79909E-06   -0.13499E-06  1840   0.261E-02
   1 F= -.29149266E+03 E0= -.29149266E+03  d E =-.107627E-10
  in kB     -14.32705   -18.24230    -4.29754     0.04909    -0.16251     0.07563
  largest force 12.3 meV/Å
point 4
DAV:  15    -0.291488574650E+03    0.49663E-06   -0.78922E-07  1840   0.120E-02
   1 F= -.29148857E+03 E0= -.29148857E+03  d E =-.352621E-28
  in kB     -13.53155   -16.80875    -4.49253    -0.06215    -0.43063     0.12507
  largest force 44.2 meV/Å
point 5
DAV:  14    -0.291492984144E+03   -0.13939E-06   -0.83259E-07  1840   0.195E-02
   1 F= -.29149298E+03 E0= -.29149298E+03  d E =-.629936E-28
  in kB     -13.78569   -17.33682    -3.96261     0.04620    -0.21440     0.06589
  largest force 12.9 meV/Å
point 6
DAV:  11    -0.291493174926E+03    0.13277E-05   -0.17448E-06  1952   0.158E-02
   1 F= -.29149317E+03 E0= -.29149317E+03  d E =-.191771E-27
  in kB     -13.83174   -17.43876    -3.92634     0.07255    -0.08507     0.06419
  largest force 9.9 meV/Å
point 7
DAV:  11    -0.291493156032E+03    0.77277E-06   -0.10877E-06  1840   0.124E-02
   1 F= -.29149316E+03 E0= -.29149316E+03  d E =-.700921E-27
  in kB     -14.15933   -17.95669    -4.05676     0.03284     0.15867     0.08829
  largest force 8.0 meV/Å
```

The last point's cell, positions and forces are:

```
  volume of cell :      458.42
      direct lattice vectors                 reciprocal lattice vectors
     6.279515915 -0.001250711 -0.000382464     0.159247992  0.000176895  0.000213296
     0.008178056 -7.353338057 -0.007355428    -0.000027642 -0.135983523 -0.009164755
     0.012553159  0.669047930 -9.927144326    -0.000006115  0.000100749 -0.100727121

 POSITION                                       TOTAL-FORCE (eV/Angst)
 -----------------------------------------------------------------------------------
      4.71308     -0.20242     -3.53342        -0.001227      0.001581      0.001269
      3.31258     -4.95088     -4.12012         0.000424     -0.000351     -0.000189
      4.71535     -3.60887     -2.06566         0.003660      0.002649     -0.004297
      1.58489     -3.07667     -7.86923        -0.003660     -0.002649      0.004297
      6.18207     -6.06761     -1.55028        -0.001050      0.004375      0.002737
      3.04545     -0.61940     -8.38420        -0.000990     -0.003711     -0.002418
      0.11818     -0.61793     -8.38460         0.001050     -0.004375     -0.002737
      3.25479     -6.06614     -1.55069         0.000990      0.003711      0.002418
      4.73071     -5.72741     -9.05086         0.000027     -0.002247      0.002440
      1.56954     -0.95813     -0.88402        -0.000027      0.002247     -0.002440
      6.13500     -4.94720     -4.11142        -0.004132     -0.000574     -0.006861
      2.98766     -1.73466     -5.81476        -0.000424      0.000351      0.000189
      0.16524     -1.73834     -5.82347         0.004132      0.000574      0.006861
      1.59155     -5.56364     -9.18079        -0.000106     -0.002013      0.002532
      4.70870     -1.12190     -0.75409         0.000106      0.002013     -0.002532
      1.58716     -6.48312     -6.40146         0.001227     -0.001581     -0.001269
      3.15012     -3.34277     -4.96744        -0.000000     -0.000000     -0.000000
      0.01037     -3.34215     -4.96725        -0.000000      0.000000     -0.000000
      4.71399     -1.94201     -2.87402         0.000445     -0.000337      0.000836
      1.58625     -4.74353     -7.06086        -0.000445      0.000337     -0.000836
      3.13976     -0.00063     -0.00019        -0.000000      0.000000     -0.000000
      0.00000      0.00000     -0.00000        -0.000000     -0.000000     -0.000000
      1.58118     -1.12031     -7.19509        -0.000980      0.001504     -0.000168
      4.71907     -5.56523     -2.73979         0.000980     -0.001504      0.000168
      4.72814     -6.64821     -6.31540        -0.002067     -0.002526     -0.000378
      1.57210     -0.03733     -3.61948         0.002067      0.002526      0.000378
      1.57693     -3.78048     -1.20100        -0.001109     -0.001004     -0.002674
      4.72332     -2.90506     -8.73388         0.001109      0.001004      0.002674
 -----------------------------------------------------------------------------------
    total drift:                               -0.000000     -0.000000     -0.000000
```

The levels, in eV, are:

```
on the mesh  k = 0.0000 0.0000 0.0000  highest filled 2.1940  lowest empty 3.9085
at an edge   k = 0.0000 0.0000 0.0000  highest filled 2.1939  lowest empty 3.9086
```

The gap is 3.9085 − 2.1940 = 1.7145 eV.

At a misfit of +3.0% the points were:

```
point 1
DAV:  14    -0.291336289042E+03   -0.10394E-06   -0.10122E-06  2048   0.231E-02
   1 F= -.29133629E+03 E0= -.29133629E+03  d E =-.931181E-21
  in kB     -21.38049   -27.70740    -0.26891     0.05003    -0.61614     0.06589
  largest force 36.7 meV/Å
point 2
DAV:  14    -0.291342727923E+03   -0.86584E-06   -0.84416E-07  2008   0.208E-02
   1 F= -.29134273E+03 E0= -.29134273E+03  d E =-.123830E-16
  in kB     -23.66246   -31.21083    -3.71674     0.06151     0.42364     0.06799
  largest force 21.0 meV/Å
point 3
DAV:  14    -0.291343250460E+03    0.12006E-06   -0.69128E-07  1840   0.921E-03
   1 F= -.29134325E+03 E0= -.29134325E+03  d E =-.510361E-14
  in kB     -23.14589   -30.38819    -3.59053     0.08107     0.07066     0.07267
  largest force 6.2 meV/Å
point 4
DAV:  13    -0.291343529964E+03   -0.10128E-05   -0.62525E-07  1840   0.936E-03
   1 F= -.29134353E+03 E0= -.29134353E+03  d E =-.793900E-15
  in kB     -23.22739   -30.41963    -3.72924     0.05531     0.01589     0.07079
  largest force 4.1 meV/Å
```

The last point's cell, positions and forces are:

```
  volume of cell :      466.29
      direct lattice vectors                 reciprocal lattice vectors
     6.372316673 -0.001266690  0.000663499     0.156928813  0.000173648  0.000190200
     0.008287601 -7.462043115 -0.025203992    -0.000025700 -0.133981322 -0.008959342
     0.011157037  0.655586362 -9.803913815     0.000010687  0.000344452 -0.101977035

 POSITION                                       TOTAL-FORCE (eV/Angst)
 -----------------------------------------------------------------------------------
      4.78083     -0.20232     -3.45739        -0.000683      0.001390     -0.001370
      3.38670     -5.02909     -4.10242        -0.001041     -0.001278      0.002818
      4.78891     -3.65287     -2.06232         0.001291     -0.001353     -0.000084
      1.60285     -3.15485     -7.76613        -0.001291      0.001353      0.000084
      6.26482     -6.13101     -1.53266         0.000896     -0.001035     -0.001121
      3.07973     -0.67908     -8.29608         0.000495      0.001192      0.001103
      0.12694     -0.67671     -8.29580        -0.000896      0.001035      0.001121
      3.31203     -6.12864     -1.53237        -0.000495     -0.001192     -0.001103
      4.79892     -5.85012     -8.94734         0.000034     -0.001293     -0.000207
      1.59284     -0.95760     -0.88112        -0.000034      0.001293      0.000207
      6.19538     -5.02857     -4.09938        -0.000105     -0.001902      0.001129
      3.00506     -1.77863     -5.72603         0.001041      0.001278     -0.002818
      0.19638     -1.77916     -5.72908         0.000105      0.001902     -0.001129
      1.61329     -5.69590     -9.08983        -0.000134     -0.000196     -0.000848
      4.77847     -1.11183     -0.73862         0.000134      0.000196      0.000848
      1.61093     -6.60540     -6.37106         0.000683     -0.001390      0.001370
      3.19588     -3.40386     -4.91423         0.000000     -0.000000      0.000000
      0.00972     -3.40323     -4.91456         0.000000     -0.000000      0.000000
      4.78399     -1.96174     -2.83475         0.000158      0.000495     -0.001998
      1.60777     -4.84599     -6.99371        -0.000158     -0.000495      0.001998
      3.18616     -0.00063      0.00033         0.000000     -0.000000      0.000000
      0.00000      0.00000      0.00000         0.000000     -0.000000      0.000000
      1.60287     -1.16882     -7.11552         0.000723     -0.001087      0.001117
      4.78890     -5.63890     -2.71294        -0.000723      0.001087     -0.001117
      4.79580     -6.81553     -6.25032        -0.000400      0.003647      0.001847
      1.59596      0.00781     -3.57813         0.000400     -0.003647     -0.001847
      1.59984     -3.83196     -1.19090        -0.000117     -0.000524     -0.000641
      4.79192     -2.97576     -8.63755         0.000117      0.000524      0.000641
 -----------------------------------------------------------------------------------
    total drift:                               -0.000000      0.000000     -0.000000
```

The levels, in eV, are:

```
on the mesh  k = 0.0000 0.0000 0.0000  highest filled 2.1202  lowest empty 3.7847
at an edge   k = 0.0000 0.0000 0.0000  highest filled 2.1204  lowest empty 3.7849
```

The gap is 3.7847 − 2.1204 = 1.6643 eV.

The stress that the unstrained cell keeps does work on any strain, which would favour one sign. So the strain energy is the energy less V₀ σ₀:ε, where ε is the whole strain of the relaxed cell. Together, the points are:

| misfit (%) | energy (meV/atom) | strain energy (meV/atom) | from the elastic tensor (meV/atom) | mean tension in the plane (GPa) | strain along the normal (%) | space group | gap (eV) |
| --- | --- | --- | --- | --- | --- | --- | --- |
| -3.0 | 7.85 | 7.90 | 7.44 | -2.713 | 2.90 | P-1 | 1.950 |
| -1.5 | 1.86 | 1.89 | 1.86 | -1.303 | 1.44 | P-1 | 1.861 |
| 0.0 | 0.00 | 0.00 | 0.00 | 0.000 | 0.00 | P-1 | 1.775 |
| 1.5 | 1.87 | 1.84 | 1.86 | 1.226 | -1.24 | P-1 | 1.714 |
| 3.0 | 7.21 | 7.16 | 7.44 | 2.309 | -2.45 | P-1 | 1.664 |

The elastic tensor gives this plane a biaxial modulus M of 82.3 GPa, an energy of M e² per volume, and a strain along the normal of -0.90 e. The strain energies depart from that as the response stops being linear.

A strain can split a band edge or change which band it is, so the gap's slope is given for each side, from the unstrained point and the nearest other. For each 1% by which the misfit rises it is -57 ± 1 meV when squeezed and -40 ± 3 meV when stretched. The error bar is the change when the further point is used instead.

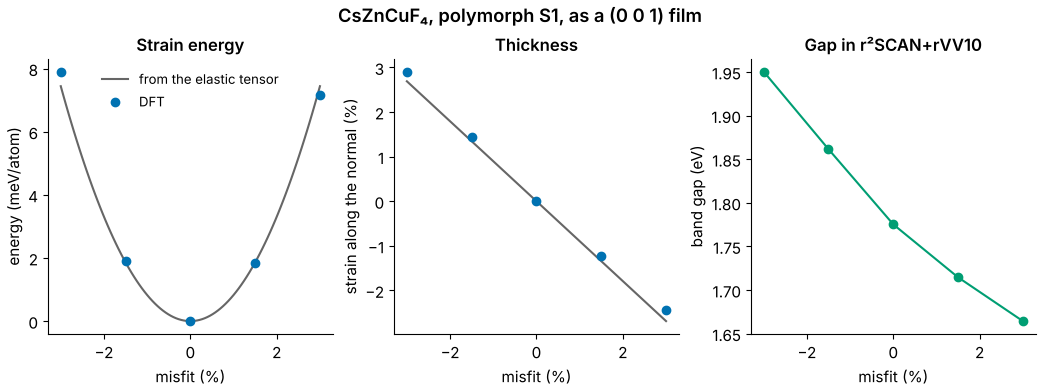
The strain energy of polymorph S1 when its (0 0 1) plane is stretched or squeezed equally in all directions (left), and its strain along the normal (middle) and its gap in DFT (right). The grey lines are what the elastic tensor predicts.

### How far to trust it

The error bars are those of the fits, and leave out the functional's error and the effect of temperature. These runs follow this polymorph alone, in its own cell and symmetry, so they would miss most transitions. These gaps are those of r²SCAN+rVV10, which are usually too small, so their changes mean more than their sizes.

## Ideal strength of CsZnCuF4, polymorph S1

The ideal strength is the highest stress that a perfect crystal bears before it gives way. A real one fails at its flaws far sooner, but the ideal strength sets the limit, and shows which bonds go first and whether shear or tension is the easier way to fail.

The settings and the unstrained structure are those of the elastic constants: VASP with plane waves up to 600 eV and r²SCAN+rVV10, in a cell of 28 atoms with a 3×3×2 k-mesh. There is no spin polarisation or spin–orbit coupling. A load is applied in steps, each to the last one's relaxed cell. One strain is imposed, and the other five and the atoms relax until those stresses match the unstrained cell's, to forces under 10 meV/Å, or 20 after eight points. A relaxation starts from a guess in the open learned potential PET-OMat, where that stays near the start. That guess could break a bond too soon, so where the stress falls by over 3% straight after its highest, the step is done again without it. A load ends once its stress has fallen by about 2% from its highest, or after twelve steps, or at a step that doesn't settle. So only the first peak is found, which may be a slip or a change of structure rather than a fracture. The first pull is across the most widely spaced planes. The shear slides the most widely spaced planes along their shortest repeat, in one sense only. The cell keeps whatever symmetry the load leaves it, so a weaker way of failing that breaks that symmetry, or needs a larger cell, would be missed. The numbers of k-points and of points in the Fourier grids stay as they were, so along a stretch the k-mesh gets finer and the grids coarser.

For each point the listings have VASP's last cycle, its energy in eV and its stress, and then the largest force. The stress is in kbar, in the order xx, yy, zz, xy, yz, zx, and is positive in compression. In the tables it is multiplied by −0.1 and resolved on the load. It is the true stress, and the strain is the engineering one. Normal stresses first have the finite basis's offset taken off, which is 0.374 GPa, with tension positive, times the unstrained volume over the cell's own. The unstrained cell keeps a stress of 0.015 0.010 0.009 -0.006 -0.007 -0.004 GPa, with tension positive and in the order xx, yy, zz, yz, xz, xy. Indices are the conventional cell's, and Cartesian directions refer to the frame that has x along a and y along b. The unstrained cell's last point was:

```
DAV:  14    -0.291545443630E+03    0.14483E-07   -0.31770E-09  1600   0.660E-04
   1 F= -.29154544E+03 E0= -.29154544E+03  d E =-.684610E-18
  in kB      -3.89028    -3.83836    -3.82828     0.03619     0.05973     0.07132
```

Gaps are followed on the k-mesh alone, whose points are in the calculated cell's reciprocal vectors, so the true one may be smaller.

The levels, in eV, are:

```
on the mesh  k = 0.0000 0.0000 0.0000  highest filled 2.2691  lowest empty 4.0444
```

The gap is 4.0444 − 2.2691 = 1.7753 eV.

### The pull across (0 0 1)

In Cartesian axes the pull is along (0.00, 0.00, 1.00). Each step adds a strain of 3% to the last cell. Step 8, where the stress falls, started without a guess.

Step 1:

```
point 1
DAV:  14    -0.291484282732E+03   -0.18412E-06   -0.11259E-06  2104   0.182E-02
   1 F= -.29148428E+03 E0= -.29148428E+03  d E =-.880765E-24
  in kB      -2.96231    -2.29866   -15.14455     0.19152     0.01598     0.07168
  largest force 35.5 meV/Å
point 2
DAV:  15    -0.291487348830E+03   -0.77559E-06   -0.62452E-07  1840   0.136E-02
   1 F= -.29148735E+03 E0= -.29148735E+03  d E =-.871450E-25
  in kB      -3.73121    -3.95614   -17.84706     0.25963    -0.02058     0.10135
  largest force 29.9 meV/Å
point 3
DAV:  14    -0.291489375542E+03   -0.12388E-05   -0.56530E-07  1840   0.110E-02
   1 F= -.29148938E+03 E0= -.29148938E+03  d E =-.135222E-21
  in kB      -3.84193    -3.81673   -16.95478     0.13938     0.08382     0.11076
  largest force 7.8 meV/Å
point 4
DAV:  13    -0.291489211550E+03    0.75538E-06   -0.66635E-07  1840   0.164E-02
   1 F= -.29148921E+03 E0= -.29148921E+03  d E =-.498948E-23
  in kB      -3.90153    -3.85401   -16.73438     0.07599     0.05926     0.07592
  largest force 6.2 meV/Å
```

The last point's cell, positions and forces are:

```
  volume of cell :      457.18
      direct lattice vectors                 reciprocal lattice vectors
     6.147358508 -0.010934205 -0.000453046     0.162672286  0.000436254  0.000195877
     0.019337342 -7.183745745 -0.059781642    -0.000248057 -0.139139186 -0.007765935
     0.010911178  0.577535786-10.347829062    -0.000005689  0.000803818 -0.096593771

 POSITION                                       TOTAL-FORCE (eV/Angst)
 -----------------------------------------------------------------------------------
      4.61325     -0.24768     -3.73139        -0.000105     -0.001320     -0.000772
      3.23029     -4.88044     -4.29612        -0.000624     -0.000468      0.000679
      4.63530     -3.58431     -2.17798         0.000116     -0.000804      0.000040
      1.54231     -3.03284     -8.23008        -0.000116      0.000804     -0.000040
      6.08070     -6.04124     -1.71674         0.000661      0.000917     -0.000617
      2.99221     -0.58414     -8.69172         0.000363     -0.001032     -0.000172
      0.09691     -0.57590     -8.69133        -0.000661     -0.000917      0.000617
      3.18540     -6.03300     -1.71635        -0.000363      0.001032      0.000172
      4.64374     -5.62730     -9.54766        -0.001073      0.000232      0.002004
      1.53387     -0.98984     -0.86041         0.001073     -0.000232     -0.002004
      6.04407     -4.88407     -4.29069         0.000318     -0.000721     -0.000794
      2.94731     -1.73671     -6.11194         0.000624      0.000468     -0.000679
      0.13353     -1.73308     -6.11738        -0.000318      0.000721      0.000794
      1.57168     -5.44777     -9.65559        -0.002407      0.001624     -0.000316
      4.60592     -1.16937     -0.75247         0.002407     -0.001624      0.000316
      1.56436     -6.36947     -6.67667         0.000105      0.001320      0.000772
      3.08880     -3.30857     -5.20403         0.000000      0.000000     -0.000000
      0.01512     -3.30310     -5.20381         0.000000      0.000000     -0.000000
      4.62187     -1.93810     -2.99148         0.000308     -0.000458     -0.000952
      1.55573     -4.67905     -7.41658        -0.000308      0.000458      0.000952
      3.07368     -0.00547     -0.00023        -0.000000      0.000000     -0.000000
      0.00000      0.00000     -0.00000        -0.000000      0.000000     -0.000000
      1.54276     -1.11473     -7.49961         0.000571      0.006214     -0.000324
      4.63485     -5.50242     -2.90846        -0.000571     -0.006214      0.000324
      4.63627     -6.46597     -6.64486         0.000073     -0.000703     -0.000689
      1.54134     -0.15117     -3.76320        -0.000073      0.000703      0.000689
      1.55807     -3.74562     -1.31207        -0.002713     -0.000689     -0.000195
      4.61954     -2.87152     -9.09600         0.002713      0.000689      0.000195
 -----------------------------------------------------------------------------------
    total drift:                               -0.000000      0.000000     -0.000000
```

The levels, in eV, are:

```
on the mesh  k = 0.0000 0.0000 0.0000  highest filled 2.0476  lowest empty 3.9534
```

The gap is 3.9534 − 2.0476 = 1.9058 eV.

Step 2:

```
point 1
DAV:  13    -0.291315171735E+03    0.78227E-06   -0.10927E-06  2320   0.370E-02
   1 F= -.29131517E+03 E0= -.29131517E+03  d E =-.148893E-18
  in kB      -3.22366    -2.82865   -23.61274     0.35091    -0.12901    -0.21663
  largest force 52.8 meV/Å
point 2
DAV:  14    -0.291326086328E+03   -0.54935E-06   -0.83497E-06  3624   0.311E-02
   1 F= -.29132609E+03 E0= -.29132609E+03  d E =-.411284E-27
  in kB      -4.11970    -3.75319   -28.39446    -0.07792    -0.36246     0.62057
  largest force 73.0 meV/Å
point 3
DAV:  12    -0.291330942468E+03    0.95223E-06   -0.26786E-06  2256   0.198E-02
   1 F= -.29133094E+03 E0= -.29133094E+03  d E =-.322937E-23
  in kB      -3.53345    -3.19176   -26.29854     0.09116     0.03623     0.28061
  largest force 19.7 meV/Å
point 4
DAV:  11    -0.291331219401E+03   -0.36125E-06   -0.71610E-07  1840   0.127E-02
   1 F= -.29133122E+03 E0= -.29133122E+03  d E =-.437976E-20
  in kB      -3.90528    -3.75506   -26.79347     0.09907     0.03024     0.27028
  largest force 15.4 meV/Å
point 5
DAV:  13    -0.291331500560E+03    0.70058E-06   -0.60053E-07  1840   0.118E-02
   1 F= -.29133150E+03 E0= -.29133150E+03  d E =-.111100E-18
  in kB      -4.04080    -4.04768   -27.21354     0.14089     0.01719     0.19958
  largest force 12.0 meV/Å
point 6
DAV:  12    -0.291322761499E+03    0.99059E-06   -0.95133E-06  4128   0.201E-02
   1 F= -.29132276E+03 E0= -.29132276E+03  d E =-.271168E-20
  in kB      -3.67799    -5.44447   -29.62783     0.44651     0.12731    -0.37502
  largest force 80.3 meV/Å
point 7
DAV:  15    -0.291331672483E+03   -0.24034E-06   -0.89320E-07  1848   0.176E-02
   1 F= -.29133167E+03 E0= -.29133167E+03  d E =-.104913E-19
  in kB      -4.10016    -4.15455   -27.57306     0.13908     0.03257     0.07423
  largest force 9.5 meV/Å
point 8
DAV:  11    -0.291331995392E+03    0.68873E-06   -0.59084E-07  1840   0.155E-02
   1 F= -.29133200E+03 E0= -.29133200E+03  d E =-.262084E-20
  in kB      -3.80144    -3.87716   -27.26230     0.11868     0.05704     0.04668
  largest force 5.0 meV/Å
```

The last point's cell, positions and forces are:

```
  volume of cell :      464.37
      direct lattice vectors                 reciprocal lattice vectors
     6.111316062 -0.014431227 -0.003398923     0.163632282  0.000535089  0.000256679
     0.023492487 -7.127074451 -0.118868713    -0.000334647 -0.140204070 -0.006419011
     0.015116343  0.487709705-10.653345207    -0.000048473  0.001564209 -0.093795689

 POSITION                                       TOTAL-FORCE (eV/Angst)
 -----------------------------------------------------------------------------------
      4.58534     -0.27574     -3.85380        -0.000887      0.000995      0.002142
      3.21563     -4.87830     -4.44870         0.001479      0.001475     -0.000272
      4.61019     -3.58921     -2.28974         0.001811      0.002384     -0.000737
      1.53973     -3.06458     -8.48587        -0.001811     -0.002384      0.000737
      6.05208     -6.06108     -1.85138        -0.002099      0.000424      0.001788
      2.98440     -0.60206     -8.92529        -0.000728     -0.001689     -0.002969
      0.09784     -0.59271     -8.92423         0.002099     -0.000424     -0.001788
      3.16552     -6.05174     -1.85032         0.000728      0.001689      0.002969
      4.62659     -5.63431     -9.94717         0.000964     -0.000568     -0.004531
      1.52333     -1.01948     -0.82844        -0.000964      0.000568      0.004531
      6.01437     -4.88017     -4.43953        -0.000426      0.000574     -0.000397
      2.93430     -1.77550     -6.32691        -0.001479     -0.001475      0.000272
      0.13556     -1.77362     -6.33608         0.000426     -0.000574      0.000397
      1.57338     -5.45991    -10.04266        -0.003976      0.001860     -0.001102
      4.57655     -1.19388     -0.73295         0.003976     -0.001860      0.001102
      1.56458     -6.37805     -6.92181         0.000887     -0.000995     -0.002142
      3.07496     -3.32690     -5.38781        -0.000000      0.000000     -0.000000
      0.01930     -3.31968     -5.38611        -0.000000     -0.000000     -0.000000
      4.59480     -1.94629     -3.08885         0.000516      0.000451      0.000456
      1.55512     -4.70750     -7.68676        -0.000516     -0.000451     -0.000456
      3.05566     -0.00722     -0.00170        -0.000000     -0.000000     -0.000000
      0.00000      0.00000     -0.00000        -0.000000      0.000000     -0.000000
      1.53997     -1.15513     -7.73564        -0.000265      0.000521     -0.003792
      4.60996     -5.49866     -3.03997         0.000265     -0.000521      0.003792
      4.61863     -6.45468     -6.90465        -0.000095     -0.002312      0.001984
      1.53130     -0.19912     -3.87097         0.000095      0.002312     -0.001984
      1.55243     -3.75030     -1.41249         0.001144      0.004696      0.001103
      4.59749     -2.90349     -9.36312        -0.001144     -0.004696     -0.001103
 -----------------------------------------------------------------------------------
    total drift:                                0.000000     -0.000000     -0.000000
```

The levels, in eV, are:

```
on the mesh  k = 0.0000 0.0000 0.0000  highest filled 1.7994  lowest empty 3.8422
```

The gap is 3.8422 − 1.7994 = 2.0428 eV.

Step 3:

```
point 1
DAV:  13    -0.290873450176E+03    0.32598E-06   -0.41405E-06  2808   0.286E-02
   1 F= -.29087345E+03 E0= -.29087345E+03  d E =-.448641E-28
  in kB      -5.16256    -4.18791   -18.99462    -2.27547    -0.48789     1.25101
  largest force 132.0 meV/Å
point 2
DAV:  13    -0.290978047327E+03    0.12248E-05   -0.11759E-05  3944   0.538E-02
   1 F= -.29097805E+03 E0= -.29097805E+03  d E =-.615946E-20
  in kB      -4.19367    -2.37817   -22.44770    -2.75516    -0.27968     0.62039
  largest force 80.7 meV/Å
point 3
DAV:  15    -0.291038016101E+03   -0.69937E-06   -0.10757E-06  1928   0.190E-02
   1 F= -.29103802E+03 E0= -.29103802E+03  d E =-.799620E-12
  in kB      -4.75942    -4.56941   -27.17444    -2.00252     0.71248     0.23977
  largest force 70.3 meV/Å
point 4
DAV:  13    -0.291071875576E+03    0.61844E-06   -0.12539E-05  4200   0.526E-02
   1 F= -.29107188E+03 E0= -.29107188E+03  d E =-.130131E-18
  in kB      -3.92827    -5.25564   -30.48452    -1.50650     0.87834     0.00211
  largest force 79.4 meV/Å
point 5
DAV:  13    -0.291085664821E+03    0.12012E-06   -0.70930E-06  3056   0.404E-02
   1 F= -.29108566E+03 E0= -.29108566E+03  d E =-.480176E-20
  in kB      -3.10462    -6.39986   -31.73834    -0.92229     2.36936    -0.01390
  largest force 130.4 meV/Å
point 6
DAV:  14    -0.291091304291E+03   -0.64427E-06   -0.17803E-06  2208   0.249E-02
   1 F= -.29109130E+03 E0= -.29109130E+03  d E =-.136840E-17
  in kB      -3.89257    -3.98348   -33.29593    -0.13776    -0.34325     0.27486
  largest force 95.2 meV/Å
point 7
DAV:  12    -0.291097672816E+03    0.11484E-05   -0.38707E-06  2744   0.210E-02
   1 F= -.29109767E+03 E0= -.29109767E+03  d E =-.184474E-18
  in kB      -3.46519    -4.54368   -33.02400    -0.14087     0.55448     0.19134
  largest force 87.7 meV/Å
point 8
DAV:  12    -0.291098820987E+03    0.13037E-05   -0.19167E-06  2056   0.339E-02
   1 F= -.29109882E+03 E0= -.29109882E+03  d E =-.370270E-20
  in kB      -3.60904    -3.59222   -32.92571    -0.16183     0.41353     0.19426
  largest force 50.7 meV/Å
point 9
DAV:  16    -0.291095813192E+03   -0.53442E-07   -0.10465E-06  1840   0.171E-02
   1 F= -.29109581E+03 E0= -.29109581E+03  d E =-.123196E-11
  in kB      -2.71564    -4.42916   -32.87310    -0.18566     1.51637     0.25851
  largest force 92.9 meV/Å
point 10
DAV:  14    -0.291099353635E+03   -0.88234E-06   -0.14674E-06  2120   0.252E-02
   1 F= -.29109935E+03 E0= -.29109935E+03  d E =-.397866E-22
  in kB      -3.54939    -2.77568   -32.43647    -0.15491     0.03765     0.15124
  largest force 26.6 meV/Å
point 11
DAV:  14    -0.291100177365E+03   -0.53779E-06   -0.61805E-07  1840   0.163E-02
   1 F= -.29110018E+03 E0= -.29110018E+03  d E =-.413791E-26
  in kB      -3.71463    -4.47672   -33.01854    -0.10029     0.36134     0.21219
  largest force 32.2 meV/Å
point 12
DAV:  13    -0.291099039095E+03   -0.10836E-05   -0.13449E-06  1976   0.248E-02
   1 F= -.29109904E+03 E0= -.29109904E+03  d E =-.123661E-29
  in kB      -3.72576    -5.68929   -33.73457     0.13220     0.76880     0.28780
  largest force 67.7 meV/Å
point 13
DAV:  15    -0.291100792207E+03   -0.43652E-06   -0.75286E-07  1840   0.104E-02
   1 F= -.29110079E+03 E0= -.29110079E+03  d E =-.842821E-26
  in kB      -3.73682    -3.90493   -32.85676     0.01026     0.23355     0.23193
  largest force 14.1 meV/Å
```

The last point's cell, positions and forces are:

```
  volume of cell :      471.30
      direct lattice vectors                 reciprocal lattice vectors
     6.087780284  0.007146595  0.000711580     0.164263554 -0.000082037  0.000225537
    -0.003278147 -7.052762511 -0.177821993     0.000166894 -0.141659912 -0.005099649
     0.015254896  0.394816106-10.966845997     0.000007952  0.002296940 -0.091101216

 POSITION                                       TOTAL-FORCE (eV/Angst)
 -----------------------------------------------------------------------------------
      4.56884     -0.29576     -4.00091        -0.000423     -0.004791      0.004086
      3.16412     -4.84260     -4.57851        -0.001938      0.012036     -0.007139
      4.56192     -3.57479     -2.41238         0.000419      0.005756      0.001175
      1.53784     -3.07601     -8.73157        -0.000419     -0.005756     -0.001175
      6.00792     -6.07097     -1.99989        -0.000380      0.001106     -0.000466
      2.98125     -0.57678     -9.14497         0.000482      0.001511     -0.001640
      0.09184     -0.57983     -9.14407         0.000380     -0.001106      0.000466
      3.11851     -6.07402     -1.99899        -0.000482     -0.001511      0.001640
      4.57667     -5.58125    -10.39340        -0.002852      0.004893     -0.005235
      1.52309     -1.06955     -0.75056         0.002852     -0.004893      0.005235
      5.95441     -4.84402     -4.59025         0.001062      0.002470      0.002697
      2.93564     -1.80820     -6.56544         0.001938     -0.012036      0.007139
      0.14535     -1.80678     -6.55371        -0.001062     -0.002470     -0.002697
      1.53195     -5.44508    -10.47961        -0.001725      0.003527      0.002288
      4.56781     -1.20572     -0.66434         0.001725     -0.003527     -0.002288
      1.53092     -6.35504     -7.14305         0.000423      0.004791     -0.004086
      3.04988     -3.32540     -5.57198         0.000000      0.000000     -0.000000
      0.00599     -3.32897     -5.57233         0.000000      0.000000     -0.000000
      4.56520     -1.95493     -3.23405         0.001914     -0.003164      0.000530
      1.53456     -4.69587     -7.90991        -0.001914      0.003164     -0.000530
      3.04389      0.00357      0.00036         0.000000      0.000000     -0.000000
      0.00000      0.00000      0.00000         0.000000      0.000000     -0.000000
      1.53689     -1.17212     -7.97908         0.002692     -0.002838      0.005977
      4.56286     -5.47868     -3.16487        -0.002692      0.002838     -0.005977
      4.57508     -6.41076     -7.15030        -0.000718      0.000664     -0.000441
      1.52467     -0.24004     -3.99366         0.000718     -0.000664      0.000441
      1.51631     -3.74376     -1.55321         0.002909      0.004389     -0.002334
      4.58344     -2.90704     -9.59075        -0.002909     -0.004389      0.002334
 -----------------------------------------------------------------------------------
    total drift:                                0.000000     -0.000000     -0.000000
```

The levels, in eV, are:

```
on the mesh  k = 0.0000 0.0000 0.5000  highest filled 1.5043  lowest empty 3.8205
on the mesh  k = 0.0000 0.0000 0.0000  highest filled 1.5004  lowest empty 3.7083
```

The gap is 3.7083 − 1.5043 = 2.2040 eV.

Step 4:

```
point 1
DAV:  12    -0.290618099234E+03   -0.11163E-05   -0.53531E-06  2992   0.446E-02
   1 F= -.29061810E+03 E0= -.29061810E+03  d E =-.193710E-24
  in kB      -5.92821    -4.83788   -22.15591     2.70793     0.61556    -1.69494
  largest force 135.2 meV/Å
point 2
DAV:  15    -0.290706321973E+03   -0.10245E-05   -0.10073E-06  1968   0.206E-02
   1 F= -.29070632E+03 E0= -.29070632E+03  d E =-.226952E-29
  in kB      -4.97202    -2.07335   -25.35561     2.76060     0.77551    -0.29964
  largest force 135.4 meV/Å
point 3
DAV:  16    -0.290754853612E+03    0.28113E-06   -0.61019E-07  1856   0.180E-02
   1 F= -.29075485E+03 E0= -.29075485E+03  d E =-.307908E-14
  in kB      -1.58458    -3.04062   -26.53879     1.93891     2.77895    -0.58932
  largest force 139.1 meV/Å
point 4
DAV:  16    -0.290797292672E+03   -0.53747E-06   -0.69798E-07  1864   0.137E-02
   1 F= -.29079729E+03 E0= -.29079729E+03  d E =-.421421E-28
  in kB      -2.65164    -3.69584   -29.73840     0.82658     1.66538     0.30653
  largest force 95.7 meV/Å
point 5
DAV:  16    -0.290821019778E+03   -0.42599E-06   -0.63148E-07  1896   0.175E-02
   1 F= -.29082102E+03 E0= -.29082102E+03  d E =-.316318E-17
  in kB      -3.52892    -3.68463   -32.51429     0.68447    -0.00171     0.61079
  largest force 75.9 meV/Å
point 6
DAV:  14    -0.290821801127E+03    0.12156E-05   -0.23479E-06  2176   0.221E-02
   1 F= -.29082180E+03 E0= -.29082180E+03  d E =-.122288E-19
  in kB      -3.05635    -7.73196   -34.19258     0.88499     2.75287     0.08597
  largest force 137.7 meV/Å
point 7
DAV:  12    -0.290831865972E+03    0.10931E-05   -0.99592E-06  3512   0.340E-02
   1 F= -.29083187E+03 E0= -.29083187E+03  d E =-.723135E-19
  in kB      -3.24207    -4.86898   -32.31564     0.35872     1.06781    -0.72343
  largest force 85.3 meV/Å
point 8
DAV:  13    -0.290832332633E+03    0.12632E-05   -0.14086E-06  2000   0.327E-02
   1 F= -.29083233E+03 E0= -.29083233E+03  d E =-.187839E-18
  in kB      -3.56967    -2.93111   -32.72045     0.27437     0.51470    -0.55430
  largest force 124.0 meV/Å
point 9
DAV:  12    -0.290835806149E+03    0.88137E-06   -0.28743E-06  2304   0.170E-02
   1 F= -.29083581E+03 E0= -.29083581E+03  d E =-.283709E-19
  in kB      -3.55179    -4.54784   -32.88510     0.44712     0.86448    -0.29075
  largest force 75.6 meV/Å
point 10
DAV:  14    -0.290837762747E+03    0.12236E-06   -0.98235E-07  1952   0.114E-02
   1 F= -.29083776E+03 E0= -.29083776E+03  d E =-.830203E-19
  in kB      -3.52542    -4.44217   -32.68453     0.26783     0.79472    -0.27698
  largest force 47.0 meV/Å
point 11
DAV:  14    -0.290842191982E+03   -0.11602E-05   -0.13691E-06  2096   0.216E-02
   1 F= -.29084219E+03 E0= -.29084219E+03  d E =-.106721E-19
  in kB      -3.23849    -4.38691   -32.26990     0.25316     0.96307    -0.37665
  largest force 47.6 meV/Å
point 12
DAV:  14    -0.290847011663E+03    0.12422E-06   -0.13259E-06  1960   0.224E-02
   1 F= -.29084701E+03 E0= -.29084701E+03  d E =-.592649E-27
  in kB      -3.22109    -3.33357   -31.19421     0.17807     0.36972    -0.42760
  largest force 53.9 meV/Å
point 13
DAV:  13    -0.290847416923E+03   -0.12740E-07   -0.40334E-06  2712   0.591E-02
   1 F= -.29084742E+03 E0= -.29084742E+03  d E =-.779580E-12
  in kB      -4.03830    -3.89190   -31.06149     0.19941     0.06347    -0.19454
  largest force 71.7 meV/Å
point 14
DAV:  12    -0.290847481741E+03    0.73710E-06   -0.22263E-06  2072   0.180E-02
   1 F= -.29084748E+03 E0= -.29084748E+03  d E =-.560060E-11
  in kB      -3.96202    -3.33176   -30.76384     0.04500    -0.24785    -0.07033
  largest force 35.3 meV/Å
point 15
DAV:   8    -0.290847235361E+03    0.48737E-06   -0.41353E-06  2776   0.209E-02
   1 F= -.29084724E+03 E0= -.29084724E+03  d E =-.110534E-10
  in kB      -3.81074    -3.59258   -30.94876     0.04790    -0.07855    -0.00026
  largest force 19.8 meV/Å
point 16
DAV:  17    -0.290811563585E+03   -0.69006E-06   -0.49619E-07  1840   0.143E-02
   1 F= -.29081156E+03 E0= -.29081156E+03  d E =-.826253E-26
  in kB      -2.81494    -6.01449   -33.36798    -0.20935     1.09271     0.18707
  largest force 301.6 meV/Å
point 17
DAV:  15    -0.290843876762E+03    0.31584E-06   -0.20867E-06  2088   0.157E-02
   1 F= -.29084388E+03 E0= -.29084388E+03  d E =-.697837E-29
  in kB      -3.66869    -4.06212   -31.44972     0.11607     0.21683     0.10130
  largest force 56.1 meV/Å
point 18
DAV:  13    -0.290845510820E+03   -0.51314E-06   -0.42414E-06  2496   0.176E-02
   1 F= -.29084551E+03 E0= -.29084551E+03  d E =-.352782E-29
  in kB      -5.96551    -6.05957   -33.46881     0.12520     0.08615     0.01966
  largest force 17.6 meV/Å
```

The last point's cell, positions and forces are:

```
  volume of cell :      475.21
      direct lattice vectors                 reciprocal lattice vectors
     6.064242620 -0.035640567 -0.014282350     0.164909124  0.001173985  0.000496881
     0.050111187 -6.933923744 -0.248486140    -0.000855283 -0.144096818 -0.003567638
     0.032033970  0.279379246-11.291800176    -0.000189763  0.003169494 -0.088481958

 POSITION                                       TOTAL-FORCE (eV/Angst)
 -----------------------------------------------------------------------------------
      4.55284     -0.40314     -4.25518         0.006678     -0.002408      0.000462
      3.23287     -4.86715     -4.80059         0.002840      0.013944     -0.008479
      4.60159     -3.63688     -2.64627        -0.003725      0.014844     -0.008694
      1.54480     -3.05331     -8.90830         0.003725     -0.014844      0.008694
      6.05926     -6.18828     -2.22031        -0.003695      0.003571     -0.001743
      2.99839     -0.52641     -9.33709         0.009575      0.000029      0.001065
      0.08713     -0.50191     -9.33426         0.003695     -0.003571      0.001743
      3.14800     -6.16378     -2.21748        -0.009575     -0.000029     -0.001065
      4.64008     -5.49522    -10.99564        -0.000531      0.005665     -0.000686
      1.50631     -1.19497     -0.55893         0.000531     -0.005665      0.000686
      6.02586     -4.85159     -4.75022        -0.003014     -0.002062     -0.003513
      2.91352     -1.82304     -6.75398        -0.002840     -0.013944      0.008479
      0.12053     -1.83859     -6.80435         0.003014      0.002062      0.003513
      1.61205     -5.41580    -11.01739        -0.002211      0.001468     -0.004166
      4.53433     -1.27438     -0.53717         0.002211     -0.001468      0.004166
      1.59355     -6.28705     -7.29939        -0.006678      0.002408     -0.000462
      3.07319     -3.34509     -5.77728        -0.000000      0.000000     -0.000000
      0.04107     -3.32727     -5.77014        -0.000000      0.000000     -0.000000
      4.57301     -2.08932     -3.57604        -0.000944     -0.010097      0.004696
      1.57338     -4.60086     -7.97853         0.000944      0.010097     -0.004696
      3.03212     -0.01782     -0.00714        -0.000000      0.000000     -0.000000
      0.00000      0.00000     -0.00000        -0.000000      0.000000     -0.000000
      1.53924     -1.14396     -8.21179        -0.004424      0.001528     -0.000654
      4.60714     -5.54622     -3.34278         0.004424     -0.001528      0.000654
      4.62233     -6.35587     -7.39396         0.001556     -0.002039      0.001272
      1.52406     -0.33431     -4.16061        -0.001556      0.002039     -0.001272
      1.57550     -3.73300     -1.77870        -0.002441      0.002856     -0.001783
      4.57089     -2.95719     -9.77587         0.002441     -0.002856      0.001783
 -----------------------------------------------------------------------------------
    total drift:                               -0.000000     -0.000000     -0.000000
```

The levels, in eV, are:

```
on the mesh  k = 0.0000 0.0000 0.5000  highest filled 1.2369  lowest empty 3.6489
on the mesh  k = 0.0000 0.0000 0.0000  highest filled 1.2317  lowest empty 3.5584
```

The gap is 3.5584 − 1.2369 = 2.3215 eV.

Step 5:

```
point 1
DAV:  15    -0.290382575897E+03    0.18564E-06   -0.58034E-07  2024   0.203E-02
   1 F= -.29038258E+03 E0= -.29038258E+03  d E =-.926094E-13
  in kB      -4.40854    -4.07005   -27.49230    -2.24146     0.05077     1.10265
  largest force 131.7 meV/Å
point 2
DAV:  16    -0.290498653341E+03    0.70617E-06   -0.19495E-06  2064   0.267E-02
   1 F= -.29049865E+03 E0= -.29049865E+03  d E =-.867545E-17
  in kB      -3.10022    -4.99579   -31.77374    -2.49857     1.42162     1.57701
  largest force 121.2 meV/Å
point 3
DAV:  14    -0.290528556554E+03    0.19887E-06   -0.54903E-06  3256   0.353E-02
   1 F= -.29052856E+03 E0= -.29052856E+03  d E =-.105600E-21
  in kB      -4.63276    -5.11940   -37.54215    -1.83484     1.34902     1.33567
  largest force 200.5 meV/Å
point 4
DAV:  13    -0.290556550846E+03    0.19952E-06   -0.23439E-06  2264   0.318E-02
   1 F= -.29055655E+03 E0= -.29055655E+03  d E =-.136279E-16
  in kB      -3.14645    -3.79392   -35.30157    -1.13905     0.26883     0.60533
  largest force 57.7 meV/Å
point 5
DAV:  13    -0.290561589307E+03   -0.46319E-06   -0.16907E-06  2040   0.251E-02
   1 F= -.29056159E+03 E0= -.29056159E+03  d E =-.128964E-17
  in kB      -2.33359    -4.37390   -35.95188    -1.07944     0.25971     0.71774
  largest force 64.9 meV/Å
point 6
DAV:  16    -0.290563988432E+03   -0.30651E-06   -0.77244E-07  1840   0.162E-02
   1 F= -.29056399E+03 E0= -.29056399E+03  d E =-.521504E-19
  in kB      -2.85539    -4.30792   -37.13880    -0.71261     0.24507     0.16967
  largest force 63.0 meV/Å
point 7
DAV:  15    -0.290572344426E+03    0.19373E-06   -0.76004E-07  1864   0.180E-02
   1 F= -.29057234E+03 E0= -.29057234E+03  d E =-.372378E-19
  in kB      -2.51634    -5.47181   -36.65812     0.11391     0.78490    -0.02053
  largest force 81.2 meV/Å
point 8
DAV:  13    -0.290575683716E+03    0.52121E-06   -0.19577E-06  1992   0.163E-02
   1 F= -.29057568E+03 E0= -.29057568E+03  d E =-.174887E-19
  in kB      -3.80984    -2.76886   -35.22007     0.24923    -0.42713    -0.09460
  largest force 48.8 meV/Å
point 9
DAV:  16    -0.290578815382E+03   -0.29405E-06   -0.11010E-06  1944   0.159E-02
   1 F= -.29057882E+03 E0= -.29057882E+03  d E =-.851873E-11
  in kB      -4.45395    -4.25608   -33.96823     0.11401     0.47155     0.21820
  largest force 54.8 meV/Å
point 10
DAV:  14    -0.290581628418E+03   -0.92994E-06   -0.97645E-07  1880   0.149E-02
   1 F= -.29058163E+03 E0= -.29058163E+03  d E =-.685406E-12
  in kB      -4.16434    -4.19177   -33.26103     0.01811     0.23789     0.23486
  largest force 36.9 meV/Å
point 11
DAV:  12    -0.290580452197E+03   -0.35778E-06   -0.24095E-06  2280   0.195E-02
   1 F= -.29058045E+03 E0= -.29058045E+03  d E =-.194970E-26
  in kB      -3.34783    -3.99019   -33.65142    -0.02010     0.12012     0.18912
  largest force 35.7 meV/Å
point 12
DAV:  10    -0.290581270730E+03    0.26318E-06   -0.21380E-06  2264   0.227E-02
   1 F= -.29058127E+03 E0= -.29058127E+03  d E =-.129509E-26
  in kB      -3.57374    -3.87193   -33.51189     0.02224     0.16951     0.19645
  largest force 16.3 meV/Å
```

The last point's cell, positions and forces are:

```
  volume of cell :      478.77
      direct lattice vectors                 reciprocal lattice vectors
     6.041082307  0.004274011 -0.002321217     0.165533341 -0.000019559  0.000194870
    -0.000471583 -6.809696722 -0.282898786     0.000102704 -0.146729862 -0.002878020
     0.013716495  0.228099301-11.628679318    -0.000035541  0.003569601 -0.085924311

 POSITION                                       TOTAL-FORCE (eV/Angst)
 -----------------------------------------------------------------------------------
      4.53456     -0.38770     -4.41680        -0.002994      0.001122     -0.000363
      3.13407     -4.73780     -4.87034         0.001261      0.003714     -0.000847
      4.53024     -3.57774     -2.74610        -0.001695      0.013621     -0.008863
      1.52409     -2.99958     -9.16780         0.001695     -0.013621      0.008863
      5.99202     -6.14844     -2.33613        -0.000811     -0.003137     -0.000755
      2.98413     -0.42674     -9.57872        -0.001622      0.002064      0.002562
      0.06231     -0.42888     -9.57777         0.000811      0.003137      0.000755
      3.07020     -6.15059     -2.33518         0.001622     -0.002064     -0.002562
      4.54213     -5.33706    -11.49231         0.003468      0.000371      0.000528
      1.51220     -1.24026     -0.42159        -0.003468     -0.000371     -0.000528
      5.92775     -4.73482     -4.87204         0.001289      0.002030     -0.000882
      2.92026     -1.83953     -7.04356        -0.001261     -0.003714      0.000847
      0.12658     -1.84251     -7.04186        -0.001289     -0.002030      0.000882
      1.52157     -5.31728    -11.47591         0.002828      0.001725      0.002779
      4.53275     -1.26005     -0.43798        -0.002828     -0.001725     -0.002779
      1.51976     -6.18962     -7.49710         0.002994     -0.001122      0.000363
      3.02716     -3.28866     -5.95695         0.000000     -0.000000     -0.000000
      0.00662     -3.29080     -5.95579         0.000000     -0.000000     -0.000000
      4.53169     -2.07336     -3.74196         0.001946     -0.014197      0.007244
      1.52264     -4.50397     -8.17194        -0.001946      0.014197     -0.007244
      3.02054      0.00214     -0.00116         0.000000     -0.000000     -0.000000
      0.00000      0.00000     -0.00000         0.000000     -0.000000     -0.000000
      1.52360     -1.09740     -8.48581        -0.005484     -0.000928      0.003900
      4.53073     -5.47992     -3.42809         0.005484      0.000928     -0.003900
      4.54264     -6.24261     -7.58474        -0.006119      0.001753      0.002807
      1.51168     -0.33472     -4.32916         0.006119     -0.001753     -0.002807
      1.50870     -3.65079     -1.91051         0.001827     -0.000638      0.002967
      4.54562     -2.92653    -10.00339        -0.001827      0.000638     -0.002967
 -----------------------------------------------------------------------------------
    total drift:                               -0.000000     -0.000000     -0.000000
```

The levels, in eV, are:

```
on the mesh  k = 0.0000 0.3333 0.5000  highest filled 1.1244  lowest empty 3.8917
on the mesh  k = 0.0000 0.0000 0.0000  highest filled 1.1008  lowest empty 3.4705
```

The gap is 3.4705 − 1.1244 = 2.3461 eV.

Step 6:

```
point 1
DAV:  14    -0.290207031358E+03   -0.87523E-06   -0.27678E-06  2312   0.157E-02
   1 F= -.29020703E+03 E0= -.29020703E+03  d E =-.287256E-24
  in kB     -12.26407   -20.08797   -51.93282     0.00243     5.92523     0.19800
  largest force 287.2 meV/Å
point 2
DAV:  15    -0.290282204552E+03    0.11108E-05   -0.92081E-07  2064   0.148E-02
   1 F= -.29028220E+03 E0= -.29028220E+03  d E =-.182218E-16
  in kB      -4.03379    -5.95640   -39.25231    -0.00449     1.03147     0.04513
  largest force 103.1 meV/Å
point 3
DAV:  15    -0.290279628008E+03    0.13330E-07   -0.44189E-06  2760   0.165E-02
   1 F= -.29027963E+03 E0= -.29027963E+03  d E =-.770339E-26
  in kB      -1.62936    -0.38484   -38.55625     0.02159    -1.01171     0.02333
  largest force 52.4 meV/Å
point 4
DAV:  15    -0.290286545788E+03   -0.25510E-07   -0.15406E-06  2312   0.241E-02
   1 F= -.29028655E+03 E0= -.29028655E+03  d E =-.835477E-12
  in kB      -3.28275    -3.12410   -40.32187     0.02926    -0.06698     0.06212
  largest force 34.1 meV/Å
point 5
DAV:  13    -0.290288876673E+03    0.19371E-06   -0.87541E-07  2072   0.199E-02
   1 F= -.29028888E+03 E0= -.29028888E+03  d E =-.878332E-13
  in kB      -4.13867    -4.95489   -40.94820     0.01952     0.61855     0.07427
  largest force 36.4 meV/Å
point 6
DAV:  10    -0.290291338193E+03    0.15453E-06   -0.17075E-06  2072   0.205E-02
   1 F= -.29029134E+03 E0= -.29029134E+03  d E =-.650826E-12
  in kB      -3.60616    -3.67086   -40.15125     0.02397     0.06066     0.06224
  largest force 7.7 meV/Å
```

The last point's cell, positions and forces are:

```
  volume of cell :      484.87
      direct lattice vectors                 reciprocal lattice vectors
     6.016993487 -0.002915429 -0.000674858     0.166196061  0.000178430  0.000141825
     0.007483032 -6.723270151 -0.310347624    -0.000072282 -0.148627346 -0.002380380
     0.010014619  0.191813890-11.976875734    -0.000007492  0.003851257 -0.083432556

 POSITION                                       TOTAL-FORCE (eV/Angst)
 -----------------------------------------------------------------------------------
      4.51480     -0.38436     -4.55337         0.000427      0.000327     -0.005386
      3.13099     -4.66759     -4.99827        -0.000108      0.001351     -0.003802
      4.52126     -3.54916     -2.84908         0.000152     -0.000452     -0.005411
      1.51323     -2.98521     -9.43882        -0.000152      0.000452      0.005411
      5.97419     -6.12691     -2.43260         0.001221     -0.002125      0.001496
      2.96621     -0.40908     -9.85521         0.000548      0.001791     -0.001145
      0.06030     -0.40747     -9.85529        -0.001221      0.002125     -0.001496
      3.06828     -6.12529     -2.43269        -0.000548     -0.001791      0.001145
      4.53099     -5.28242    -11.90314        -0.000021     -0.001419     -0.004907
      1.50351     -1.25195     -0.38476         0.000021      0.001419      0.004907
      5.91635     -4.66687     -4.99551         0.000671      0.001854     -0.005519
      2.90350     -1.86678     -7.28962         0.000108     -0.001351      0.003802
      0.11814     -1.86750     -7.29238        -0.000671     -0.001854      0.005519
      1.52279     -5.26487    -11.89197         0.000035     -0.003015      0.000145
      4.51170     -1.26950     -0.39592        -0.000035      0.003015     -0.000145
      1.51970     -6.15001     -7.73453        -0.000427     -0.000327      0.005386
      3.01725     -3.26719     -6.14395        -0.000000      0.000000     -0.000000
      0.00875     -3.26573     -6.14361        -0.000000      0.000000     -0.000000
      4.51749     -2.06793     -3.87604         0.000097      0.001456      0.001869
      1.51700     -4.46644     -8.41186        -0.000097     -0.001456     -0.001869
      3.00850     -0.00146     -0.00034        -0.000000      0.000000     -0.000000
      0.00000      0.00000     -0.00000        -0.000000      0.000000     -0.000000
      1.51270     -1.09157     -8.75749        -0.000190      0.000613      0.000103
      4.52179     -5.44280     -3.53041         0.000190     -0.000613     -0.000103
      4.52788     -6.20634     -7.81345        -0.000356      0.004338     -0.001199
      1.50661     -0.32803     -4.47445         0.000356     -0.004338      0.001199
      1.51307     -3.59651     -1.99683         0.000144      0.005488     -0.005431
      4.52142     -2.93787    -10.29107        -0.000144     -0.005488      0.005431
 -----------------------------------------------------------------------------------
    total drift:                                0.000000     -0.000000     -0.000000
```

The levels, in eV, are:

```
on the mesh  k = 0.0000 0.3333 0.5000  highest filled 1.0579  lowest empty 3.8083
on the mesh  k = 0.0000 0.0000 0.0000  highest filled 1.0324  lowest empty 3.3835
```

The gap is 3.3835 − 1.0579 = 2.3256 eV.

Step 7:

```
point 1
DAV:  13    -0.289856635238E+03   -0.61845E-06   -0.73062E-07  2336   0.308E-02
   1 F= -.28985664E+03 E0= -.28985664E+03  d E =-.223487E-16
  in kB     -11.70522   -19.77944   -57.95109     0.03803     6.03743     0.03771
  largest force 309.1 meV/Å
point 2
DAV:  14    -0.289926910197E+03    0.26630E-06   -0.29059E-06  2272   0.188E-02
   1 F= -.28992691E+03 E0= -.28992691E+03  d E =-.269183E-15
  in kB      -3.76471    -4.08652   -46.03881     0.06807     0.38968     0.09820
  largest force 74.2 meV/Å
point 3
DAV:  13    -0.289901203024E+03   -0.10081E-05   -0.42419E-06  2616   0.277E-02
   1 F= -.28990120E+03 E0= -.28990120E+03  d E =-.129151E-25
  in kB      -2.52017    -2.40176   -46.21173     0.03631    -0.30772     0.07663
  largest force 67.7 meV/Å
point 4
DAV:  12    -0.289917060829E+03   -0.99837E-06   -0.24437E-06  2192   0.175E-02
   1 F= -.28991706E+03 E0= -.28991706E+03  d E =-.196977E-27
  in kB      -3.16309    -3.57418   -46.25113     0.02834     0.20775     0.05203
  largest force 20.0 meV/Å
point 5
DAV:  16    -0.289935224040E+03   -0.25391E-06   -0.59578E-07  1912   0.824E-03
   1 F= -.28993522E+03 E0= -.28993522E+03  d E =-.159320E-28
  in kB      -3.83081    -4.14289   -46.09930     0.02996     0.22650     0.02858
  largest force 49.0 meV/Å
point 6
DAV:  13    -0.289909786539E+03   -0.13681E-06   -0.73217E-06  3176   0.533E-02
   1 F= -.28990979E+03 E0= -.28990979E+03  d E =-.238108E-12
  in kB      -5.88141    -5.71313   -45.66771     0.02881     0.17168     0.02385
  largest force 156.9 meV/Å
point 7
DAV:  16    -0.289930755993E+03    0.10775E-05   -0.95582E-07  2064   0.106E-02
   1 F= -.28993076E+03 E0= -.28993076E+03  d E =-.101740E-26
  in kB      -3.84949    -3.85539   -45.52233     0.01525    -0.04288     0.04802
  largest force 20.3 meV/Å
point 8
DAV:  11    -0.289934087701E+03    0.98100E-06   -0.29117E-06  2208   0.159E-02
   1 F= -.28993409E+03 E0= -.28993409E+03  d E =-.413396E-27
  in kB      -3.90169    -3.74241   -45.51049     0.01510    -0.19045     0.05146
  largest force 20.5 meV/Å
point 9
DAV:  10    -0.289934689697E+03    0.27800E-06   -0.43945E-06  2728   0.257E-02
   1 F= -.28993469E+03 E0= -.28993469E+03  d E =-.273059E-28
  in kB      -3.45478    -3.37791   -45.27430     0.02680    -0.06736     0.06407
  largest force 13.7 meV/Å
```

The last point's cell, positions and forces are:

```
  volume of cell :      488.22
      direct lattice vectors                 reciprocal lattice vectors
     5.989512891 -0.001756816 -0.000826015     0.166958549  0.000150005  0.000140730
     0.006217221 -6.603561925 -0.337184973    -0.000044653 -0.151335603 -0.001916605
     0.010257405  0.156223169-12.335658340    -0.000009959  0.004136623 -0.081013420

 POSITION                                       TOTAL-FORCE (eV/Angst)
 -----------------------------------------------------------------------------------
      4.49332     -0.38008     -4.69380         0.000449      0.002129      0.003175
      3.11028     -4.56696     -5.12654        -0.001382     -0.002378      0.000240
      4.50102     -3.51780     -2.95190        -0.000393      0.000789     -0.006198
      1.50497     -2.93130     -9.72177         0.000393     -0.000789      0.006198
      5.96153     -6.09272     -2.53959         0.000995      0.000708      0.000573
      2.96882     -0.35725    -10.13457         0.001618     -0.000502     -0.000225
      0.04445     -0.35638    -10.13408        -0.000995     -0.000708     -0.000573
      3.03717     -6.09184     -2.53910        -0.001618      0.000502      0.000225
      4.50910     -5.16711    -12.41052        -0.000273     -0.004891      0.012815
      1.49689     -1.28199     -0.26315         0.000273      0.004891     -0.012815
      5.88861     -4.56933     -5.12897         0.002975      0.000116      0.003027
      2.89571     -1.88214     -7.54713         0.001382      0.002378     -0.000240
      0.11737     -1.87976     -7.54470        -0.002975     -0.000116     -0.003027
      1.51448     -5.17963    -12.30709         0.000208      0.000409     -0.003561
      4.49151     -1.26947     -0.36658        -0.000208     -0.000409      0.003561
      1.51267     -6.06901     -7.97987        -0.000449     -0.002129     -0.003175
      3.00299     -3.22455     -6.33683         0.000000      0.000000     -0.000000
      0.00824     -3.22367     -6.33642         0.000000      0.000000     -0.000000
      4.49662     -2.06334     -4.01701         0.000202      0.003387     -0.000249
      1.50937     -4.38576     -8.65666        -0.000202     -0.003387      0.000249
      2.99476     -0.00088     -0.00041        -0.000000      0.000000     -0.000000
      0.00000      0.00000     -0.00000        -0.000000      0.000000     -0.000000
      1.50659     -1.04824     -9.05527        -0.003011     -0.007451      0.007672
      4.49940     -5.40086     -3.61840         0.003011      0.007451     -0.007672
      4.50665     -6.11998     -8.02999        -0.000807     -0.001467     -0.000453
      1.49934     -0.32911     -4.64368         0.000807      0.001467      0.000453
      1.50552     -3.50190     -2.07818        -0.000252     -0.001283      0.002575
      4.50047     -2.94720    -10.59549         0.000252      0.001283     -0.002575
 -----------------------------------------------------------------------------------
    total drift:                                0.000000     -0.000000     -0.000000
```

The levels, in eV, are:

```
on the mesh  k = 0.0000 0.3333 0.5000  highest filled 1.0672  lowest empty 3.8081
on the mesh  k = 0.0000 0.0000 0.0000  highest filled 1.0413  lowest empty 3.3695
```

The gap is 3.3695 − 1.0672 = 2.3023 eV.

Step 8:

```
point 1
DAV:  13    -0.289458806623E+03   -0.11918E-06   -0.15927E-06  2232   0.252E-02
   1 F= -.28945881E+03 E0= -.28945881E+03  d E =-.421866E-22
  in kB     -10.81726   -19.14030   -62.04414     0.03147     6.19765     0.04790
  largest force 321.4 meV/Å
point 2
DAV:  17    -0.289484962072E+03   -0.25284E-06   -0.88114E-07  2008   0.141E-02
   1 F= -.28948496E+03 E0= -.28948496E+03  d E =-.126557E-19
  in kB      -3.61011    -3.93761   -49.94415     0.03711     0.13445     0.07821
  largest force 99.5 meV/Å
point 3
DAV:  15    -0.289487315062E+03    0.75506E-07   -0.56328E-07  1992   0.112E-02
   1 F= -.28948732E+03 E0= -.28948732E+03  d E =-.142799E-19
  in kB      -1.64650    -0.57366   -47.83828     0.01120    -0.92209     0.04237
  largest force 180.4 meV/Å
point 4
DAV:  11    -0.289499650924E+03    0.25204E-07   -0.11462E-05  3744   0.416E-02
   1 F= -.28949965E+03 E0= -.28949965E+03  d E =-.385361E-22
  in kB      -2.70460    -3.47568   -49.30790     0.02350     0.23055     0.06738
  largest force 41.1 meV/Å
point 5
DAV:  15    -0.289496020672E+03    0.11055E-05   -0.63540E-07  1992   0.137E-02
   1 F= -.28949602E+03 E0= -.28949602E+03  d E =-.230741E-24
  in kB      -3.33860    -4.46233   -49.47386     0.00524     0.56938     0.03431
  largest force 106.0 meV/Å
point 6
DAV:  16    -0.289509235034E+03   -0.80325E-06   -0.12918E-06  2080   0.165E-02
   1 F= -.28950924E+03 E0= -.28950924E+03  d E =-.638954E-27
  in kB      -2.92474    -4.62466   -48.87451    -0.00157     1.10161    -0.01444
  largest force 58.2 meV/Å
point 7
DAV:  15    -0.289519348436E+03    0.60719E-06   -0.17784E-06  2232   0.159E-02
   1 F= -.28951935E+03 E0= -.28951935E+03  d E =-.245531E-16
  in kB      -2.40912    -5.51388   -48.51494    -0.02709     2.19563     0.00158
  largest force 131.4 meV/Å
point 8
DAV:  16    -0.289509883682E+03   -0.17773E-06   -0.15269E-06  2144   0.138E-02
   1 F= -.28950988E+03 E0= -.28950988E+03  d E =-.233314E-15
  in kB      -1.21106    -5.70019   -48.43086    -0.05388     2.21735    -0.04818
  largest force 130.4 meV/Å
point 9
DAV:  20    -0.289523952649E+03    0.86035E-06   -0.35819E-07  1864   0.795E-03
   1 F= -.28952395E+03 E0= -.28952395E+03  d E =-.289505E-26
  in kB      -2.79395    -3.39141   -46.95587     0.04708    -0.05583     0.13946
  largest force 67.1 meV/Å
point 10
DAV:  15    -0.289535105652E+03    0.81115E-06   -0.16801E-06  2192   0.137E-02
   1 F= -.28953511E+03 E0= -.28953511E+03  d E =-.329901E-27
  in kB      -2.73928    -3.65956   -46.28225     0.02013     0.01229     0.12467
  largest force 115.3 meV/Å
point 11
DAV:  15    -0.289542990461E+03   -0.12395E-06   -0.40291E-07  1840   0.130E-02
   1 F= -.28954299E+03 E0= -.28954299E+03  d E =-.204015E-27
  in kB      -2.69213    -4.43277   -46.68907     0.00773     0.84445     0.08220
  largest force 57.5 meV/Å
point 12
DAV:  15    -0.289560254893E+03    0.33826E-07   -0.82602E-07  2040   0.138E-02
   1 F= -.28956025E+03 E0= -.28956025E+03  d E =-.496903E-11
  in kB      -2.88754    -4.23707   -46.76746     0.04968     1.14464     0.00276
  largest force 58.6 meV/Å
point 13
DAV:  17    -0.289549472201E+03    0.12022E-05   -0.23422E-06  2256   0.141E-02
   1 F= -.28954947E+03 E0= -.28954947E+03  d E =-.145079E-20
  in kB      -3.18117    -3.15127   -45.92963     0.12547     2.93456    -0.08091
  largest force 387.4 meV/Å
point 14
DAV:  16    -0.289586605014E+03    0.31184E-06   -0.69069E-06  3224   0.242E-02
   1 F= -.28958661E+03 E0= -.28958661E+03  d E =-.134151E-10
  in kB      -3.36720    -3.43433   -45.03014     0.08208     0.37853     0.04818
  largest force 67.9 meV/Å
point 15
DAV:  15    -0.289590368220E+03   -0.52714E-07   -0.57240E-07  1952   0.141E-02
   1 F= -.28959037E+03 E0= -.28959037E+03  d E =-.195805E-23
  in kB      -3.60064    -3.68078   -43.64699     0.12240     0.35995     0.07033
  largest force 154.6 meV/Å
point 16
DAV:  12    -0.289588710871E+03    0.44438E-06   -0.23901E-06  2376   0.260E-02
   1 F= -.28958871E+03 E0= -.28958871E+03  d E =-.108424E-18
  in kB      -3.83027    -3.91457   -42.81632     0.04549     0.24420     0.07714
  largest force 73.3 meV/Å
point 17
DAV:  13    -0.289598396897E+03    0.10871E-05   -0.15723E-06  2104   0.173E-02
   1 F= -.28959840E+03 E0= -.28959840E+03  d E =-.473708E-21
  in kB      -3.82541    -3.21488   -42.69066     0.05108    -0.42122     0.08626
  largest force 26.7 meV/Å
point 18
DAV:  11    -0.289599795342E+03    0.91378E-06   -0.13962E-06  1912   0.136E-02
   1 F= -.28959980E+03 E0= -.28959980E+03  d E =-.207271E-20
  in kB      -3.54467    -3.44024   -42.99475     0.03441    -0.19743     0.09097
  largest force 17.1 meV/Å
```

The last point's cell, positions and forces are:

```
  volume of cell :      493.34
      direct lattice vectors                 reciprocal lattice vectors
     5.997499305 -0.011154982 -0.006641693     0.166737261  0.000417765  0.000293037
     0.016951422 -6.474237421 -0.415395020    -0.000287550 -0.154441861 -0.000268653
     0.022271781  0.022057324-12.704030830    -0.000077768  0.005049705 -0.078706543

 POSITION                                       TOTAL-FORCE (eV/Angst)
 -----------------------------------------------------------------------------------
      4.49998     -0.28391     -4.80549         0.000276      0.009887     -0.009276
      3.10553     -4.34074     -5.13530        -0.001668      0.011462     -0.012515
      4.52576     -3.37863     -2.96675        -0.000972      0.001437      0.007296
      1.51097     -3.08471    -10.15932         0.000972     -0.001437     -0.007296
      5.96906     -6.00519     -2.67117        -0.001715      0.003901     -0.000235
      2.97035     -0.46420    -10.45604         0.000310     -0.002544     -0.001523
      0.06766     -0.45814    -10.45490         0.001715     -0.003901      0.000235
      3.06638     -5.99913     -2.67003        -0.000310      0.002544      0.001523
      4.54018     -5.18971    -12.85094         0.000135     -0.000535     -0.003679
      1.49654     -1.27363     -0.27513        -0.000135      0.000535      0.003679
      5.93597     -4.34761     -5.14112         0.000104      0.001939      0.006627
      2.93119     -2.12259     -7.99077         0.001668     -0.011462      0.012515
      0.10075     -2.11572     -7.98494        -0.000104     -0.001939     -0.006627
      1.54255     -5.18657    -12.81598        -0.000675     -0.000165      0.001899
      4.49417     -1.27677     -0.31009         0.000675      0.000165     -0.001899
      1.53674     -6.17943     -8.32057        -0.000276     -0.009887      0.009276
      3.01836     -3.23167     -6.56303        -0.000000      0.000000     -0.000000
      0.01961     -3.22609     -6.55971        -0.000000      0.000000     -0.000000
      4.51111     -1.90755     -4.00115        -0.000663     -0.008074      0.006762
      1.52562     -4.55578     -9.12492         0.000663      0.008074     -0.006762
      2.99875     -0.00558     -0.00332        -0.000000      0.000000     -0.000000
      0.00000      0.00000     -0.00000        -0.000000      0.000000     -0.000000
      1.51751     -1.23019     -9.41361        -0.001789      0.002608      0.003610
      4.51921     -5.23315     -3.71246         0.001789     -0.002608     -0.003610
      4.53271     -6.20564     -8.39898         0.001208     -0.002616     -0.002471
      1.50401     -0.25769     -4.72709        -0.001208      0.002616      0.002471
      1.52464     -3.38192     -2.19708         0.001712     -0.000696     -0.000042
      4.51208     -3.08141    -10.92899        -0.001712      0.000696      0.000042
 -----------------------------------------------------------------------------------
    total drift:                               -0.000000     -0.000000     -0.000000
```

The levels, in eV, are:

```
on the mesh  k = 0.0000 0.3333 0.5000  highest filled 1.0321  lowest empty 3.7958
on the mesh  k = 0.0000 0.0000 0.0000  highest filled 1.0186  lowest empty 3.3626
```

The gap is 3.3626 − 1.0321 = 2.3305 eV.

The table follows the longest of each kind of bond that the unstrained crystal has, which are the contacts within 1.2 times an atom's nearest distance and under 1 Å longer than the sum of the covalent radii, or else under 1.1 times that sum, counting only a cation's distances to anions. Together, the steps are:

| strain (%) | stress (GPa) | energy (meV/atom) | volume (Å³/atom) | space group | gap on the mesh (eV) | longest Cs–F (Å) | longest Cu–F (Å) | longest Zn–F (Å) |
| --- | --- | --- | --- | --- | --- | --- | --- | --- |
| 0.00 | 0.009 | 0.00 | 16.091 | P-1 | 1.775 | 3.301 | 1.854 | 2.123 |
| 3.00 | 1.305 | 2.01 | 16.328 | P-1 | 1.906 | 3.433 | 1.845 | 2.121 |
| 6.09 | 2.363 | 7.62 | 16.584 | P-1 | 2.043 | 3.586 | 1.837 | 2.120 |
| 9.27 | 2.928 | 15.88 | 16.832 | P-1 | 2.204 | 3.798 | 1.828 | 2.127 |
| 12.57 | 2.992 | 25.00 | 16.972 | P-1 | 2.321 | 4.182 | 1.818 | 2.134 |
| 15.95 | 2.999 | 34.43 | 17.099 | P-1 | 2.346 | 4.392 | 1.816 | 2.154 |
| 19.44 | 3.667 | 44.79 | 17.317 | P-1 | 2.326 | 4.554 | 1.815 | 2.206 |
| 23.03 | 4.182 | 57.53 | 17.436 | P-1 | 2.302 | 4.710 | 1.814 | 2.261 |
| 26.77 | 3.958 | 69.49 | 17.619 | P-1 | 2.330 | 4.750 | 1.812 | 2.303 |

In the relaxed steps the other five stresses stay within 0.242 GPa of the unstrained cell's. The first step's rise in stress over its strain is 43.2 GPa, where the elastic tensor, calculated separately, gives 48.0 for a very small one. The work of a step is the mean of stress times volume at its two ends, times its logarithmic strain, summed over the components. Up to step 7 that comes to 56.5 meV per atom, against a rise in energy of 57.5.

The highest stress is 4.18 GPa, at step 7, so the peak lies at a strain between 19.4 and 26.8%. The curve doesn't bend steadily downwards before it, so the steps set no upper limit, and the strength is at least that. At step 8 the bond that has stretched most in proportion, which need not be the longest, is Cs–F, from 2.91 Å at rest to 4.57.

### The pull along [0 1 0]

In Cartesian axes the pull is along (0.00, 1.00, 0.00). Each step adds a strain of 3% to the last cell.

Step 1:

```
point 1
DAV:  13    -0.291456447499E+03   -0.68994E-06   -0.11388E-06  2064   0.193E-02
   1 F= -.29145645E+03 E0= -.29145645E+03  d E =-.101876E-23
  in kB      -3.16434   -23.77974    -2.81018     0.03223    -0.31267     0.06912
  largest force 25.1 meV/Å
point 2
DAV:  12    -0.291457679780E+03   -0.12736E-05   -0.28449E-06  2360   0.178E-02
   1 F= -.29145768E+03 E0= -.29145768E+03  d E =-.687340E-18
  in kB      -3.98628   -24.92268    -3.83865     0.03446     0.16095     0.06755
  largest force 8.5 meV/Å
```

The last point's cell, positions and forces are:

```
  volume of cell :      454.48
      direct lattice vectors                 reciprocal lattice vectors
     6.127463468  0.002172683  0.002390956     0.163199584  0.000082336  0.000139235
     0.003790194 -7.462023998 -0.029911220     0.000050920 -0.133976793 -0.008751310
     0.008150441  0.649090754 -9.937104940     0.000039114  0.000403297 -0.100606556

 POSITION                                       TOTAL-FORCE (eV/Angst)
 -----------------------------------------------------------------------------------
      4.59708     -0.21297     -3.52262         0.001032     -0.007698      0.003519
      3.19778     -5.01784     -4.13190         0.002817     -0.001210     -0.006273
      4.60137     -3.64944     -2.09906        -0.002300      0.001930     -0.002326
      1.53803     -3.16132     -7.86556         0.002300     -0.001930      0.002326
      6.04654     -6.15133     -1.56964        -0.000491      0.003731      0.000789
      2.98602     -0.65875     -8.39455        -0.000566     -0.004459     -0.001829
      0.09287     -0.65943     -8.39498         0.000491     -0.003731     -0.000789
      3.15338     -6.15201     -1.57007         0.000566      0.004459      0.001829
      4.60696     -5.83063     -9.07144         0.000297      0.000975      0.000482
      1.53245     -0.98013     -0.89318        -0.000297     -0.000975     -0.000482
      5.99972     -5.01862     -4.13525         0.000461     -0.002289     -0.002193
      2.94162     -1.79293     -5.83272        -0.002817      0.001210      0.006273
      0.13969     -1.79214     -5.82938        -0.000461      0.002289      0.002193
      1.54323     -5.67726     -9.19516        -0.000353     -0.000385      0.000880
      4.59617     -1.13350     -0.76947         0.000353      0.000385     -0.000880
      1.54233     -6.59779     -6.44201        -0.001032      0.007698     -0.003519
      3.06970     -3.40538     -4.98231        -0.000000     -0.000000      0.000000
      0.00597     -3.40647     -4.98351        -0.000000     -0.000000      0.000000
      4.59845     -1.96557     -2.88257         0.001346      0.001369      0.000870
      1.54096     -4.84519     -7.08206        -0.001346     -0.001369     -0.000870
      3.06373      0.00109      0.00120        -0.000000     -0.000000     -0.000000
      0.00000      0.00000      0.00000        -0.000000     -0.000000      0.000000
      1.53933     -1.17524     -7.20376         0.000272      0.007020      0.001666
      4.60007     -5.63552     -2.76086        -0.000272     -0.007020     -0.001666
      4.60444     -6.75401     -6.33236         0.001975     -0.001384     -0.001859
      1.53496     -0.05675     -3.63226        -0.001975      0.001384      0.001859
      1.53466     -3.82267     -1.23247         0.001244     -0.000896      0.003965
      4.60474     -2.98809     -8.73215        -0.001244      0.000896     -0.003965
 -----------------------------------------------------------------------------------
    total drift:                                0.000000      0.000000     -0.000000
```

The levels, in eV, are:

```
on the mesh  k = 0.0000 0.0000 0.0000  highest filled 2.2246  lowest empty 3.9423
```

The gap is 3.9423 − 2.2246 = 1.7177 eV.

Step 2:

```
point 1
DAV:  13    -0.291193523977E+03    0.14548E-06   -0.13296E-06  2112   0.212E-02
   1 F= -.29119352E+03 E0= -.29119352E+03  d E =-.200380E-16
  in kB      -3.51156   -42.79385    -2.21414     0.06765    -0.51979     0.07205
  largest force 39.3 meV/Å
point 2
DAV:  15    -0.291198850873E+03   -0.49771E-06   -0.48018E-07  1840   0.136E-02
   1 F= -.29119885E+03 E0= -.29119885E+03  d E =-.126551E-11
  in kB      -4.08943   -43.95078    -3.45207     0.05673     0.45087     0.03059
  largest force 15.8 meV/Å
point 3
DAV:  11    -0.291199416621E+03   -0.64425E-07   -0.14260E-06  1952   0.183E-02
   1 F= -.29119942E+03 E0= -.29119942E+03  d E =-.573155E-11
  in kB      -3.85796   -43.60069    -3.57578     0.06525     0.24183     0.05556
  largest force 8.3 meV/Å
```

The last point's cell, positions and forces are:

```
  volume of cell :      458.74
      direct lattice vectors                 reciprocal lattice vectors
     6.072853779  0.000987868  0.001835684     0.164667163  0.000112962  0.000154955
     0.005326838 -7.685978234 -0.057639714     0.000023684 -0.130044272 -0.008369731
     0.008810394  0.632251237 -9.823546404     0.000030632  0.000763057 -0.101747093

 POSITION                                       TOTAL-FORCE (eV/Angst)
 -----------------------------------------------------------------------------------
      4.55632     -0.25759     -3.45523         0.000008     -0.001760     -0.001623
      3.17457     -5.16165     -4.12138         0.000578      0.000256     -0.001809
      4.56019     -3.73853     -2.10186        -0.000288     -0.002563     -0.003126
      1.52680     -3.31421     -7.77749         0.000288      0.002563      0.003126
      5.99982     -6.31264     -1.57027         0.003626     -0.005178     -0.003860
      2.96663     -0.73974     -8.30806         0.002800      0.004280      0.000856
      0.08717     -0.74010     -8.30908        -0.003626      0.005178      0.003860
      3.12036     -6.31300     -1.57129        -0.002800     -0.004280     -0.000856
      4.56842     -6.05230     -8.98222         0.000037     -0.001465      0.000754
      1.51857     -1.00044     -0.89713        -0.000037      0.001465     -0.000754
      5.94683     -5.16104     -4.12129         0.000027     -0.003063     -0.000639
      2.91242     -1.89109     -5.75797        -0.000578     -0.000256      0.001809
      0.14016     -1.89170     -5.75806        -0.000027      0.003063      0.000639
      1.53209     -5.91741     -9.11257        -0.000275     -0.001566     -0.000473
      4.55490     -1.13533     -0.76678         0.000275      0.001566      0.000473
      1.53067     -6.79515     -6.42412        -0.000008      0.001760      0.001623
      3.04350     -3.52637     -4.93968         0.000000     -0.000000      0.000000
      0.00707     -3.52686     -4.94059         0.000000     -0.000000      0.000000
      4.55764     -2.02773     -2.85111         0.000796     -0.000826     -0.001864
      1.52935     -5.02501     -7.02824        -0.000796      0.000826      0.001864
      3.03643      0.00049      0.00092        -0.000000     -0.000000      0.000000
      0.00000      0.00000      0.00000        -0.000000     -0.000000      0.000000
      1.52649     -1.27689     -7.13182         0.000193     -0.001578     -0.002891
      4.56050     -5.77585     -2.74753        -0.000193      0.001578      0.002891
      4.56650     -7.01978     -6.27438        -0.000008     -0.002594     -0.000421
      1.52050     -0.03296     -3.60497         0.000008      0.002594      0.000421
      1.52197     -3.92696     -1.24356         0.001264     -0.004242     -0.007071
      4.56502     -3.12578     -8.63580        -0.001264      0.004242      0.007071
 -----------------------------------------------------------------------------------
    total drift:                                0.000000     -0.000000     -0.000000
```

The levels, in eV, are:

```
on the mesh  k = 0.0000 0.0000 0.0000  highest filled 2.1669  lowest empty 3.8416
```

The gap is 3.8416 − 2.1669 = 1.6747 eV.

Step 3:

```
point 1
DAV:  14    -0.290842862430E+03   -0.12209E-05   -0.17696E-06  2344   0.267E-02
   1 F= -.29084286E+03 E0= -.29084286E+03  d E =-.565961E-16
  in kB      -3.60316   -47.05805    -2.80139     0.08518     0.91523     0.06611
  largest force 96.5 meV/Å
point 2
DAV:  15    -0.290850274043E+03   -0.86505E-06   -0.60250E-07  1840   0.129E-02
   1 F= -.29085027E+03 E0= -.29085027E+03  d E =-.546844E-29
  in kB      -3.74370   -44.25822    -3.64775     0.08731    -0.03262     0.05454
  largest force 13.7 meV/Å
point 3
DAV:  15    -0.290851720034E+03   -0.76637E-06   -0.68335E-07  1840   0.207E-02
   1 F= -.29085172E+03 E0= -.29085172E+03  d E =-.501768E-27
  in kB      -3.82129   -42.53084    -3.85421     0.07415     0.06578     0.08746
  largest force 14.0 meV/Å
point 4
DAV:  14    -0.290851810186E+03    0.43651E-06   -0.31066E-07  1840   0.798E-03
   1 F= -.29085181E+03 E0= -.29085181E+03  d E =-.639226E-26
  in kB      -3.84997   -42.94846    -3.76939     0.08495     0.07676     0.06030
  largest force 3.6 meV/Å
```

The last point's cell, positions and forces are:

```
  volume of cell :      463.93
      direct lattice vectors                 reciprocal lattice vectors
     6.020221744 -0.000128497  0.001381416     0.166106803  0.000141031  0.000168530
     0.006774865 -7.916519092 -0.052687042    -0.000000740 -0.126261430 -0.008521651
     0.009314312  0.656693821 -9.729934703     0.000023587  0.000683718 -0.102729444

 POSITION                                       TOTAL-FORCE (eV/Angst)
 -----------------------------------------------------------------------------------
      4.51943     -0.54952     -3.52836        -0.000313     -0.001499     -0.001960
      3.14739     -5.24272     -4.01978        -0.000664      0.000085     -0.000138
      4.51986     -3.87050     -1.92697         0.000489     -0.000154      0.000767
      1.51645     -3.38946     -7.85427        -0.000489      0.000154     -0.000767
      5.95141     -6.55350     -1.60006         0.000868     -0.000969      0.000563
      2.94280     -0.70743     -8.18002         0.000587      0.000376     -0.000542
      0.08491     -0.70645     -8.18118        -0.000868      0.000969     -0.000563
      3.09351     -6.55253     -1.60122        -0.000587     -0.000376      0.000542
      4.53096     -6.21675     -8.90614        -0.000012      0.000512      0.000357
      1.50535     -1.04320     -0.87510         0.000012     -0.000512     -0.000357
      5.90701     -5.23920     -4.01207         0.000722      0.000938     -0.001777
      2.88892     -2.01724     -5.76146         0.000664     -0.000085      0.000138
      0.12930     -2.02075     -5.76917        -0.000722     -0.000938      0.001777
      1.52126     -6.10622     -9.03913         0.000211     -0.000659     -0.000657
      4.51505     -1.15374     -0.74211        -0.000211      0.000659      0.000657
      1.51688     -6.71044     -6.25288         0.000313      0.001499      0.001960
      3.01816     -3.62998     -4.89062         0.000000      0.000000      0.000000
      0.00804     -3.62991     -4.89131         0.000000      0.000000      0.000000
      4.51962     -2.22631     -2.81431        -0.000233     -0.003616      0.000269
      1.51669     -5.03364     -6.96693         0.000233      0.003616     -0.000269
      3.01011     -0.00006      0.00069         0.000000      0.000000      0.000000
      0.00000      0.00000      0.00000         0.000000      0.000000      0.000000
      1.51303     -1.44836     -7.13307         0.000617      0.000289     -0.001461
      4.52328     -5.81160     -2.64817        -0.000617     -0.000289      0.001461
      4.52798     -7.20158     -6.17469        -0.000142     -0.000950     -0.000332
      1.50833     -0.05838     -3.60655         0.000142      0.000950      0.000332
      1.51040     -4.10250     -1.27428        -0.000323      0.000063      0.001087
      4.52591     -3.15745     -8.50696         0.000323     -0.000063     -0.001087
 -----------------------------------------------------------------------------------
    total drift:                                0.000000      0.000000      0.000000
```

The levels, in eV, are:

```
on the mesh  k = 0.0000 0.0000 0.5000  highest filled 2.0364  lowest empty 3.9290
on the mesh  k = 0.0000 0.0000 0.0000  highest filled 2.0302  lowest empty 3.7644
```

The gap is 3.7644 − 2.0364 = 1.7280 eV.

Step 4:

```
point 1
DAV:  12    -0.290504218090E+03    0.68445E-06   -0.38200E-06  2680   0.260E-02
   1 F= -.29050422E+03 E0= -.29050422E+03  d E =-.536747E-18
  in kB      -3.05189   -40.56563    -2.46745     0.07158     0.94301     0.04951
  largest force 71.8 meV/Å
point 2
DAV:  16    -0.290517064126E+03   -0.79471E-06   -0.62676E-07  1920   0.174E-02
   1 F= -.29051706E+03 E0= -.29051706E+03  d E =-.115587E-25
  in kB      -5.15321   -43.60479    -4.08777     0.06484    -0.13513     0.09073
  largest force 92.5 meV/Å
point 3
DAV:  16    -0.290523328598E+03   -0.15185E-06   -0.14303E-06  1840   0.135E-02
   1 F= -.29052333E+03 E0= -.29052333E+03  d E =-.334260E-20
  in kB      -3.80751   -42.38344    -3.58498     0.07539    -0.03882     0.06701
  largest force 28.6 meV/Å
point 4
DAV:  11    -0.290523601485E+03    0.79856E-06   -0.10239E-06  1864   0.120E-02
   1 F= -.29052360E+03 E0= -.29052360E+03  d E =-.711254E-20
  in kB      -3.49723   -42.38570    -3.35590     0.08149     0.09270     0.07135
  largest force 7.5 meV/Å
```

The last point's cell, positions and forces are:

```
  volume of cell :      471.40
      direct lattice vectors                 reciprocal lattice vectors
     5.994497403 -0.000137368  0.001486200     0.166819619  0.000136483  0.000166137
     0.006761089 -8.154270143 -0.090072313    -0.000000818 -0.122546449 -0.008028581
     0.009080888  0.631356927 -9.636890937     0.000025735  0.001145416 -0.103692841

 POSITION                                       TOTAL-FORCE (eV/Angst)
 -----------------------------------------------------------------------------------
      4.49982     -0.80968     -3.59507         0.000304      0.000114     -0.002260
      3.12725     -5.35819     -3.96491         0.000131      0.000306      0.000174
      4.50266     -4.03019     -1.83839        -0.000236     -0.000048      0.001042
      1.50768     -3.49286     -7.88709         0.000236      0.000048     -0.001042
      5.92469     -6.81199     -1.67027         0.000894      0.000448     -0.002547
      2.92844     -0.71209     -8.05526         0.000906     -0.000316      0.002642
      0.08565     -0.71106     -8.05521        -0.000894     -0.000448      0.002547
      3.08190     -6.81096     -1.67022        -0.000906      0.000316     -0.002642
      4.51156     -6.45262     -8.87525        -0.000072      0.001771      0.001186
      1.49878     -1.07043     -0.85023         0.000072     -0.001771     -0.001186
      5.88209     -5.35778     -3.96347        -0.000097      0.000223      0.000590
      2.88309     -2.16486     -5.76057        -0.000131     -0.000306     -0.000174
      0.12825     -2.16528     -5.76201         0.000097     -0.000223     -0.000590
      1.51441     -6.35196     -8.99920        -0.000114      0.001417      0.000911
      4.49593     -1.17109     -0.72628         0.000114     -0.001417     -0.000911
      1.51052     -6.71337     -6.13041        -0.000304     -0.000114      0.002260
      3.00517     -3.76153     -4.86274         0.000000      0.000000     -0.000000
      0.00792     -3.76146     -4.86348         0.000000     -0.000000     -0.000000
      4.50102     -2.42695     -2.79909        -0.000060      0.000195      0.000145
      1.50932     -5.09610     -6.92639         0.000060     -0.000195     -0.000145
      2.99725     -0.00007      0.00074         0.000000      0.000000     -0.000000
      0.00000      0.00000      0.00000         0.000000     -0.000000     -0.000000
      1.50665     -1.58925     -7.11555         0.001097     -0.006466     -0.003712
      4.50369     -5.93380     -2.60992        -0.001097      0.006466      0.003712
      4.50815     -7.39595     -6.12576        -0.000127      0.000158     -0.000430
      1.50219     -0.12710     -3.59972         0.000127     -0.000158      0.000430
      1.50461     -4.35414     -1.30710        -0.000195     -0.002270      0.000232
      4.50573     -3.16891     -8.41837         0.000195      0.002270     -0.000232
 -----------------------------------------------------------------------------------
    total drift:                                0.000000      0.000000     -0.000000
```

The levels, in eV, are:

```
on the mesh  k = 0.0000 0.0000 0.5000  highest filled 1.8882  lowest empty 3.8770
on the mesh  k = 0.0000 0.0000 0.0000  highest filled 1.8731  lowest empty 3.6983
```

The gap is 3.6983 − 1.8882 = 1.8101 eV.

The table follows the longest of each kind of bond that the unstrained crystal has, which are the contacts within 1.2 times an atom's nearest distance and under 1 Å longer than the sum of the covalent radii, or else under 1.1 times that sum, counting only a cation's distances to anions. Together, the steps are:

| strain (%) | stress (GPa) | energy (meV/atom) | volume (Å³/atom) | space group | gap on the mesh (eV) | longest Cs–F (Å) | longest Cu–F (Å) | longest Zn–F (Å) |
| --- | --- | --- | --- | --- | --- | --- | --- | --- |
| 0.00 | 0.010 | 0.00 | 16.091 | P-1 | 1.775 | 3.301 | 1.854 | 2.123 |
| 3.00 | 2.121 | 3.13 | 16.231 | P21/m | 1.718 | 3.304 | 1.866 | 2.188 |
| 6.09 | 3.993 | 12.36 | 16.384 | P21/m | 1.675 | 3.290 | 1.870 | 2.299 |
| 9.27 | 3.932 | 24.77 | 16.569 | P-1 | 1.728 | 3.307 | 1.868 | 2.814 |
| 12.55 | 3.881 | 36.49 | 16.836 | P-1 | 1.810 | 3.355 | 1.869 | 3.215 |

In the relaxed steps the other five stresses stay within 0.031 GPa of the unstrained cell's. The first step's rise in stress over its strain is 70.4 GPa, where the elastic tensor, calculated separately, gives 70.5 for a very small one. The work of a step is the mean of stress times volume at its two ends, times its logarithmic strain, summed over the components. Up to step 2 that comes to 12.3 meV per atom, against a rise in energy of 12.4.

The highest stress is 3.99 GPa, at step 2, so the peak lies at a strain between 3.0 and 9.3%. If the curve bends downwards, no step rises by more than the one before it, so the peak is at most 2 × 3.993 − 2.121 = 5.86 GPa. The strength is then 3.99 to 5.86 GPa. At step 3 the bond that has stretched most in proportion, which need not be the longest, is Zn–F, from 2.12 Å at rest to 2.81.

### The pull along [1 0 0]

In Cartesian axes the pull is along (1.00, 0.00, 0.00). Each step adds a strain of 3% to the last cell. Step 4, where the stress falls, started without a guess.

Step 1:

```
point 1
DAV:  13    -0.291483202684E+03   -0.91767E-06   -0.80794E-06  3784   0.243E-02
   1 F= -.29148320E+03 E0= -.29148320E+03  d E =-.117719E-17
  in kB     -17.05483    -2.47451    -2.60347     0.00441    -0.07860     0.11575
  largest force 22.7 meV/Å
point 2
DAV:  11    -0.291484600721E+03   -0.11765E-05   -0.77177E-06  3000   0.214E-02
   1 F= -.29148460E+03 E0= -.29148460E+03  d E =-.397238E-17
  in kB     -17.62271    -3.64096    -3.67146    -0.01148    -0.17773     0.01876
  largest force 17.5 meV/Å
point 3
DAV:  13    -0.291484790600E+03   -0.40579E-06   -0.85013E-07  1840   0.160E-02
   1 F= -.29148479E+03 E0= -.29148479E+03  d E =-.282546E-15
  in kB     -18.01091    -4.28086    -4.33165     0.02622    -0.18786     0.06592
  largest force 14.9 meV/Å
point 4
DAV:  13    -0.291485066744E+03    0.50466E-06   -0.31338E-07  1840   0.118E-02
   1 F= -.29148507E+03 E0= -.29148507E+03  d E =-.166171E-14
  in kB     -18.09889    -4.34640    -4.38176     0.03353    -0.10509     0.06999
  largest force 9.1 meV/Å
point 5
DAV:  15    -0.291483599393E+03    0.12194E-05   -0.11828E-06  1888   0.115E-02
   1 F= -.29148360E+03 E0= -.29148360E+03  d E =-.457509E-13
  in kB     -17.21260    -2.94831    -2.81771     0.04575     0.22133     0.03539
  largest force 14.1 meV/Å
point 6
DAV:  14    -0.291485260684E+03   -0.77757E-06   -0.51301E-07  1840   0.188E-02
   1 F= -.29148526E+03 E0= -.29148526E+03  d E =-.136781E-13
  in kB     -17.78111    -3.71204    -3.79876     0.02779    -0.03401     0.07577
  largest force 2.3 meV/Å
```

The last point's cell, positions and forces are:

```
  volume of cell :      457.80
      direct lattice vectors                 reciprocal lattice vectors
     6.372310743 -0.002744935  0.000535139     0.156929023  0.000217939  0.000190023
     0.009972825 -7.195240324  0.016304961    -0.000059073 -0.139002522 -0.009565426
     0.011137699  0.687188124 -9.986125421     0.000008313 -0.000226946 -0.100154546

 POSITION                                       TOTAL-FORCE (eV/Angst)
 -----------------------------------------------------------------------------------
      4.77990     -0.20208     -3.58750         0.000568     -0.000716     -0.000238
      3.36901     -4.84446     -4.11103         0.001067     -0.000552     -0.001629
      4.79394     -3.55252     -2.03672        -0.001247     -0.000569     -0.001636
      1.59948     -2.95827     -7.93256         0.001247      0.000569      0.001636
      6.26469     -5.96366     -1.54975        -0.000322      0.000765     -0.000091
      3.07737     -0.55115     -8.42086         0.000205     -0.000253      0.000427
      0.12873     -0.54713     -8.41954         0.000322     -0.000765      0.000091
      3.31605     -5.95965     -1.54843        -0.000205      0.000253     -0.000427
      4.80121     -5.57086     -9.09380        -0.000159     -0.000414      0.001193
      1.59221     -0.93994     -0.87548         0.000159      0.000414     -0.001193
      6.21417     -4.84626     -4.11109         0.001141      0.000211      0.001566
      3.02441     -1.66634     -5.85826        -0.001067      0.000552      0.001629
      0.17925     -1.66453     -5.85819        -0.001141     -0.000211     -0.001566
      1.61576     -5.39458     -9.22316        -0.000174      0.000437      0.001004
      4.77766     -1.11622     -0.74613         0.000174     -0.000437     -0.001004
      1.61352     -6.30871     -6.38178        -0.000568      0.000716      0.000238
      3.19671     -3.25540     -4.98464        -0.000000     -0.000000     -0.000000
      0.01056     -3.25403     -4.98491        -0.000000     -0.000000     -0.000000
      4.78570     -1.91485     -2.88433         0.000245      0.001295     -0.001890
      1.60772     -4.59595     -7.08496        -0.000245     -0.001295      0.001890
      3.18616     -0.00137      0.00027        -0.000000     -0.000000      0.000000
      0.00000      0.00000      0.00000        -0.000000     -0.000000     -0.000000
      1.60285     -1.04178     -7.23220         0.000542     -0.000439     -0.000238
      4.79057     -5.46902     -2.73709        -0.000542      0.000439      0.000238
      4.79720     -6.46457     -6.33901         0.000289      0.000725     -0.000403
      1.59623     -0.04623     -3.63027        -0.000289     -0.000725      0.000403
      1.60199     -3.71902     -1.19559         0.000214      0.000185     -0.000432
      4.79143     -2.79178     -8.77369        -0.000214     -0.000185      0.000432
 -----------------------------------------------------------------------------------
    total drift:                               -0.000000     -0.000000      0.000000
```

The levels, in eV, are:

```
on the mesh  k = 0.0000 0.0000 0.0000  highest filled 2.2074  lowest empty 3.9506
```

The gap is 3.9506 − 2.2074 = 1.7432 eV.

Step 2:

```
point 1
DAV:  14    -0.291261960268E+03    0.71992E-06   -0.13692E-06  2312   0.263E-02
   1 F= -.29126196E+03 E0= -.29126196E+03  d E =-.572407E-15
  in kB     -39.90842   -15.12394   -14.75926     0.04197     0.56274     0.08405
  largest force 184.6 meV/Å
point 2
DAV:  12    -0.291311410365E+03   -0.71851E-06   -0.12278E-05  3184   0.448E-02
   1 F= -.29131141E+03 E0= -.29131141E+03  d E =-.145621E-18
  in kB     -29.63863    -4.20736    -4.07520     0.04398     0.33696     0.00404
  largest force 19.1 meV/Å
point 3
DAV:  12    -0.291312116738E+03    0.10393E-05   -0.10485E-06  1968   0.172E-02
   1 F= -.29131212E+03 E0= -.29131212E+03  d E =-.254486E-18
  in kB     -29.35040    -3.18187    -3.24811    -0.01148    -0.01499     0.18870
  largest force 13.4 meV/Å
point 4
DAV:  12    -0.291312279471E+03    0.70071E-07   -0.74032E-07  1840   0.223E-02
   1 F= -.29131228E+03 E0= -.29131228E+03  d E =-.260375E-19
  in kB     -29.79590    -3.71105    -3.72589     0.06654     0.02616    -0.00806
  largest force 7.4 meV/Å
```

The last point's cell, positions and forces are:

```
  volume of cell :      465.01
      direct lattice vectors                 reciprocal lattice vectors
     6.563480244 -0.007829040  0.001275639     0.152358565  0.000338858  0.000174887
     0.015866648 -7.149930162  0.030828755    -0.000164952 -0.139904667 -0.009925197
     0.009813794  0.703174452 -9.912046077     0.000019095 -0.000435092 -0.100918191

 POSITION                                       TOTAL-FORCE (eV/Angst)
 -----------------------------------------------------------------------------------
      4.92124     -0.19907     -3.56048        -0.000712     -0.001100      0.000721
      3.51335     -4.81832     -4.08172         0.001274     -0.001905      0.000023
      4.94178     -3.54106     -1.99917        -0.000394     -0.000356      0.002053
      1.64738     -2.91353     -7.88077         0.000394      0.000356     -0.002053
      6.43745     -5.92153     -1.51612         0.001385      0.001920     -0.000007
      3.14772     -0.53901     -8.36402         0.000263     -0.001579     -0.000137
      0.15171     -0.53306     -8.36382        -0.001385     -0.001920      0.000007
      3.44144     -5.91557     -1.51592        -0.000263      0.001579      0.000137
      4.95020     -5.53306     -9.01052         0.000507      0.000412      0.000345
      1.63896     -0.92153     -0.86942        -0.000507     -0.000412     -0.000345
      6.37221     -4.82160     -4.07743        -0.001024     -0.001512      0.000454
      3.07581     -1.63626     -5.79822        -0.001274      0.001905     -0.000023
      0.21695     -1.63298     -5.80251         0.001024      0.001512     -0.000454
      1.66975     -5.35284     -9.15005         0.000608      0.000724     -0.000151
      4.91941     -1.10175     -0.72989        -0.000608     -0.000724      0.000151
      1.66792     -6.25552     -6.31946         0.000712      0.001100     -0.000721
      3.29458     -3.22729     -4.93997         0.000000     -0.000000      0.000000
      0.01284     -3.22338     -4.94061        -0.000000     -0.000000      0.000000
      4.92749     -1.90850     -2.85472         0.007369     -0.000170     -0.000902
      1.66167     -4.54608     -7.02522        -0.007369      0.000170      0.000902
      3.28174     -0.00391      0.00064        -0.000000     -0.000000      0.000000
      0.00000      0.00000      0.00000         0.000000     -0.000000      0.000000
      1.64884     -1.00946     -7.18204        -0.000806      0.002640     -0.003320
      4.94032     -5.44513     -2.69790         0.000806     -0.002640      0.003320
      4.94621     -6.45061     -6.28320        -0.000719      0.000298     -0.000275
      1.64295     -0.00398     -3.59675         0.000719     -0.000298      0.000275
      1.65723     -3.70598     -1.16528        -0.005021     -0.001295      0.000917
      4.93193     -2.74860     -8.71466         0.005021      0.001295     -0.000917
 -----------------------------------------------------------------------------------
    total drift:                                0.000000      0.000000      0.000000
```

The levels, in eV, are:

```
on the mesh  k = 0.0000 0.0000 0.0000  highest filled 2.1541  lowest empty 3.8570
```

The gap is 3.8570 − 2.1541 = 1.7029 eV.

Step 3:

```
point 1
DAV:  14    -0.290992131583E+03    0.45541E-06   -0.17920E-06  2304   0.314E-02
   1 F= -.29099213E+03 E0= -.29099213E+03  d E =-.103331E-26
  in kB     -49.66927   -14.55592   -14.10430     0.10316     0.91958     0.01038
  largest force 167.3 meV/Å
point 2
DAV:  11    -0.291038535163E+03    0.11829E-06   -0.13841E-05  4144   0.621E-02
   1 F= -.29103854E+03 E0= -.29103854E+03  d E =-.525570E-20
  in kB     -40.85453    -4.81895    -4.28450     0.02866     0.05693    -0.00373
  largest force 21.8 meV/Å
point 3
DAV:  13    -0.291039484067E+03    0.30103E-06   -0.95212E-07  1840   0.212E-02
   1 F= -.29103948E+03 E0= -.29103948E+03  d E =-.228669E-19
  in kB     -40.17603    -2.76774    -3.03094    -0.00282    -0.04757     0.05860
  largest force 7.4 meV/Å
point 4
DAV:  11    -0.291039704955E+03   -0.98050E-06   -0.28221E-06  2160   0.286E-02
   1 F= -.29103970E+03 E0= -.29103970E+03  d E =-.386515E-18
  in kB     -40.45308    -3.36400    -3.57553    -0.03301     0.06068     0.02917
  largest force 9.2 meV/Å
point 5
DAV:  13    -0.291039833496E+03    0.31289E-06   -0.11662E-06  1840   0.153E-02
   1 F= -.29103983E+03 E0= -.29103983E+03  d E =-.139565E-16
  in kB     -40.89756    -4.91072    -4.62622    -0.01630     0.30126     0.00513
  largest force 11.2 meV/Å
point 6
DAV:  11    -0.291040075278E+03   -0.12836E-06   -0.11072E-06  1856   0.192E-02
   1 F= -.29104008E+03 E0= -.29104008E+03  d E =-.266315E-16
  in kB     -40.57012    -4.45829    -4.17638     0.04836     0.22275     0.04963
  largest force 9.5 meV/Å
point 7
DAV:  13    -0.291038671551E+03    0.30890E-07   -0.30497E-06  2216   0.155E-02
   1 F= -.29103867E+03 E0= -.29103867E+03  d E =-.309102E-16
  in kB     -39.67540    -1.97009    -2.22814     0.38583    -0.36640     0.32132
  largest force 26.8 meV/Å
point 8
DAV:  12    -0.291040270211E+03   -0.71062E-06   -0.98386E-06  3448   0.228E-02
   1 F= -.29104027E+03 E0= -.29104027E+03  d E =-.103863E-15
  in kB     -40.26833    -3.54594    -3.51331     0.15420     0.02964     0.12461
  largest force 1.5 meV/Å
```

The last point's cell, positions and forces are:

```
  volume of cell :      472.49
      direct lattice vectors                 reciprocal lattice vectors
     6.760405748 -0.041097122 -0.015882225     0.147927955  0.001074752  0.000555706
     0.051498154 -7.107936182  0.038245745    -0.000879486 -0.140748835 -0.010156473
     0.031798226  0.709649747 -9.837109944    -0.000242252 -0.000548953 -0.101696258

 POSITION                                       TOTAL-FORCE (eV/Angst)
 -----------------------------------------------------------------------------------
      5.04590     -0.21801     -3.54079         0.000468     -0.000647     -0.000383
      3.70066     -4.80781     -4.06320        -0.000187     -0.001238     -0.000433
      5.17451     -3.55288     -1.97654         0.000953     -0.000553      0.000924
      1.66919     -2.88651     -7.83821        -0.000953      0.000553     -0.000924
      6.65218     -5.92567     -1.51369         0.000815     -0.000110      0.000837
      3.24123     -0.56412     -8.32508         0.000907      0.000536     -0.000088
      0.19152     -0.51372     -8.30106        -0.000815      0.000110     -0.000837
      3.60247     -5.87526     -1.48967        -0.000907     -0.000536      0.000088
      5.16966     -5.52434     -8.94559        -0.000617      0.000436      0.000278
      1.67404     -0.91504     -0.86916         0.000617     -0.000436     -0.000278
      6.56790     -4.83489     -4.07025         0.000562      0.000897      0.000080
      3.14304     -1.63158     -5.75155         0.000187      0.001238      0.000433
      0.27580     -1.60450     -5.74450        -0.000562     -0.000897     -0.000080
      1.79844     -5.32746     -9.08680        -0.000652     -0.000244      0.000171
      5.04527     -1.11193     -0.72795         0.000652      0.000244     -0.000171
      1.79780     -6.22137     -6.27396        -0.000468      0.000647      0.000383
      3.42185     -3.21969     -4.90737        -0.000000     -0.000000     -0.000000
      0.04165     -3.19914     -4.89943        -0.000000     -0.000000     -0.000000
      5.10154     -1.92485     -2.83653        -0.000073      0.001036     -0.001031
      1.74216     -4.51454     -6.97822         0.000073     -0.001036      0.001031
      3.38020     -0.02055     -0.00794        -0.000000     -0.000000     -0.000000
      0.00000      0.00000      0.00000        -0.000000     -0.000000      0.000000
      1.71827     -0.99670     -7.14254         0.000229      0.000034      0.000497
      5.12543     -5.44268     -2.67221        -0.000229     -0.000034     -0.000497
      5.14073     -6.47264     -6.24561        -0.000421     -0.000110     -0.000554
      1.70297      0.03326     -3.56913         0.000421      0.000110      0.000554
      1.73054     -3.70193     -1.14480        -0.000752      0.000010      0.000238
      5.11316     -2.73746     -8.66995         0.000752     -0.000010     -0.000238
 -----------------------------------------------------------------------------------
    total drift:                               -0.000000     -0.000000      0.000000
```

The levels, in eV, are:

```
on the mesh  k = 0.0000 0.0000 0.0000  highest filled 2.0984  lowest empty 3.7591
```

The gap is 3.7591 − 2.0984 = 1.6607 eV.

Step 4:

```
point 1
DAV:  15    -0.290630160760E+03    0.96500E-06   -0.23671E-06  2192   0.172E-02
   1 F= -.29063016E+03 E0= -.29063016E+03  d E =-.368937E-13
  in kB     -57.64828   -14.03776   -13.48753     0.26404     1.24063     0.19391
  largest force 155.2 meV/Å
point 2
DAV:  15    -0.290674467914E+03    0.44511E-06   -0.59038E-07  1856   0.161E-02
   1 F= -.29067447E+03 E0= -.29067447E+03  d E =-.426748E-28
  in kB     -48.95306    -4.15748    -3.61115     0.11191     0.33163    -0.17247
  largest force 30.2 meV/Å
point 3
DAV:  12    -0.290678648368E+03   -0.56326E-06   -0.27413E-06  2216   0.191E-02
   1 F= -.29067865E+03 E0= -.29067865E+03  d E =-.542356E-20
  in kB     -48.14111    -3.20239    -3.26026    -0.10823     0.11514    -0.05819
  largest force 25.5 meV/Å
point 4
DAV:  15    -0.290683476301E+03   -0.11474E-05   -0.26705E-06  2200   0.181E-02
   1 F= -.29068348E+03 E0= -.29068348E+03  d E =-.153436E-20
  in kB     -47.68966    -4.18314    -3.56297    -0.26370    -0.03517     0.23211
  largest force 64.7 meV/Å
point 5
DAV:  13    -0.290682531578E+03   -0.74324E-08   -0.91966E-06  3384   0.336E-02
   1 F= -.29068253E+03 E0= -.29068253E+03  d E =-.625874E-25
  in kB     -46.13289    -6.82940    -4.44213     0.36422     0.62143     0.36955
  largest force 183.8 meV/Å
point 6
DAV:  14    -0.290686324923E+03    0.98189E-08   -0.12102E-05  4352   0.270E-02
   1 F= -.29068632E+03 E0= -.29068632E+03  d E =-.187529E-18
  in kB     -47.81072    -3.98743    -3.88829     0.05288    -0.06732     0.21165
  largest force 29.6 meV/Å
point 7
DAV:  12    -0.290687658399E+03   -0.42725E-06   -0.27864E-06  2328   0.325E-02
   1 F= -.29068766E+03 E0= -.29068766E+03  d E =-.989135E-18
  in kB     -46.79342    -4.34750    -3.60042     0.48467     0.21077     0.02289
  largest force 26.6 meV/Å
point 8
DAV:  13    -0.290692501611E+03    0.54862E-06   -0.27703E-06  2504   0.340E-02
   1 F= -.29069250E+03 E0= -.29069250E+03  d E =-.696322E-20
  in kB     -45.50430    -6.02123    -4.31508     0.96548     0.70841    -0.19786
  largest force 82.8 meV/Å
point 9
DAV:  16    -0.290690949212E+03   -0.64093E-06   -0.22534E-06  2176   0.124E-02
   1 F= -.29069095E+03 E0= -.29069095E+03  d E =-.952941E-23
  in kB     -42.01367    -6.85067    -3.88898     1.82911     1.45966    -0.21941
  largest force 206.6 meV/Å
point 10
DAV:  13    -0.290697726819E+03   -0.30247E-06   -0.10896E-05  4216   0.474E-02
   1 F= -.29069773E+03 E0= -.29069773E+03  d E =-.553703E-17
  in kB     -43.83517    -3.31281    -3.11947     0.48825     0.07484     0.19969
  largest force 45.5 meV/Å
point 11
DAV:  12    -0.290700269545E+03    0.81714E-06   -0.23077E-06  2248   0.261E-02
   1 F= -.29070027E+03 E0= -.29070027E+03  d E =-.104142E-15
  in kB     -42.84375    -3.86168    -3.18826     0.65342     0.14698     0.21853
  largest force 58.0 meV/Å
point 12
DAV:  15    -0.290699261347E+03   -0.30418E-06   -0.10831E-06  1888   0.147E-02
   1 F= -.29069926E+03 E0= -.29069926E+03  d E =-.371198E-16
  in kB     -41.17562    -4.63271    -4.17751     1.00097     0.37637     0.38729
  largest force 49.0 meV/Å
point 13
DAV:  11    -0.290700966303E+03   -0.10865E-06   -0.41066E-06  2608   0.277E-02
   1 F= -.29070097E+03 E0= -.29070097E+03  d E =-.128901E-15
  in kB     -41.27618    -4.04303    -3.99133     1.01264     0.20702     0.44073
  largest force 25.5 meV/Å
point 14
DAV:  12    -0.290701848623E+03    0.83747E-06   -0.20340E-06  2008   0.146E-02
   1 F= -.29070185E+03 E0= -.29070185E+03  d E =-.304391E-15
  in kB     -40.43676    -2.84714    -3.32867     0.59317    -0.41256     0.38652
  largest force 23.5 meV/Å
point 15
DAV:  12    -0.290702917726E+03    0.72880E-06   -0.16127E-06  1944   0.177E-02
   1 F= -.29070292E+03 E0= -.29070292E+03  d E =-.542095E-15
  in kB     -40.02164    -3.62894    -3.75331     0.72873    -0.17911     0.34880
  largest force 18.1 meV/Å
point 16
DAV:  14    -0.290703655086E+03    0.32644E-06   -0.81170E-07  1872   0.183E-02
   1 F= -.29070366E+03 E0= -.29070366E+03  d E =-.970793E-16
  in kB     -38.48162    -3.58323    -3.53889     0.85100     0.14103     0.35843
  largest force 30.1 meV/Å
point 17
DAV:  15    -0.290704841656E+03    0.14224E-06   -0.16885E-06  2088   0.155E-02
   1 F= -.29070484E+03 E0= -.29070484E+03  d E =-.214311E-21
  in kB     -34.08696    -3.44430    -3.04776     1.10209     0.70811     0.13799
  largest force 64.3 meV/Å
point 18
DAV:  13    -0.290706484636E+03   -0.13415E-05   -0.11206E-06  2040   0.189E-02
   1 F= -.29070648E+03 E0= -.29070648E+03  d E =-.548261E-16
  in kB     -34.75022    -3.42429    -3.49901     0.78703     0.22639     0.26791
  largest force 24.4 meV/Å
```

The last point's cell, positions and forces are:

```
  volume of cell :      471.99
      direct lattice vectors                 reciprocal lattice vectors
     6.965350914 -0.373753526 -0.147963613     0.144080562  0.008217081  0.003382659
     0.393076450 -6.934706104  0.102985239    -0.008019606 -0.144830278 -0.011682196
     0.185923617  0.781631750 -9.817929243    -0.002255525 -0.001643036 -0.102027992

 POSITION                                       TOTAL-FORCE (eV/Angst)
 -----------------------------------------------------------------------------------
      5.06179     -0.41098     -3.63000         0.010154      0.019956     -0.009643
      4.28047     -4.79622     -4.09435        -0.002001      0.004911     -0.004765
      6.02471     -3.61408     -2.07468         0.022595     -0.000953      0.006943
      1.51964     -2.91275     -7.78823        -0.022595      0.000953     -0.006943
      7.19131     -6.14610     -1.58212        -0.005892     -0.006617      0.014269
      3.36421     -0.79076     -8.42699         0.012591      0.013292      0.001961
      0.35304     -0.38073     -8.28078         0.005892      0.006617     -0.014269
      4.18015     -5.73607     -1.43592        -0.012591     -0.013292     -0.001961
      5.97291     -5.68134     -9.00184         0.007768      0.000317     -0.002864
      1.57145     -0.84549     -0.86107        -0.007768     -0.000317      0.002864
      7.14839     -5.04749     -4.13417        -0.003149      0.016691     -0.009079
      3.26388     -1.73060     -5.76855         0.002001     -0.004911      0.004765
      0.39596     -1.47933     -5.72874         0.003149     -0.016691      0.009079
      2.81861     -5.04996     -8.94593         0.004570      0.004653     -0.008219
      4.72574     -1.47686     -0.91698        -0.004570     -0.004653      0.008219
      2.48256     -6.11585     -6.23291        -0.010154     -0.019956      0.009643
      3.77218     -3.26341     -4.93145        -0.000000      0.000000     -0.000000
      0.28950     -3.07654     -4.85747        -0.000000      0.000000     -0.000000
      5.45752     -2.07473     -2.92980         0.014628     -0.011383     -0.003447
      2.08683     -4.45210     -6.93311        -0.014628      0.011383      0.003447
      3.48268     -0.18688     -0.07398        -0.000000      0.000000     -0.000000
      0.00000      0.00000      0.00000        -0.000000      0.000000     -0.000000
      1.86971     -1.03744     -7.15754         0.021438      0.007377     -0.000665
      5.67464     -5.48939     -2.70537        -0.021438     -0.007377      0.000665
      5.68902     -6.57178     -6.28652         0.002236     -0.000128      0.007501
      1.85533      0.04495     -3.57639        -0.002236      0.000128     -0.007501
      2.10668     -3.60291     -1.08082        -0.006654      0.004566      0.001334
      5.43767     -2.92392     -8.78209         0.006654     -0.004566     -0.001334
 -----------------------------------------------------------------------------------
    total drift:                                0.000000      0.000000     -0.000000
```

The levels, in eV, are:

```
on the mesh  k = 0.0000 0.0000 0.0000  highest filled 2.1956  lowest empty 3.8184
```

The gap is 3.8184 − 2.1956 = 1.6228 eV.

The table follows the longest of each kind of bond that the unstrained crystal has, which are the contacts within 1.2 times an atom's nearest distance and under 1 Å longer than the sum of the covalent radii, or else under 1.1 times that sum, counting only a cation's distances to anions. Together, the steps are:

| strain (%) | stress (GPa) | energy (meV/atom) | volume (Å³/atom) | space group | gap on the mesh (eV) | longest Cs–F (Å) | longest Cu–F (Å) | longest Zn–F (Å) |
| --- | --- | --- | --- | --- | --- | --- | --- | --- |
| 0.00 | 0.015 | 0.00 | 16.091 | P-1 | 1.775 | 3.301 | 1.854 | 2.123 |
| 3.00 | 1.410 | 2.15 | 16.350 | P-1 | 1.743 | 3.305 | 1.851 | 2.101 |
| 6.09 | 2.617 | 8.33 | 16.608 | P-1 | 1.703 | 3.393 | 1.849 | 2.106 |
| 9.27 | 3.670 | 18.04 | 16.875 | P-1 | 1.661 | 3.546 | 1.847 | 2.144 |
| 12.59 | 3.118 | 29.96 | 16.857 | P-1 | 1.623 | 4.042 | 1.850 | 2.612 |

In the relaxed steps the other five stresses stay within 0.074 GPa of the unstrained cell's. The first step's rise in stress over its strain is 46.5 GPa, where the elastic tensor, calculated separately, gives 48.6 for a very small one. The work of a step is the mean of stress times volume at its two ends, times its logarithmic strain, summed over the components. Up to step 3 that comes to 18.0 meV per atom, against a rise in energy of 18.0.

The highest stress is 3.67 GPa, at step 3, so the peak lies at a strain between 6.1 and 12.6%. If the curve bends downwards, no step rises by more than the one before it, so the peak is at most 2 × 3.670 − 2.617 = 4.72 GPa. The strength is then 3.67 to 4.72 GPa. At step 4 the bond that has stretched most in proportion, which need not be the longest, is Zn–F, from 2.07 Å at rest to 2.61.

### The shear on (0 0 1) along [1 0 0]

In Cartesian axes the plane's normal is (0.00, 0.00, 1.00), and the side that it faces slides along (1.00, 0.00, 0.00). Each step adds a strain of 4% to the last cell. At step 7 the stress fell when the relaxation started from the guess, so that run is set aside, and from that step on the listings are of runs without one.

Step 1:

```
point 1
DAV:  13    -0.291515962041E+03   -0.61446E-06   -0.16044E-06  2072   0.155E-02
   1 F= -.29151596E+03 E0= -.29151596E+03  d E =-.388643E-11
  in kB      -3.56049    -4.17070    -3.78720    -0.68987     0.01185    -2.80540
  largest force 36.5 meV/Å
point 2
DAV:  13    -0.291521327200E+03   -0.56080E-06   -0.36753E-06  2496   0.202E-02
   1 F= -.29152133E+03 E0= -.29152133E+03  d E =-.397518E-27
  in kB      -3.98521    -4.61432    -4.18798    -0.64487     0.68120    -3.66078
  largest force 41.5 meV/Å
point 3
DAV:  13    -0.291523387861E+03   -0.90906E-07   -0.12777E-06  1840   0.217E-02
   1 F= -.29152339E+03 E0= -.29152339E+03  d E =-.494981E-26
  in kB      -4.00181    -3.69140    -3.76169    -0.23386     0.32673    -3.80571
  largest force 34.3 meV/Å
point 4
DAV:  15    -0.291519573058E+03   -0.15170E-06   -0.57726E-07  1840   0.117E-02
   1 F= -.29151957E+03 E0= -.29151957E+03  d E =-.992963E-26
  in kB      -4.44597    -3.53729    -3.86579     0.42733    -0.04142    -4.18707
  largest force 40.8 meV/Å
point 5
DAV:  11    -0.291524101445E+03    0.10230E-05   -0.11245E-05  3544   0.483E-02
   1 F= -.29152410E+03 E0= -.29152410E+03  d E =-.382060E-23
  in kB      -4.04077    -3.61954    -3.78179    -0.10543     0.05131    -3.88971
  largest force 10.4 meV/Å
point 6
DAV:  13    -0.291524449222E+03    0.13207E-05   -0.17742E-06  1840   0.264E-02
   1 F= -.29152445E+03 E0= -.29152445E+03  d E =-.308460E-22
  in kB      -3.91247    -3.79372    -3.79612     0.00279     0.06272    -3.90913
  largest force 18.2 meV/Å
point 7
DAV:  13    -0.291523854252E+03    0.39094E-07   -0.85043E-07  1840   0.190E-02
   1 F= -.29152385E+03 E0= -.29152385E+03  d E =-.497569E-21
  in kB      -4.22761    -4.58476    -4.32500    -0.05388     0.14275    -3.95538
  largest force 23.8 meV/Å
point 8
DAV:  13    -0.291524256061E+03    0.83675E-06   -0.75521E-07  1824   0.229E-02
   1 F= -.29152426E+03 E0= -.29152426E+03  d E =-.328126E-20
  in kB      -3.75887    -3.86553    -3.79570    -0.08118     0.13507    -4.07655
  largest force 8.2 meV/Å
point 9
DAV:  14    -0.291524201534E+03    0.34128E-06   -0.42014E-07  1832   0.137E-02
   1 F= -.29152420E+03 E0= -.29152420E+03  d E =-.352422E-19
  in kB      -4.08771    -3.81167    -3.92284     0.12684     0.06375    -4.12037
  largest force 12.4 meV/Å
```

The last point's cell, positions and forces are:

```
  volume of cell :      450.60
      direct lattice vectors                 reciprocal lattice vectors
     6.187941722  0.071112089 -0.000245355     0.161624082 -0.001714724 -0.006259465
    -0.076641169 -7.244988230  0.005767166     0.001586115 -0.138050629 -0.009298174
    -0.382187211  0.672687781-10.052636860    -0.000003035 -0.000079157 -0.099481569

 POSITION                                       TOTAL-FORCE (eV/Angst)
 -----------------------------------------------------------------------------------
      4.54655     -0.14536     -3.60900        -0.000431      0.004181     -0.001556
      3.00582     -4.81079     -4.09796        -0.003722     -0.002799      0.005033
      4.48893     -3.50758     -2.07854        -0.002081     -0.006761      0.003898
      1.24019     -2.99361     -7.96858         0.002081      0.006761     -0.003898
      5.95711     -5.91691     -1.56718         0.001986     -0.001349     -0.001695
      2.66856     -0.52338     -8.47743        -0.000864     -0.000115      0.000140
     -0.22800     -0.58428     -8.47994        -0.001986      0.001349      0.001695
      3.06055     -5.97781     -1.56968         0.000864      0.000115     -0.000140
      4.16756     -5.56423     -9.15548        -0.001985     -0.000942     -0.001393
      1.56155     -0.93696     -0.89163         0.001985      0.000942      0.001393
      5.83376     -4.82853     -4.18016        -0.002179     -0.004107      0.001272
      2.72329     -1.69040     -5.94916         0.003722      0.002799     -0.005033
     -0.10465     -1.67266     -5.86695         0.002179      0.004107     -0.001272
      1.05989     -5.42214     -9.27880        -0.002098     -0.002347     -0.002453
      4.66922     -1.07905     -0.76831         0.002098      0.002347      0.002453
      1.18257     -6.35583     -6.43811         0.000431     -0.004181      0.001556
      2.86456     -3.25059     -5.02356        -0.000000     -0.000000      0.000000
     -0.22941     -3.28615     -5.02343        -0.000000     -0.000000      0.000000
      4.53191     -1.86251     -2.91138        -0.005082     -0.000460     -0.000800
      1.19720     -4.63868     -7.13574         0.005082      0.000460      0.000800
      3.09397      0.03556     -0.00012        -0.000000     -0.000000      0.000000
      0.00000      0.00000      0.00000        -0.000000     -0.000000      0.000000
      1.24048     -1.06203     -7.27716        -0.012059     -0.001628     -0.002286
      4.48863     -5.43916     -2.76996         0.012059      0.001628      0.002286
      4.28725     -6.44298     -6.38581        -0.002027      0.000960      0.000948
      1.44186     -0.05821     -3.66131         0.002027     -0.000960     -0.000948
      1.43661     -3.70751     -1.22256         0.003653     -0.000635     -0.000239
      4.29251     -2.79368     -8.82455        -0.003653      0.000635      0.000239
 -----------------------------------------------------------------------------------
    total drift:                               -0.000000      0.000000      0.000000
```

The levels, in eV, are:

```
on the mesh  k = 0.0000 0.0000 0.0000  highest filled 2.2772  lowest empty 4.0480
```

The gap is 4.0480 − 2.2772 = 1.7708 eV.

Step 2:

```
point 1
DAV:  13    -0.291448839367E+03   -0.67413E-06   -0.19137E-06  2200   0.190E-02
   1 F= -.29144884E+03 E0= -.29144884E+03  d E =-.287815E-20
  in kB      -3.73079    -4.14184    -3.84784    -0.43399     0.07031    -7.79370
  largest force 37.7 meV/Å
point 2
DAV:  13    -0.291453425734E+03    0.12185E-05   -0.31760E-06  2272   0.318E-02
   1 F= -.29145343E+03 E0= -.29145343E+03  d E =-.120307E-24
  in kB      -4.01005    -4.71566    -4.04255    -0.30286     0.86811    -8.54131
  largest force 41.7 meV/Å
point 3
DAV:  14    -0.291455362843E+03    0.56161E-06   -0.79542E-07  1840   0.111E-02
   1 F= -.29145536E+03 E0= -.29145536E+03  d E =-.726363E-20
  in kB      -3.70094    -3.66960    -3.72930     0.00053     0.03984    -8.35996
  largest force 8.7 meV/Å
```

The last point's cell, positions and forces are:

```
  volume of cell :      450.27
      direct lattice vectors                 reciprocal lattice vectors
     6.183416370  0.147545384 -0.000058216     0.161811442 -0.003715862 -0.012716397
    -0.165945639 -7.243215238  0.004945304     0.003296186 -0.138142130 -0.009340520
    -0.775348561  0.661666645-10.059368820     0.000000684 -0.000067891 -0.099414334

 POSITION                                       TOTAL-FORCE (eV/Angst)
 -----------------------------------------------------------------------------------
      4.43775     -0.07972     -3.60355         0.000923     -0.001035     -0.000011
      2.75943     -4.73558     -4.04041         0.000030     -0.007048      0.001521
      4.33318     -3.44320     -2.07421        -0.002720      0.001150     -0.001399
      0.90894     -2.99080     -7.98027         0.002720     -0.001150      0.001399
      5.81327     -5.82421     -1.56631        -0.000560      0.002455      0.000398
      2.32503     -0.49351     -8.49478        -0.000107      0.001041      0.001908
     -0.57114     -0.60979     -8.48817         0.000560     -0.002455     -0.000398
      2.91710     -5.94049     -1.55970         0.000107     -0.001041     -0.001908
      3.66576     -5.52229     -9.15600         0.001234      0.000012      0.001184
      1.57636     -0.91171     -0.89848        -0.001234     -0.000012     -0.001184
      5.57836     -4.78177     -4.23035         0.002510     -0.006635      0.005113
      2.48269     -1.69843     -6.01407        -0.000030      0.007048     -0.001521
     -0.33624     -1.65223     -5.82413        -0.002510      0.006635     -0.005113
      0.54477     -5.41250     -9.28117         0.000366      0.000928      0.000822
      4.69735     -1.02150     -0.77332        -0.000366     -0.000928     -0.000822
      0.80437     -6.35428     -6.45093        -0.000923      0.001035      0.000011
      2.62106     -3.21700     -5.02724         0.000000     -0.000000      0.000000
     -0.47065     -3.29077     -5.02721        -0.000000     -0.000000     -0.000000
      4.41019     -1.79577     -2.90116         0.002252      0.000870      0.001078
      0.83193     -4.63824     -7.15332        -0.002252     -0.000870     -0.001078
      3.09171      0.07377     -0.00003         0.000000     -0.000000     -0.000000
      0.00000      0.00000      0.00000         0.000000     -0.000000      0.000000
      0.92197     -1.05904     -7.29079        -0.000701      0.003197     -0.003547
      4.32015     -5.37496     -2.76369         0.000701     -0.003197      0.003547
      3.90899     -6.39606     -6.38576         0.001188     -0.000867     -0.001176
      1.33313     -0.03794     -3.66872        -0.001188      0.000867      0.001176
      1.31778     -3.67133     -1.23357        -0.005061     -0.001570     -0.006447
      3.92435     -2.76268     -8.82091         0.005061      0.001570      0.006447
 -----------------------------------------------------------------------------------
    total drift:                                0.000000     -0.000000     -0.000000
```

The levels, in eV, are:

```
on the mesh  k = 0.0000 0.0000 0.0000  highest filled 2.2938  lowest empty 4.0599
```

The gap is 4.0599 − 2.2938 = 1.7661 eV.

Step 3:

```
point 1
DAV:  12    -0.291325166644E+03   -0.83617E-06   -0.73769E-06  3208   0.345E-02
   1 F= -.29132517E+03 E0= -.29132517E+03  d E =-.127547E-27
  in kB      -4.11108    -3.72806    -4.00668    -0.53271    -0.10344   -11.93633
  largest force 32.6 meV/Å
point 2
DAV:  14    -0.291332709765E+03    0.12599E-05   -0.61873E-06  3344   0.327E-02
   1 F= -.29133271E+03 E0= -.29133271E+03  d E =-.131213E-11
  in kB      -4.05439    -4.85539    -4.15641    -0.47607     1.03641   -12.75332
  largest force 62.0 meV/Å
point 3
DAV:  14    -0.291334435852E+03   -0.13809E-05   -0.98410E-07  1840   0.220E-02
   1 F= -.29133444E+03 E0= -.29133444E+03  d E =-.107642E-26
  in kB      -3.84460    -4.14428    -3.84936    -0.24937     0.31334   -12.91211
  largest force 22.8 meV/Å
point 4
DAV:  11    -0.291335052804E+03   -0.94295E-06   -0.31752E-06  2136   0.443E-02
   1 F= -.29133505E+03 E0= -.29133505E+03  d E =-.121911E-24
  in kB      -3.98275    -3.74349    -3.84156     0.03980     0.04115   -12.92193
  largest force 7.3 meV/Å
```

The last point's cell, positions and forces are:

```
  volume of cell :      450.08
      direct lattice vectors                 reciprocal lattice vectors
     6.177799340  0.215883477  0.000316592     0.162063465 -0.005509917 -0.019163243
    -0.245527704 -7.239678731  0.005164127     0.004833327 -0.138298344 -0.009461853
    -1.169347421  0.648468873-10.075617243     0.000007570 -0.000071056 -0.099254954

 POSITION                                       TOTAL-FORCE (eV/Angst)
 -----------------------------------------------------------------------------------
      4.33290     -0.01191     -3.59908        -0.003505      0.005070     -0.001961
      2.54604     -4.67844     -4.01329        -0.000037      0.001634     -0.001136
      4.16751     -3.37569     -2.07767         0.001299     -0.004641      0.005486
      0.59541     -2.99964     -7.99247        -0.001299      0.004641     -0.005486
      5.67108     -5.73306     -1.55460         0.000650     -0.000856     -0.001077
      1.98467     -0.47953     -8.52560         0.000417     -0.000195      0.000453
     -0.90816     -0.64227     -8.51554        -0.000650      0.000856      0.001077
      2.77825     -5.89579     -1.54454        -0.000417      0.000195     -0.000453
      3.17453     -5.49201     -9.15880         0.000115      0.002833      0.000276
      1.58839     -0.88331     -0.91134        -0.000115     -0.002833     -0.000276
      5.36017     -4.72689     -4.24957         0.003283     -0.002720      0.003957
      2.21688     -1.69688     -6.05685         0.000037     -0.001634      0.001136
     -0.59725     -1.64844     -5.82057        -0.003283      0.002720     -0.003957
      0.04186     -5.40668     -9.28559         0.000043      0.001186      0.000407
      4.72107     -0.96864     -0.78455        -0.000043     -0.001186     -0.000407
      0.43003     -6.36342     -6.47106         0.003505     -0.005070      0.001961
      2.38146     -3.18766     -5.03507        -0.000000     -0.000000     -0.000000
     -0.70744     -3.29560     -5.03523        -0.000000     -0.000000     -0.000000
      4.28848     -1.72511     -2.89054        -0.002925      0.002226     -0.002323
      0.47445     -4.65021     -7.17959         0.002925     -0.002226      0.002323
      3.08890      0.10794      0.00016        -0.000000     -0.000000     -0.000000
      0.00000      0.00000      0.00000        -0.000000     -0.000000     -0.000000
      0.60333     -1.06325     -7.31761         0.004245     -0.000244      0.000948
      4.15959     -5.31208     -2.75253        -0.004245      0.000244     -0.000948
      3.54698     -6.35747     -6.39345         0.000331      0.000199     -0.000437
      1.21594     -0.01786     -3.67669        -0.000331     -0.000199      0.000437
      1.18803     -3.62393     -1.27551        -0.000905      0.001423      0.000109
      3.57490     -2.75139     -8.79463         0.000905     -0.001423     -0.000109
 -----------------------------------------------------------------------------------
    total drift:                                0.000000     -0.000000      0.000000
```

The levels, in eV, are:

```
on the mesh  k = 0.0000 0.0000 0.0000  highest filled 2.3118  lowest empty 4.0710
```

The gap is 4.0710 − 2.3118 = 1.7592 eV.

Step 4:

```
point 1
DAV:  13    -0.291139920819E+03   -0.11939E-05   -0.91034E-06  3536   0.303E-02
   1 F= -.29113992E+03 E0= -.29113992E+03  d E =-.470331E-25
  in kB      -3.76155    -3.57568    -3.69546    -0.49998     0.17043   -14.91426
  largest force 53.0 meV/Å
point 2
DAV:  15    -0.291158027183E+03   -0.83861E-06   -0.84175E-06  3472   0.212E-02
   1 F= -.29115803E+03 E0= -.29115803E+03  d E =-.205375E-21
  in kB      -4.06685    -6.35330    -4.89822    -0.41618     1.57554   -16.30636
  largest force 75.1 meV/Å
point 3
DAV:  13    -0.291163544148E+03    0.13982E-05   -0.58763E-06  2760   0.198E-02
   1 F= -.29116354E+03 E0= -.29116354E+03  d E =-.437165E-15
  in kB      -4.34590    -3.82648    -4.03764    -0.14729     0.28670   -16.82516
  largest force 17.4 meV/Å
point 4
DAV:  12    -0.291164948747E+03   -0.78377E-06   -0.19874E-06  1936   0.147E-02
   1 F= -.29116495E+03 E0= -.29116495E+03  d E =-.156989E-15
  in kB      -3.81457    -3.77675    -3.95744    -0.07971     0.07889   -16.87655
  largest force 12.5 meV/Å
point 5
DAV:  12    -0.291165085720E+03   -0.24122E-06   -0.13641E-06  1840   0.186E-02
   1 F= -.29116509E+03 E0= -.29116509E+03  d E =-.726135E-15
  in kB      -3.83596    -3.81974    -3.78692    -0.02930     0.18016   -17.11628
  largest force 7.6 meV/Å
point 6
DAV:  13    -0.291164991770E+03   -0.12100E-05   -0.95536E-07  1840   0.103E-02
   1 F= -.29116499E+03 E0= -.29116499E+03  d E =-.152482E-14
  in kB      -3.82462    -3.74818    -3.79418    -0.02615     0.12551   -16.96994
  largest force 2.9 meV/Å
```

The last point's cell, positions and forces are:

```
  volume of cell :      449.51
      direct lattice vectors                 reciprocal lattice vectors
     6.161226670  0.276113659  0.000758682     0.162627236 -0.007112397 -0.025612873
    -0.314709850 -7.241290571  0.012592990     0.006202823 -0.138383513 -0.009778602
    -1.561977633  0.643425422-10.096345112     0.000019957 -0.000173138 -0.099059864

 POSITION                                       TOTAL-FORCE (eV/Angst)
 -----------------------------------------------------------------------------------
      4.20577      0.07179     -3.59603         0.000130     -0.001776     -0.000101
      2.35371     -4.62711     -3.99586        -0.001081      0.000525      0.001101
      4.00116     -3.29581     -2.08221         0.000299      0.000868      0.001148
      0.28338     -3.02594     -8.00079        -0.000299     -0.000868     -0.001148
      5.52539     -5.64467     -1.52664        -0.000734      0.000375     -0.000634
      1.63864     -0.49147     -8.58046         0.000743      0.001541      0.000805
     -1.24085     -0.67708     -8.55636         0.000734     -0.000375      0.000634
      2.64590     -5.83028     -1.50253        -0.000743     -0.001541     -0.000805
      2.68770     -5.47322     -9.14735        -0.000030      0.000610     -0.001077
      1.59684     -0.84853     -0.93564         0.000030     -0.000610      0.001077
      5.17737     -4.66133     -4.23357        -0.001264     -0.002252     -0.001272
      1.93083     -1.69464     -6.08714         0.001081     -0.000525     -0.001101
     -0.89283     -1.66042     -5.84943         0.001264      0.002252      0.001272
     -0.44959     -5.41117     -9.27231         0.000397      0.000847     -0.000921
      4.73413     -0.91058     -0.81068        -0.000397     -0.000847      0.000921
      0.07877     -6.39354     -6.48696        -0.000130      0.001776      0.000101
      2.14227     -3.16088     -5.04150        -0.000000      0.000000     -0.000000
     -0.93834     -3.29893     -5.04188        -0.000000      0.000000      0.000000
      4.14965     -1.64197     -2.88456        -0.000129      0.000670      0.000501
      0.13489     -4.67978     -7.19844         0.000129     -0.000670     -0.000501
      3.08061      0.13806      0.00038        -0.000000      0.000000     -0.000000
      0.00000      0.00000      0.00000        -0.000000      0.000000      0.000000
      0.28517     -1.08285     -7.35368        -0.000909      0.001041      0.000961
      3.99937     -5.23891     -2.72931         0.000909     -0.001041     -0.000961
      3.19515     -6.32814     -6.40346        -0.000057     -0.000359      0.000129
      1.08939      0.00639     -3.67954         0.000057      0.000359     -0.000129
      1.04566     -3.55978     -1.33315         0.000944     -0.000597      0.001540
      3.23888     -2.76197     -8.74984        -0.000944      0.000597     -0.001540
 -----------------------------------------------------------------------------------
    total drift:                                0.000000      0.000000     -0.000000
```

The levels, in eV, are:

```
on the mesh  k = 0.3333 0.0000 0.0000  highest filled 2.3273  lowest empty 4.4041
on the mesh  k = 0.0000 0.0000 0.0000  highest filled 2.3261  lowest empty 4.0817
```

The gap is 4.0817 − 2.3273 = 1.7544 eV.

Step 5:

```
point 1
DAV:  13    -0.290918199582E+03    0.14556E-06   -0.31104E-06  2728   0.277E-02
   1 F= -.29091820E+03 E0= -.29091820E+03  d E =-.985240E-14
  in kB      -3.44800    -3.18090    -0.35725     0.29375     1.04597   -27.10737
  largest force 252.2 meV/Å
point 2
DAV:  15    -0.290952977658E+03   -0.10023E-06   -0.12913E-06  1848   0.232E-02
   1 F= -.29095298E+03 E0= -.29095298E+03  d E =-.464434E-23
  in kB      -3.59306    -3.83077    -3.40946     0.31044    -0.10383   -20.47176
  largest force 47.3 meV/Å
point 3
DAV:  14    -0.290955030342E+03   -0.65968E-06   -0.97908E-07  1864   0.207E-02
   1 F= -.29095503E+03 E0= -.29095503E+03  d E =-.307897E-13
  in kB      -3.57579    -4.03725    -3.52487     0.04283     0.01845   -19.78857
  largest force 29.7 meV/Å
point 4
DAV:  13    -0.290954519855E+03    0.76456E-06   -0.10097E-06  1864   0.129E-02
   1 F= -.29095452E+03 E0= -.29095452E+03  d E =-.139083E-28
  in kB      -4.20630    -4.70160    -4.18490    -0.04232     0.32169   -19.56313
  largest force 32.7 meV/Å
point 5
DAV:  14    -0.290955487881E+03   -0.12619E-06   -0.73652E-07  1840   0.168E-02
   1 F= -.29095549E+03 E0= -.29095549E+03  d E =-.336324E-24
  in kB      -4.04219    -3.87454    -3.94506     0.01737     0.07911   -19.83861
  largest force 18.9 meV/Å
point 6
DAV:  14    -0.290953354149E+03    0.35846E-06   -0.98562E-07  1896   0.273E-02
   1 F= -.29095335E+03 E0= -.29095335E+03  d E =-.145364E-24
  in kB      -3.96373    -3.28499    -3.90357    -0.00797    -0.20524   -20.28357
  largest force 53.4 meV/Å
point 7
DAV:  12    -0.290955685688E+03   -0.13945E-05   -0.11162E-05  4392   0.282E-02
   1 F= -.29095569E+03 E0= -.29095569E+03  d E =-.306204E-23
  in kB      -3.66989    -3.45441    -3.55485     0.03851    -0.06636   -19.92682
  largest force 14.8 meV/Å
point 8
DAV:  12    -0.290955790527E+03   -0.11183E-05   -0.10329E-06  1864   0.231E-02
   1 F= -.29095579E+03 E0= -.29095579E+03  d E =-.771614E-23
  in kB      -3.95410    -3.84089    -3.91263     0.01757    -0.01591   -19.88113
  largest force 14.0 meV/Å
point 9
DAV:  13    -0.290955780767E+03    0.99692E-06   -0.80432E-07  1840   0.205E-02
   1 F= -.29095578E+03 E0= -.29095578E+03  d E =-.317726E-22
  in kB      -3.94488    -3.84597    -3.88629     0.00877    -0.02186   -19.84480
  largest force 7.4 meV/Å
```

The last point's cell, positions and forces are:

```
  volume of cell :      449.85
      direct lattice vectors                 reciprocal lattice vectors
     6.141670722  0.317026080  0.001000246     0.163249539 -0.008178987 -0.031953742
    -0.361496115 -7.239107654  0.006086610     0.007151022 -0.138503955 -0.009853896
    -1.954672570  0.620862645-10.145209871     0.000020386 -0.000083902 -0.098577748

 POSITION                                       TOTAL-FORCE (eV/Angst)
 -----------------------------------------------------------------------------------
      4.10657      0.13510     -3.60913         0.002267      0.000557     -0.001286
      2.22516     -4.59458     -4.01878        -0.001720     -0.000786     -0.001217
      3.86408     -3.23454     -2.10184        -0.005245     -0.000226      0.001872
     -0.03858     -3.06668     -8.03628         0.005245      0.000226     -0.001872
      5.41580     -5.58224     -1.51349        -0.002996     -0.000966     -0.000600
      1.27999     -0.52186     -8.65223         0.005811      0.004602      0.000010
     -1.59030     -0.71898     -8.62463         0.002996      0.000966      0.000600
      2.54551     -5.77936     -1.48589        -0.005811     -0.004602     -0.000010
      2.22661     -5.47481     -9.18451        -0.001763      0.001830     -0.001523
      1.59889     -0.82641     -0.95362         0.001763     -0.001830      0.001523
     -1.06166     -4.91166     -4.19970         0.002010     -0.000983      0.003996
      1.60034     -1.70664     -6.11934         0.001720      0.000786      0.001217
      4.88716     -1.38956     -5.93842        -0.002010      0.000983     -0.003996
     -0.90529     -5.43732     -9.29948        -0.002888      0.001097     -0.000544
      4.73080     -0.86390     -0.83864         0.002888     -0.001097      0.000544
     -0.28107     -6.43632     -6.52899        -0.002267     -0.000557      0.001286
      1.91275     -3.15061     -5.06906         0.000000      0.000000     -0.000000
     -1.15808     -3.30912     -5.06956         0.000000      0.000000     -0.000000
      4.03661     -1.57734     -2.89133         0.000757     -0.000065      0.000127
     -0.21111     -4.72388     -7.24679        -0.000757      0.000065     -0.000127
      3.07084      0.15851      0.00050         0.000000      0.000000     -0.000000
      0.00000      0.00000      0.00000         0.000000      0.000000     -0.000000
     -0.05634     -1.11351     -7.41369        -0.007395      0.000498      0.000153
      3.88184     -5.18771     -2.72443         0.007395     -0.000498     -0.000153
      2.83732     -6.31674     -6.46297         0.000609      0.000192      0.000500
      0.98819      0.01552     -3.67515        -0.000609     -0.000192     -0.000500
      0.92502     -3.51126     -1.40301         0.000478      0.000376     -0.000899
      2.90048     -2.78996     -8.73511        -0.000478     -0.000376      0.000899
 -----------------------------------------------------------------------------------
    total drift:                               -0.000000      0.000000     -0.000000
```

The levels, in eV, are:

```
on the mesh  k = 0.3333 0.0000 0.0000  highest filled 2.3431  lowest empty 4.4177
on the mesh  k = 0.0000 0.0000 0.0000  highest filled 2.3264  lowest empty 4.0846
```

The gap is 4.0846 − 2.3431 = 1.7415 eV.

Step 6:

```
point 1
DAV:  13    -0.290677665974E+03    0.10150E-05   -0.74625E-06  3384   0.298E-02
   1 F= -.29067767E+03 E0= -.29067767E+03  d E =-.417176E-17
  in kB      -4.03451    -3.95647    -0.21159     0.59028     1.09146   -29.80938
  largest force 266.1 meV/Å
point 2
DAV:  15    -0.290721312534E+03    0.96150E-06   -0.19344E-06  2112   0.186E-02
   1 F= -.29072131E+03 E0= -.29072131E+03  d E =-.802023E-14
  in kB      -3.45880    -4.42155    -3.17417     0.26022    -0.11590   -22.31477
  largest force 60.8 meV/Å
point 3
DAV:  13    -0.290725594816E+03   -0.16818E-06   -0.22301E-06  2184   0.256E-02
   1 F= -.29072559E+03 E0= -.29072559E+03  d E =-.915158E-13
  in kB      -3.73702    -5.29625    -4.10386    -0.13933     0.26961   -20.93507
  largest force 57.3 meV/Å
point 4
DAV:  15    -0.290728059472E+03   -0.89046E-06   -0.85004E-07  1840   0.922E-03
   1 F= -.29072806E+03 E0= -.29072806E+03  d E =-.656424E-21
  in kB      -4.26031    -5.12047    -4.48089     0.19040     0.56361   -20.84636
  largest force 48.6 meV/Å
point 5
DAV:  13    -0.290729077032E+03   -0.25897E-06   -0.19526E-06  1840   0.187E-02
   1 F= -.29072908E+03 E0= -.29072908E+03  d E =-.873138E-15
  in kB      -3.69597    -2.98852    -3.56551     0.01505    -0.17314   -21.23754
  largest force 59.2 meV/Å
point 6
DAV:  12    -0.290730072274E+03    0.72025E-06   -0.11044E-06  1944   0.131E-02
   1 F= -.29073007E+03 E0= -.29073007E+03  d E =-.163480E-15
  in kB      -3.84321    -3.94444    -3.88619     0.01426     0.11790   -20.86847
  largest force 13.6 meV/Å
point 7
DAV:  14    -0.290730295078E+03   -0.78599E-06   -0.45025E-07  1840   0.149E-02
   1 F= -.29073030E+03 E0= -.29073030E+03  d E =-.249631E-14
  in kB      -4.04221    -4.09596    -3.95878    -0.00929     0.07319   -20.68411
  largest force 8.9 meV/Å
```

The last point's cell, positions and forces are:

```
  volume of cell :      449.79
      direct lattice vectors                 reciprocal lattice vectors
     6.124083281  0.362349118  0.001847464     0.163856348 -0.009381742 -0.038134551
    -0.415558535 -7.203902377 -0.013288396     0.008243312 -0.139271304 -0.009685045
    -2.347992453  0.572404483-10.229663448     0.000018884  0.000179220 -0.097749233

 POSITION                                       TOTAL-FORCE (eV/Angst)
 -----------------------------------------------------------------------------------
      4.09701      0.19168     -3.65641         0.000785     -0.003252      0.002718
      2.16666     -4.55054     -4.09671         0.001810      0.002453     -0.002689
      3.72344     -3.15853     -2.13092         0.002233     -0.000056     -0.001522
     -0.36291     -3.11062     -8.11018        -0.002233      0.000056      0.001522
      5.31586     -5.51046     -1.52440         0.000649     -0.001790      0.001458
      0.90449     -0.52336     -8.70344        -0.005256     -0.000017     -0.005033
     -1.95533     -0.75868     -8.71670        -0.000649      0.001790     -0.001458
      2.45604     -5.74579     -1.53767         0.005256      0.000017      0.005033
      1.75764     -5.44202     -9.29639        -0.000203     -0.000008     -0.000184
      1.60289     -0.82713     -0.94471         0.000203      0.000008      0.000184
     -1.03292     -4.81263     -4.13043        -0.000671      0.006837     -0.005698
      1.19387     -1.71861     -6.14439        -0.001810     -0.002453      0.002689
      4.39346     -1.45651     -6.11068         0.000671     -0.006837      0.005698
     -1.36061     -5.43817     -9.39910         0.000012     -0.000409     -0.000186
      4.72114     -0.83098     -0.84200        -0.000012      0.000409      0.000186
     -0.73648     -6.46083     -6.58469        -0.000785      0.003252     -0.002718
      1.68027     -3.13457     -5.12055        -0.000000      0.000000      0.000000
     -1.38178     -3.31575     -5.12148        -0.000000      0.000000      0.000000
      3.97225     -1.50723     -2.91369        -0.000310      0.001808     -0.001569
     -0.61172     -4.76191     -7.32742         0.000310     -0.001808      0.001569
      3.06204      0.18117      0.00092        -0.000000      0.000000      0.000000
      0.00000      0.00000      0.00000        -0.000000      0.000000      0.000000
     -0.43337     -1.15906     -7.48154         0.007340      0.000193      0.004190
      3.79391     -5.11009     -2.75957        -0.007340     -0.000193     -0.004190
      2.39733     -6.28590     -6.60022        -0.002677      0.002680     -0.000167
      0.96320      0.01675     -3.64089         0.002677     -0.002680      0.000167
      0.81292     -3.47849     -1.47994         0.001639     -0.001502      0.001669
      2.54761     -2.79066     -8.76116        -0.001639      0.001502     -0.001669
 -----------------------------------------------------------------------------------
    total drift:                                0.000000     -0.000000     -0.000000
```

The levels, in eV, are:

```
on the mesh  k = 0.3333 0.0000 0.0000  highest filled 2.3643  lowest empty 4.4569
on the mesh  k = 0.0000 0.0000 0.0000  highest filled 2.3364  lowest empty 4.1028
```

The gap is 4.1028 − 2.3643 = 1.7385 eV.

Step 7:

```
point 1
DAV:  14    -0.290444250743E+03    0.91811E-06   -0.21437E-06  2400   0.412E-02
   1 F= -.29044425E+03 E0= -.29044425E+03  d E =-.165018E-23
  in kB      -4.61257    -4.99903    -0.58935     0.82892     1.38637   -30.38544
  largest force 251.5 meV/Å
point 2
DAV:  16    -0.290487449498E+03   -0.13744E-06   -0.84229E-07  1864   0.165E-02
   1 F= -.29048745E+03 E0= -.29048745E+03  d E =-.932061E-20
  in kB      -3.40900    -4.02508    -2.89569     0.25220    -0.22516   -22.06152
  largest force 58.2 meV/Å
point 3
DAV:  13    -0.290496317754E+03   -0.22346E-06   -0.19658E-06  2072   0.225E-02
   1 F= -.29049632E+03 E0= -.29049632E+03  d E =-.349193E-16
  in kB      -3.42223    -4.00159    -3.50131     0.05879     0.15468   -21.38054
  largest force 44.3 meV/Å
point 4
DAV:  14    -0.290501669424E+03   -0.10008E-05   -0.30297E-06  2360   0.239E-02
   1 F= -.29050167E+03 E0= -.29050167E+03  d E =-.147139E-13
  in kB      -4.15833    -5.20144    -4.78259     0.03991     0.90746   -20.18840
  largest force 51.9 meV/Å
point 5
DAV:  14    -0.290505069761E+03    0.42224E-06   -0.44599E-06  2512   0.332E-02
   1 F= -.29050507E+03 E0= -.29050507E+03  d E =-.291486E-11
  in kB      -4.96240    -4.50980    -5.30480    -0.13957     0.54626   -18.64952
  largest force 32.1 meV/Å
point 6
DAV:  14    -0.290508207795E+03    0.33901E-06   -0.90181E-07  1840   0.147E-02
   1 F= -.29050821E+03 E0= -.29050821E+03  d E =-.325745E-12
  in kB      -4.28615    -4.15533    -4.23210    -0.13028    -0.04497   -18.29575
  largest force 21.6 meV/Å
point 7
DAV:  12    -0.290508360971E+03    0.11868E-05   -0.99929E-07  1872   0.195E-02
   1 F= -.29050836E+03 E0= -.29050836E+03  d E =-.187555E-12
  in kB      -3.85753    -3.82332    -3.78245     0.00392    -0.12359   -18.40664
  largest force 6.1 meV/Å
```

The last point's cell, positions and forces are:

```
  volume of cell :      450.41
      direct lattice vectors                 reciprocal lattice vectors
     6.106762807  0.422700525  0.004996809     0.164539109 -0.010839586 -0.043910297
    -0.490157589 -7.133561541 -0.075727921     0.009750304 -0.140760406 -0.008664767
    -2.741620628  0.449311089-10.384219363     0.000008070  0.001021293 -0.096257909

 POSITION                                       TOTAL-FORCE (eV/Angst)
 -----------------------------------------------------------------------------------
      4.23380      0.17105     -3.70288        -0.002290     -0.000699     -0.000996
      2.11759     -4.50175     -4.24187         0.001519     -0.000831      0.001863
      3.68109     -3.14812     -2.20035         0.002444     -0.000752      0.002539
     -0.80610     -3.11343     -8.25460        -0.002444      0.000752     -0.002539
      5.26767     -5.46915     -1.64700        -0.001564      0.001412     -0.005718
      0.45622     -0.50387     -8.75459         0.001705     -0.001052      0.003719
     -2.39269     -0.79240     -8.80795         0.001564     -0.001412      0.005718
      2.41876     -5.75768     -1.70036        -0.001705      0.001052     -0.003719
      1.26438     -5.39250     -9.57423        -0.000479      0.002521      0.002088
      1.61061     -0.86905     -0.88072         0.000479     -0.002521     -0.002088
     -1.02612     -4.78469     -4.24897        -0.000060     -0.001010     -0.002541
      0.75740     -1.75980     -6.21308        -0.001519      0.000831     -0.001863
      3.90110     -1.47686     -6.20598         0.000060      0.001010      0.002541
     -1.83184     -5.42109     -9.67710        -0.000519      0.003938     -0.001151
      4.70682     -0.84046     -0.77785         0.000519     -0.003938      0.001151
     -1.35881     -6.43260     -6.75207         0.002290      0.000699      0.000996
      1.43749     -3.13077     -5.22748        -0.000000      0.000000      0.000000
     -1.61589     -3.34213     -5.22997        -0.000000     -0.000000      0.000000
      4.03225     -1.50508     -2.94965         0.003591      0.003322      0.000290
     -1.15726     -4.75647     -7.50530        -0.003591     -0.003322     -0.000290
      3.05338      0.21135      0.00250        -0.000000      0.000000      0.000000
      0.00000      0.00000      0.00000        -0.000000     -0.000000      0.000000
     -0.88765     -1.18921     -7.54468         0.000025      0.003510      0.004853
      3.76263     -5.07234     -2.91027        -0.000025     -0.003510     -0.004853
      1.78260     -6.19870     -6.85764         0.000949     -0.002570      0.003222
      1.09239     -0.06285     -3.59731        -0.000949      0.002570     -0.003222
      0.78610     -3.50324     -1.51544         0.004720     -0.002531      0.001432
      2.08888     -2.75831     -8.93951        -0.004720      0.002531     -0.001432
 -----------------------------------------------------------------------------------
    total drift:                               -0.000000     -0.000000      0.000000
```

The levels, in eV, are:

```
on the mesh  k = 0.3333 0.0000 0.0000  highest filled 2.3912  lowest empty 4.5227
on the mesh  k = 0.0000 0.0000 0.0000  highest filled 2.3670  lowest empty 4.1357
```

The gap is 4.1357 − 2.3912 = 1.7445 eV.

The table follows the longest of each kind of bond that the unstrained crystal has, which are the contacts within 1.2 times an atom's nearest distance and under 1 Å longer than the sum of the covalent radii, or else under 1.1 times that sum, counting only a cation's distances to anions. Together, the steps are:

| strain (%) | stress (GPa) | energy (meV/atom) | volume (Å³/atom) | space group | gap on the mesh (eV) | longest Cs–F (Å) | longest Cu–F (Å) | longest Zn–F (Å) |
| --- | --- | --- | --- | --- | --- | --- | --- | --- |
| 0.00 | -0.007 | 0.00 | 16.091 | P-1 | 1.775 | 3.301 | 1.854 | 2.123 |
| 4.00 | 0.412 | 0.76 | 16.093 | P-1 | 1.771 | 3.312 | 1.854 | 2.122 |
| 8.00 | 0.836 | 3.22 | 16.081 | P-1 | 1.766 | 3.333 | 1.854 | 2.120 |
| 11.99 | 1.292 | 7.51 | 16.074 | P-1 | 1.759 | 3.408 | 1.854 | 2.143 |
| 15.96 | 1.697 | 13.59 | 16.054 | P-1 | 1.754 | 3.522 | 1.856 | 2.165 |
| 19.91 | 1.984 | 21.06 | 16.066 | P-1 | 1.742 | 3.653 | 1.858 | 2.184 |
| 23.87 | 2.068 | 29.11 | 16.064 | P-1 | 1.738 | 4.091 | 1.858 | 2.179 |
| 27.86 | 1.841 | 37.04 | 16.086 | P-1 | 1.744 | 4.591 | 1.849 | 2.192 |

In the relaxed steps the other five stresses stay within 0.025 GPa of the unstrained cell's. The first step's rise in stress over its strain is 10.5 GPa, where the elastic tensor, calculated separately, gives 10.1 for a very small one. The work of a step is the mean of stress times volume at its two ends, times its logarithmic strain, summed over the components. Up to step 6 that comes to 29.0 meV per atom, against a rise in energy of 29.1.

The highest stress is 2.07 GPa, at step 6, so the peak lies at a strain between 19.9 and 27.9%. If the curve bends downwards, no step rises by more than the one before it, so the peak is at most 2 × 1.984 − 1.697 = 2.27 GPa. The strength is then 2.07 to 2.27 GPa. At step 7 the bond that has stretched most in proportion, which need not be the longest, is Cs–F, from 3.11 Å at rest to 4.59. By the last relaxed step a new bond has formed, Cs–F, from 3.57 Å at rest to 3.19, so the structure is rearranging and not only stretching. A contact that was no bond at rest counts as a new one once it comes from beyond 1.25 to within 1.15 times its atom's nearest distance at rest, or from beyond 1.5 to within 1.2, if it is then under 1 Å longer than the sum of the covalent radii.

### All the loads

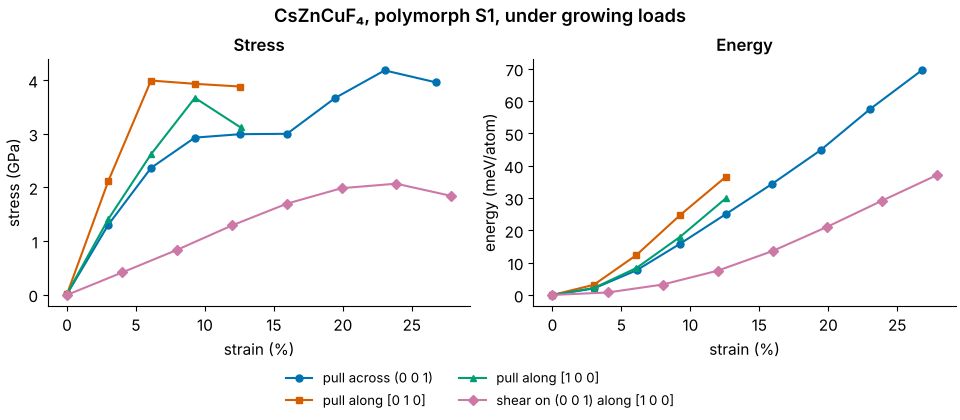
The stress (left) and the energy (right) of polymorph S1 along each load, with the other strains and the atoms relaxed at every step. A curve's peak, which lies near its highest point, is its ideal strength.

In the pull across (0 0 1), step 4 stopped short of the limits, with a force of 18 meV/Å. In the pull along [1 0 0], step 4 stopped short of the limits, with a force of 24 meV/Å. These strengths are for a perfect crystal at 0 K, with its symmetry kept, and along these loads alone. The weakest direction may be another, and vibrations and flaws would lower them all. Their ranges come from the steps' size alone, and leave out the k-mesh and the functional's error.

## Vibrations at the zone centre, in DFT: polymorph S1 of CsZnCuF4

### The relaxed cell

Frequencies are curvatures of the energy at its minimum, and a low one moves a lot with a small error in the structure. So the cell and the atoms were relaxed again with the settings that give the forces: r²SCAN+rVV10 in our DFT code, with projector-augmented waves up to 500 eV and a mesh of 5×4×3 k-points through Γ. All the runs here are without spin polarisation or spin–orbit coupling. Our DFT code's steps follow, between which the energy can also shift slightly as the basis follows the cell. The aim was forces under 0.004 eV/Å and stresses under 0.01 GPa.

| Step | Energy above the lowest (meV/atom) | Largest force component (eV/Å) | Pressure (GPa) |
| --- | --- | --- | --- |
| 1 | 0.075 | 0.0291 | -0.193 |
| 2 | 0.035 | 0.0230 | -0.078 |
| 3 | 0.004 | 0.0119 | -0.004 |
| 4 | 0.000 | 0.0087 | 0.004 |
| 5 | 0.004 | 0.0059 | -0.010 |
| 6 | 0.001 | 0.0010 | 0.001 |
| 7 | 0.019 | 0.0010 | 0.001 |

The volume went from 16.087 to 16.057 Å³ per atom. The total energy at rest is -2697.2396 eV per atom, which compares only with runs of the same build and settings. The space group is P2_1/m and the point group 2/m. The gap on this mesh is 1.79 eV. The primitive cell that it returned, averaged over that symmetry, has these vectors, as rows in Å. They fix the Cartesian axes x, y and z of every tensor below:

```
 6.1800   0.0028   0.0038
-0.0033   7.2386   0.0052
-0.0059  -0.6614  10.0501
```

The conventional cell, to whose axes a, b and c the modes' labels refer, is:

```
-0.0033   7.2386   0.0052
-6.1800  -0.0028  -0.0038
-0.0059  -0.6614  10.0501
```

| Atom | Fractional coordinates in the primitive cell |
| --- | --- |
| F1 | 0.75000 0.93768 0.64082 |
| F2 | 0.52139 0.28867 0.58769 |
| F3 | 0.75000 0.48770 0.79319 |
| F4 | 0.25000 0.51230 0.20681 |
| F5 | 0.98433 0.15558 0.84256 |
| F6 | 0.48433 0.84442 0.15744 |
| F7 | 0.01567 0.84442 0.15744 |
| F8 | 0.51567 0.15558 0.84256 |
| F9 | 0.75000 0.14081 0.08765 |
| F10 | 0.25000 0.85919 0.91235 |
| F11 | 0.97861 0.28867 0.58769 |
| F12 | 0.47861 0.71133 0.41231 |
| F13 | 0.02139 0.71133 0.41231 |
| F14 | 0.25000 0.16380 0.07574 |
| F15 | 0.75000 0.83620 0.92426 |
| F16 | 0.25000 0.06232 0.35918 |
| Cu1 | 0.50000 0.50000 0.50000 |
| Cu2 | 0.00000 0.50000 0.50000 |
| Cu3 | 0.75000 0.70714 0.71025 |
| Cu4 | 0.25000 0.29286 0.28975 |
| Zn1 | 0.50000 0.00000 0.00000 |
| Zn2 | 0.00000 0.00000 0.00000 |
| Zn3 | 0.25000 0.78499 0.27634 |
| Zn4 | 0.75000 0.21501 0.72366 |
| Cs1 | 0.75000 0.04544 0.36418 |
| Cs2 | 0.25000 0.95456 0.63582 |
| Cs3 | 0.25000 0.47307 0.87818 |
| Cs4 | 0.75000 0.52693 0.12182 |

### Displaced cells and force constants

Each atom that symmetry doesn't relate to an earlier one was moved by 0.015 Å, in as many directions as its site's symmetry needs, and in both senses unless symmetry turns one into the other. That takes 50 cells, where there would be 168 without symmetry. Our DFT code returned these energies in eV (at zero smearing) and forces along x, y and z in eV/Å, with the shifts in Å:

```
at rest; energy -75522.707549
F1 0.00000 0.00038 0.00044
F2 0.00008 0.00011 0.00013
F3 0.00000 -0.00020 0.00070
F4 0.00000 0.00020 -0.00070
F5 -0.00019 -0.00024 0.00045
F6 -0.00019 0.00024 -0.00045
F7 0.00019 0.00024 -0.00045
F8 0.00019 -0.00024 0.00045
F9 0.00000 -0.00033 0.00032
F10 0.00000 0.00033 -0.00032
F11 -0.00008 0.00011 0.00013
F12 -0.00008 -0.00011 -0.00013
F13 0.00008 -0.00011 -0.00013
F14 0.00000 0.00008 -0.00006
F15 0.00000 -0.00008 0.00006
F16 0.00000 -0.00038 -0.00044
Cu1 0.00000 0.00000 0.00000
Cu2 0.00000 0.00000 0.00000
Cu3 0.00000 -0.00048 -0.00099
Cu4 0.00000 0.00048 0.00099
Zn1 0.00000 0.00000 0.00000
Zn2 0.00000 0.00000 0.00000
Zn3 0.00000 0.00026 -0.00006
Zn4 0.00000 -0.00026 0.00006
Cs1 0.00000 0.00000 0.00006
Cs2 0.00000 0.00000 -0.00006
Cs3 0.00000 0.00019 0.00013
Cs4 0.00000 -0.00019 -0.00013

F1 moved by 0.00973 0.01141 0.00001; energy -75522.706710
F1 -0.02115 -0.12880 0.03127
F2 -0.00573 0.00981 -0.00570
F3 -0.00393 -0.00027 0.00052
F4 0.00013 -0.00010 0.00049
F5 0.00906 0.00184 0.01358
F6 -0.00060 -0.00053 -0.00021
F7 0.00051 -0.00040 -0.00031
F8 -0.00587 -0.00180 0.00670
F9 -0.00027 -0.00061 0.00036
F10 0.00047 -0.00080 -0.00053
F11 0.00694 0.01372 -0.00734
F12 0.00162 -0.00143 0.00282
F13 -0.00062 -0.00215 0.00154
F14 0.00033 0.00038 0.00165
F15 -0.00110 -0.00331 -0.00763
F16 0.00016 -0.00003 -0.00076
Cu1 0.00022 -0.00234 0.00190
Cu2 0.00002 -0.00303 0.00181
Cu3 0.00964 0.10258 -0.03505
Cu4 -0.00001 -0.00043 -0.00024
Zn1 -0.00072 0.00319 -0.00100
Zn2 0.00059 0.00425 -0.00299
Zn3 -0.00058 0.00192 -0.00186
Zn4 0.00371 0.00669 0.00239
Cs1 0.00016 0.00233 -0.00216
Cs2 0.00734 0.00246 0.00152
Cs3 -0.00043 -0.00230 -0.00008
Cs4 0.00008 -0.00086 -0.00068

F1 moved by -0.00973 -0.01141 -0.00001; energy -75522.706687
F1 0.02017 0.13418 -0.03426
F2 0.00582 -0.00961 0.00594
F3 0.00410 -0.00031 0.00106
F4 -0.00013 0.00049 -0.00189
F5 -0.00930 -0.00230 -0.01240
F6 0.00022 0.00101 -0.00069
F7 -0.00013 0.00088 -0.00059
F8 0.00627 0.00125 -0.00583
F9 0.00026 -0.00005 0.00030
F10 -0.00046 0.00146 -0.00011
F11 -0.00692 -0.01322 0.00746
F12 -0.00180 0.00124 -0.00314
F13 0.00077 0.00199 -0.00182
F14 -0.00032 -0.00022 -0.00177
F15 0.00111 0.00318 0.00771
F16 -0.00015 -0.00072 -0.00011
Cu1 -0.00022 0.00233 -0.00189
Cu2 -0.00002 0.00298 -0.00175
Cu3 -0.00893 -0.11015 0.03597
Cu4 0.00001 0.00141 0.00222
Zn1 0.00069 -0.00319 0.00102
Zn2 -0.00056 -0.00421 0.00297
Zn3 0.00059 -0.00141 0.00174
Zn4 -0.00385 -0.00537 -0.00150
Cs1 -0.00018 -0.00235 0.00226
Cs2 -0.00734 -0.00243 -0.00164
Cs3 0.00043 0.00267 0.00033
Cs4 -0.00008 0.00047 0.00041

F1 moved by -0.00001 -0.00098 0.01497; energy -75522.706937
F1 0.00002 0.05552 -0.07852
F2 0.00081 -0.00246 -0.00126
F3 0.00000 -0.00061 -0.00620
F4 0.00000 0.00050 -0.00003
F5 0.00563 0.00370 0.00586
F6 -0.00012 0.00029 0.00211
F7 0.00012 0.00029 0.00211
F8 -0.00564 0.00370 0.00585
F9 0.00000 0.00014 0.00457
F10 0.00000 0.00023 0.00002
F11 -0.00080 -0.00246 -0.00126
F12 0.00085 0.00252 -0.00006
F13 -0.00085 0.00252 -0.00006
F14 0.00000 0.00037 0.00183
F15 -0.00001 -0.00036 0.01149
F16 0.00000 -0.00081 0.00008
Cu1 0.00040 -0.00046 0.00073
Cu2 -0.00040 -0.00046 0.00073
Cu3 0.00001 -0.06756 0.03966
Cu4 0.00000 0.00128 0.00006
Zn1 0.00161 -0.00033 -0.00531
Zn2 -0.00160 -0.00033 -0.00532
Zn3 0.00000 -0.00037 -0.00241
Zn4 -0.00001 0.00980 0.01379
Cs1 0.00000 -0.00507 0.00971
Cs2 0.00000 0.00053 0.00355
Cs3 0.00000 -0.00014 -0.00003
Cs4 0.00000 0.00002 -0.00171

F1 moved by 0.00001 0.00098 -0.01497; energy -75522.706921
F1 -0.00003 -0.05325 0.08014
F2 -0.00062 0.00264 0.00160
F3 0.00000 -0.00002 0.00758
F4 0.00000 -0.00013 -0.00137
F5 -0.00595 -0.00407 -0.00496
F6 -0.00028 0.00017 -0.00303
F7 0.00028 0.00017 -0.00302
F8 0.00596 -0.00406 -0.00495
F9 0.00000 -0.00080 -0.00399
F10 0.00000 0.00043 -0.00069
F11 0.00062 0.00264 0.00160
F12 -0.00105 -0.00277 -0.00023
F13 0.00105 -0.00277 -0.00023
F14 0.00000 -0.00021 -0.00196
F15 0.00001 0.00011 -0.01117
F16 0.00000 0.00009 -0.00094
Cu1 -0.00040 0.00050 -0.00075
Cu2 0.00040 0.00050 -0.00075
Cu3 0.00000 0.06451 -0.04169
Cu4 0.00000 -0.00033 0.00190
Zn1 -0.00157 0.00031 0.00535
Zn2 0.00156 0.00032 0.00535
Zn3 0.00000 0.00090 0.00230
Zn4 0.00001 -0.00989 -0.01375
Cs1 0.00000 0.00542 -0.01041
Cs2 0.00000 -0.00053 -0.00368
Cs3 0.00000 0.00052 0.00030
Cs4 0.00000 -0.00039 0.00146

F2 moved by 0.01500 0.00001 0.00001; energy -75522.707119
F1 0.00089 -0.00804 0.00061
F2 -0.05776 0.01127 -0.03092
F3 0.00222 0.00912 0.00660
F4 0.00017 -0.00055 -0.00031
F5 0.00032 -0.00060 0.00063
F6 -0.00071 -0.00002 -0.00022
F7 0.00088 -0.00006 -0.00033
F8 -0.00498 -0.00215 0.00483
F9 0.00010 -0.00008 0.00051
F10 -0.00018 -0.00006 -0.00074
F11 0.02022 0.00493 -0.00525
F12 -0.00705 -0.00062 -0.00001
F13 0.00034 -0.00040 0.00001
F14 -0.00031 0.00072 0.00136
F15 0.00006 0.00017 0.00082
F16 0.00078 0.00121 0.00060
Cu1 0.01443 -0.00750 0.00403
Cu2 0.00190 -0.00254 0.00206
Cu3 0.00035 -0.00051 -0.00004
Cu4 0.00074 0.00044 0.00109
Zn1 0.00084 0.00056 -0.00124
Zn2 -0.00089 0.00014 -0.00078
Zn3 -0.00019 0.00022 -0.00079
Zn4 0.02410 -0.00871 0.01883
Cs1 0.00199 -0.00149 -0.00148
Cs2 0.00209 0.00440 -0.00005
Cs3 -0.00035 0.00025 0.00092
Cs4 -0.00001 -0.00012 -0.00072

F2 moved by -0.01500 -0.00001 -0.00001; energy -75522.707126
F1 -0.00090 0.00866 0.00028
F2 0.05602 -0.00902 0.02883
F3 -0.00224 -0.00936 -0.00510
F4 -0.00017 0.00090 -0.00108
F5 -0.00076 0.00012 0.00027
F6 0.00033 0.00049 -0.00069
F7 -0.00049 0.00054 -0.00057
F8 0.00536 0.00169 -0.00396
F9 -0.00011 -0.00058 0.00013
F10 0.00018 0.00073 0.00010
F11 -0.01986 -0.00467 0.00545
F12 0.00693 0.00062 -0.00038
F13 -0.00018 0.00020 -0.00029
F14 0.00031 -0.00056 -0.00148
F15 -0.00006 -0.00033 -0.00071
F16 -0.00078 -0.00194 -0.00152
Cu1 -0.01437 0.00627 -0.00333
Cu2 -0.00189 0.00246 -0.00201
Cu3 -0.00037 -0.00047 -0.00194
Cu4 -0.00072 0.00053 0.00091
Zn1 -0.00084 -0.00057 0.00125
Zn2 0.00090 -0.00014 0.00078
Zn3 0.00020 0.00030 0.00069
Zn4 -0.02271 0.00735 -0.01691
Cs1 -0.00196 0.00144 0.00153
Cs2 -0.00216 -0.00453 -0.00005
Cs3 0.00033 0.00013 -0.00067
Cs4 0.00001 -0.00026 0.00045

F2 moved by -0.00001 0.01500 0.00001; energy -75522.706225
F1 -0.00284 0.01550 -0.00108
F2 0.01084 -0.17866 0.08732
F3 0.00289 -0.00541 0.00523
F4 -0.00026 0.00220 -0.00222
F5 -0.00015 -0.00089 -0.00044
F6 0.00036 0.00118 -0.00092
F7 -0.00055 0.00127 -0.00039
F8 0.00349 0.00337 -0.01208
F9 -0.00046 -0.00073 -0.00003
F10 0.00045 0.00113 -0.00138
F11 -0.00494 -0.00761 0.00483
F12 -0.00072 -0.00213 -0.00167
F13 0.00038 0.00288 -0.00066
F14 0.00073 -0.00109 -0.00258
F15 -0.00069 0.00173 0.00149
F16 0.00056 -0.00260 0.00205
Cu1 -0.01236 0.15741 -0.08050
Cu2 0.00024 0.00244 -0.00135
Cu3 0.00204 -0.00206 -0.00094
Cu4 -0.00135 0.00230 0.00116
Zn1 -0.00007 -0.00240 0.00337
Zn2 0.00001 -0.00072 0.00134
Zn3 0.00040 -0.00242 0.00080
Zn4 0.00068 0.00827 -0.00039
Cs1 -0.00091 0.00095 -0.00002
Cs2 0.00265 0.00427 -0.00198
Cs3 -0.00041 0.00207 0.00049
Cs4 0.00001 -0.00024 0.00054

F2 moved by 0.00001 -0.01500 -0.00001; energy -75522.706276
F1 0.00295 -0.01495 0.00201
F2 -0.00953 0.16796 -0.07969
F3 -0.00288 0.00487 -0.00380
F4 0.00026 -0.00183 0.00079
F5 -0.00025 0.00045 0.00133
F6 -0.00073 -0.00070 0.00000
F7 0.00093 -0.00079 -0.00053
F8 -0.00309 -0.00376 0.01301
F9 0.00046 0.00007 0.00066
F10 -0.00044 -0.00047 0.00075
F11 0.00464 0.00777 -0.00449
F12 0.00049 0.00210 0.00108
F13 -0.00023 -0.00308 0.00037
F14 -0.00073 0.00125 0.00245
F15 0.00068 -0.00189 -0.00137
F16 -0.00057 0.00188 -0.00294
Cu1 0.01121 -0.14596 0.07305
Cu2 -0.00024 -0.00238 0.00131
Cu3 -0.00203 0.00118 -0.00108
Cu4 0.00138 -0.00134 0.00085
Zn1 0.00007 0.00238 -0.00335
Zn2 -0.00001 0.00071 -0.00133
Zn3 -0.00037 0.00292 -0.00085
Zn4 -0.00040 -0.00890 0.00076
Cs1 0.00097 -0.00102 0.00005
Cs2 -0.00292 -0.00469 0.00193
Cs3 0.00039 -0.00166 -0.00019
Cs4 -0.00001 -0.00013 -0.00078

F2 moved by -0.00001 -0.00098 0.01497; energy -75522.706758
F1 0.00142 -0.00932 -0.00148
F2 -0.03111 0.09308 -0.09985
F3 0.00616 0.01448 0.00653
F4 0.00026 -0.00183 0.00150
F5 -0.00004 -0.00100 0.00082
F6 -0.00055 -0.00007 0.00169
F7 0.00028 0.00019 0.00205
F8 -0.00511 -0.01066 0.01979
F9 0.00091 -0.00011 0.00317
F10 -0.00085 0.00021 0.00062
F11 0.00555 0.00527 -0.00836
F12 0.00013 -0.00118 -0.00635
F13 -0.00009 -0.00082 -0.00064
F14 -0.00120 0.00115 0.00441
F15 0.00072 -0.00069 0.00062
F16 0.00095 0.00282 -0.00031
Cu1 0.00693 -0.08296 0.05980
Cu2 -0.00053 -0.00249 0.00207
Cu3 0.00008 -0.00213 0.00169
Cu4 0.00239 0.00048 0.00011
Zn1 0.00040 0.00329 -0.00705
Zn2 -0.00029 0.00076 -0.00409
Zn3 0.00005 -0.00004 -0.00217
Zn4 0.01459 -0.00794 0.02156
Cs1 -0.00208 0.00198 0.00422
Cs2 -0.00023 -0.00020 0.00400
Cs3 0.00136 -0.00190 -0.00181
Cs4 -0.00007 -0.00038 -0.00256

F2 moved by 0.00001 0.00098 -0.01497; energy -75522.706755
F1 -0.00142 0.01003 0.00232
F2 0.02975 -0.09625 0.09959
F3 -0.00600 -0.01464 -0.00499
F4 -0.00026 0.00222 -0.00290
F5 -0.00038 0.00054 0.00001
F6 0.00016 0.00054 -0.00259
F7 0.00011 0.00028 -0.00295
F8 0.00540 0.00989 -0.01838
F9 -0.00089 -0.00055 -0.00252
F10 0.00083 0.00045 -0.00127
F11 -0.00578 -0.00507 0.00860
F12 -0.00033 0.00127 0.00614
F13 0.00025 0.00061 0.00038
F14 0.00119 -0.00099 -0.00451
F15 -0.00070 0.00053 -0.00051
F16 -0.00097 -0.00358 -0.00057
Cu1 -0.00731 0.08714 -0.06108
Cu2 0.00053 0.00252 -0.00208
Cu3 -0.00010 0.00112 -0.00364
Cu4 -0.00240 0.00048 0.00182
Zn1 -0.00039 -0.00325 0.00700
Zn2 0.00029 -0.00076 0.00409
Zn3 -0.00004 0.00055 0.00205
Zn4 -0.01272 0.00659 -0.02002
Cs1 0.00221 -0.00215 -0.00430
Cs2 0.00025 0.00020 -0.00410
Cs3 -0.00136 0.00228 0.00211
Cs4 0.00007 0.00000 0.00229

F3 moved by 0.00973 0.01141 0.00001; energy -75522.706557
F1 -0.00409 0.00049 0.00013
F2 0.00849 -0.00195 0.01493
F3 -0.01495 -0.16147 0.03105
F4 0.00011 0.00058 -0.00190
F5 -0.00787 0.00769 -0.00452
F6 -0.00021 0.00042 -0.00060
F7 0.00019 0.00048 -0.00059
F8 0.01064 0.01411 -0.00741
F9 -0.00028 0.00098 -0.00045
F10 0.00058 0.00181 -0.00025
F11 -0.00567 -0.00567 0.00692
F12 -0.00052 0.00126 -0.00142
F13 0.00075 0.00161 -0.00175
F14 0.00027 -0.00007 -0.00197
F15 -0.00174 0.01282 0.01108
F16 0.00013 -0.00065 -0.00022
Cu1 -0.00029 0.00388 -0.00185
Cu2 0.00032 0.00196 -0.00174
Cu3 0.00841 0.10450 -0.05290
Cu4 -0.00005 0.00094 0.00236
Zn1 0.00184 -0.00554 0.00329
Zn2 -0.00185 -0.00468 0.00179
Zn3 -0.00022 -0.00048 0.00115
Zn4 0.00370 0.02455 0.00527
Cs1 0.00022 -0.00050 -0.00034
Cs2 -0.00072 -0.00231 -0.00164
Cs3 0.00229 0.00383 0.00076
Cs4 0.00049 0.00143 0.00081

F3 moved by -0.00973 -0.01141 -0.00001; energy -75522.706569
F1 0.00393 0.00045 0.00060
F2 -0.00846 0.00213 -0.01493
F3 0.01593 0.15801 -0.02517
F4 -0.00011 -0.00020 0.00050
F5 0.00755 -0.00815 0.00545
F6 -0.00017 0.00004 -0.00029
F7 0.00019 -0.00001 -0.00030
F8 -0.01053 -0.01499 0.00850
F9 0.00030 -0.00163 0.00112
F10 -0.00059 -0.00116 -0.00039
F11 0.00548 0.00593 -0.00658
F12 0.00036 -0.00146 0.00114
F13 -0.00058 -0.00180 0.00147
F14 -0.00029 0.00024 0.00186
F15 0.00168 -0.01284 -0.01082
F16 -0.00013 -0.00008 -0.00066
Cu1 0.00030 -0.00390 0.00189
Cu2 -0.00033 -0.00194 0.00175
Cu3 -0.00917 -0.09958 0.04745
Cu4 0.00005 0.00003 -0.00039
Zn1 -0.00185 0.00559 -0.00336
Zn2 0.00185 0.00468 -0.00181
Zn3 0.00022 0.00100 -0.00127
Zn4 -0.00336 -0.02786 -0.00626
Cs1 -0.00022 0.00050 0.00046
Cs2 0.00072 0.00232 0.00155
Cs3 -0.00228 -0.00348 -0.00044
Cs4 -0.00049 -0.00182 -0.00106

F3 moved by -0.00001 -0.00098 0.01497; energy -75522.706962
F1 0.00000 0.00016 -0.00641
F2 0.00525 0.00488 0.00522
F3 0.00002 0.04895 -0.07591
F4 0.00000 -0.00142 0.00233
F5 0.00138 -0.00418 -0.00243
F6 -0.00115 0.00064 0.00164
F7 0.00115 0.00064 0.00164
F8 -0.00137 -0.00418 -0.00244
F9 0.00000 -0.00135 0.00179
F10 0.00000 0.00101 -0.00087
F11 -0.00526 0.00488 0.00521
F12 0.00035 -0.00174 0.00210
F13 -0.00035 -0.00174 0.00210
F14 0.00000 0.00026 0.00218
F15 0.00000 0.00520 -0.00158
F16 0.00000 0.00122 0.00032
Cu1 0.00090 0.00171 0.00069
Cu2 -0.00090 0.00171 0.00069
Cu3 0.00000 -0.07539 0.05494
Cu4 0.00000 0.00068 -0.00221
Zn1 0.00136 0.00029 -0.00159
Zn2 -0.00135 0.00029 -0.00159
Zn3 0.00000 0.00056 -0.00432
Zn4 -0.00002 0.01798 0.01861
Cs1 0.00000 -0.00044 -0.00238
Cs2 0.00000 0.00002 0.00236
Cs3 0.00000 0.00020 0.00236
Cs4 0.00000 -0.00082 -0.00235

F3 moved by 0.00001 0.00098 -0.01497; energy -75522.706936
F1 0.00000 0.00084 0.00737
F2 -0.00519 -0.00481 -0.00502
F3 -0.00002 -0.05250 0.07787
F4 0.00000 0.00180 -0.00372
F5 -0.00181 0.00375 0.00323
F6 0.00076 -0.00014 -0.00254
F7 -0.00075 -0.00014 -0.00254
F8 0.00180 0.00375 0.00323
F9 0.00000 0.00066 -0.00115
F10 0.00000 -0.00035 0.00021
F11 0.00520 -0.00481 -0.00501
F12 -0.00052 0.00153 -0.00235
F13 0.00052 0.00153 -0.00235
F14 0.00000 -0.00010 -0.00232
F15 0.00000 -0.00526 0.00165
F16 0.00000 -0.00195 -0.00119
Cu1 -0.00092 -0.00170 -0.00073
Cu2 0.00092 -0.00170 -0.00073
Cu3 0.00000 0.07774 -0.05754
Cu4 0.00000 0.00031 0.00417
Zn1 -0.00134 -0.00030 0.00163
Zn2 0.00134 -0.00030 0.00163
Zn3 0.00000 -0.00006 0.00418
Zn4 0.00002 -0.01880 -0.01822
Cs1 0.00000 0.00043 0.00247
Cs2 0.00000 -0.00003 -0.00248
Cs3 0.00000 0.00019 -0.00207
Cs4 0.00000 0.00042 0.00233

F5 moved by 0.01500 0.00001 0.00001; energy -75522.706765
F1 0.00240 0.01033 0.00688
F2 0.00065 0.00014 0.00033
F3 0.00222 -0.01215 0.00150
F4 -0.00001 0.00020 0.00025
F5 -0.10381 0.01447 -0.04976
F6 0.00064 0.00014 0.00015
F7 -0.00057 0.00008 0.00017
F8 0.02431 0.00283 -0.00633
F9 0.00120 0.00050 -0.00517
F10 0.00665 -0.00513 0.00176
F11 -0.00525 -0.00321 0.00520
F12 0.00060 -0.00084 -0.00010
F13 -0.00044 -0.00063 0.00017
F14 0.00612 0.00058 0.00768
F15 0.00128 0.00434 -0.00264
F16 -0.00007 0.00011 -0.00049
Cu1 -0.00024 0.00058 -0.00058
Cu2 -0.00006 0.00116 -0.00067
Cu3 0.00024 -0.00104 -0.00122
Cu4 0.00001 0.00008 -0.00066
Zn1 -0.00818 -0.00271 0.00254
Zn2 0.00654 0.00135 -0.00181
Zn3 0.00000 0.00052 -0.00083
Zn4 0.05622 -0.01851 0.04450
Cs1 -0.00005 -0.00026 -0.00079
Cs2 0.00292 -0.00372 -0.00288
Cs3 0.00661 0.01023 0.00243
Cs4 0.00002 0.00056 0.00038

F5 moved by -0.01500 -0.00001 -0.00001; energy -75522.706752
F1 -0.00239 -0.00970 -0.00608
F2 -0.00043 0.00004 -0.00002
F3 -0.00222 0.01189 -0.00010
F4 0.00001 0.00020 -0.00166
F5 0.10705 -0.01705 0.05502
F6 -0.00102 0.00034 -0.00105
F7 0.00094 0.00040 -0.00107
F8 -0.02438 -0.00336 0.00734
F9 -0.00108 -0.00120 0.00583
F10 -0.00670 0.00570 -0.00232
F11 0.00510 0.00340 -0.00490
F12 -0.00076 0.00063 -0.00018
F13 0.00060 0.00043 -0.00045
F14 -0.00616 -0.00046 -0.00769
F15 -0.00117 -0.00450 0.00282
F16 0.00007 -0.00086 -0.00039
Cu1 0.00024 -0.00057 0.00058
Cu2 0.00006 -0.00115 0.00067
Cu3 -0.00025 0.00007 -0.00077
Cu4 -0.00001 0.00088 0.00263
Zn1 0.00813 0.00277 -0.00264
Zn2 -0.00649 -0.00109 0.00146
Zn3 0.00001 -0.00001 0.00073
Zn4 -0.05988 0.01980 -0.04857
Cs1 0.00005 0.00025 0.00091
Cs2 -0.00282 0.00361 0.00263
Cs3 -0.00644 -0.00953 -0.00212
Cs4 -0.00003 -0.00093 -0.00064

F5 moved by -0.00001 0.01500 0.00001; energy -75522.706958
F1 0.00275 0.00079 0.00434
F2 -0.00028 -0.00058 -0.00068
F3 -0.00518 0.01468 -0.00236
F4 0.00004 0.00048 -0.00028
F5 0.01523 -0.07850 0.05266
F6 -0.00009 0.00140 -0.00208
F7 0.00003 0.00106 -0.00158
F8 -0.00280 -0.00597 0.00304
F9 0.00484 -0.00467 -0.00367
F10 -0.01336 0.01270 -0.00093
F11 0.00182 0.00362 -0.00991
F12 -0.00039 0.00092 -0.00011
F13 0.00034 0.00085 -0.00038
F14 -0.00404 -0.00459 -0.00322
F15 0.01087 0.01179 -0.00048
F16 0.00010 -0.00130 -0.00043
Cu1 0.00009 -0.00101 0.00060
Cu2 -0.00010 -0.00259 0.00120
Cu3 -0.00082 -0.00657 -0.00156
Cu4 -0.00002 0.00143 0.00188
Zn1 -0.00051 0.00343 0.00095
Zn2 -0.00075 0.02699 -0.02739
Zn3 0.00011 -0.00104 0.00094
Zn4 -0.01638 0.01179 -0.01395
Cs1 0.00008 0.00047 0.00103
Cs2 -0.00278 0.00400 0.00257
Cs3 0.01078 0.01232 0.00140
Cs4 0.00042 -0.00189 -0.00161

F5 moved by 0.00001 -0.01500 -0.00001; energy -75522.706960
F1 -0.00278 0.00007 -0.00350
F2 0.00044 0.00075 0.00096
F3 0.00502 -0.01486 0.00366
F4 -0.00004 -0.00011 -0.00110
F5 -0.01628 0.07900 -0.05393
F6 -0.00029 -0.00091 0.00120
F7 0.00035 -0.00054 0.00065
F8 0.00335 0.00550 -0.00220
F9 -0.00480 0.00404 0.00425
F10 0.01361 -0.01219 0.00035
F11 -0.00202 -0.00351 0.01017
F12 0.00022 -0.00111 -0.00017
F13 -0.00017 -0.00103 0.00011
F14 0.00400 0.00476 0.00305
F15 -0.01110 -0.01214 0.00069
F16 -0.00010 0.00057 -0.00044
Cu1 -0.00008 0.00102 -0.00060
Cu2 0.00010 0.00261 -0.00120
Cu3 0.00082 0.00555 -0.00036
Cu4 0.00002 -0.00044 0.00010
Zn1 0.00050 -0.00355 -0.00095
Zn2 0.00093 -0.02819 0.02980
Zn3 -0.00011 0.00154 -0.00107
Zn4 0.01624 -0.01261 0.01394
Cs1 -0.00009 -0.00048 -0.00092
Cs2 0.00287 -0.00403 -0.00279
Cs3 -0.01019 -0.01124 -0.00100
Cs4 -0.00042 0.00153 0.00133

F5 moved by -0.00001 -0.00098 0.01497; energy -75522.706577
F1 0.00492 0.01288 0.00639
F2 0.00030 -0.00075 0.00057
F3 0.00264 -0.00967 -0.00245
F4 0.00001 -0.00002 0.00135
F5 -0.05194 0.05952 -0.12682
F6 -0.00080 -0.00148 0.00266
F7 0.00082 -0.00090 0.00202
F8 0.00728 0.00278 -0.00980
F9 -0.01469 0.00068 0.01430
F10 0.01005 -0.00807 -0.00506
F11 -0.00457 -0.01253 0.01883
F12 0.00006 -0.00010 0.00236
F13 -0.00017 -0.00062 0.00199
F14 0.01390 0.00351 0.01240
F15 -0.00822 -0.00943 -0.00537
F16 -0.00009 -0.00006 0.00215
Cu1 -0.00033 0.00096 -0.00113
Cu2 0.00029 0.00449 -0.00227
Cu3 0.00011 -0.00174 0.00306
Cu4 0.00002 -0.00011 -0.00388
Zn1 0.00059 0.00135 0.00468
Zn2 0.00193 -0.02989 0.04554
Zn3 -0.00029 0.00130 -0.00586
Zn4 0.04043 -0.01470 0.04199
Cs1 -0.00013 0.00002 -0.00548
Cs2 -0.00349 0.00267 0.00676
Cs3 0.00069 0.00192 0.00270
Cs4 0.00068 -0.00200 -0.00161

F5 moved by 0.00001 0.00098 -0.01497; energy -75522.706572
F1 -0.00501 -0.01233 -0.00557
F2 -0.00011 0.00092 -0.00022
F3 -0.00263 0.00925 0.00393
F4 -0.00001 0.00041 -0.00276
F5 0.05444 -0.05737 0.12610
F6 0.00042 0.00195 -0.00358
F7 -0.00044 0.00143 -0.00301
F8 -0.00680 -0.00322 0.01066
F9 0.01433 -0.00131 -0.01336
F10 -0.00998 0.00866 0.00432
F11 0.00447 0.01301 -0.01901
F12 -0.00022 -0.00010 -0.00264
F13 0.00033 0.00044 -0.00227
F14 -0.01357 -0.00330 -0.01229
F15 0.00817 0.00923 0.00541
F16 0.00009 -0.00068 -0.00302
Cu1 0.00032 -0.00094 0.00112
Cu2 -0.00029 -0.00453 0.00228
Cu3 -0.00012 0.00079 -0.00509
Cu4 -0.00002 0.00107 0.00584
Zn1 -0.00059 -0.00133 -0.00454
Zn2 -0.00160 0.02630 -0.04167
Zn3 0.00029 -0.00079 0.00576
Zn4 -0.04389 0.01536 -0.04374
Cs1 0.00013 -0.00002 0.00559
Cs2 0.00371 -0.00288 -0.00715
Cs3 -0.00076 -0.00162 -0.00246
Cs4 -0.00067 0.00160 0.00138

F9 moved by 0.00973 0.01141 0.00001; energy -75522.706850
F1 -0.00026 0.00010 0.00077
F2 0.00034 -0.00053 0.00087
F3 -0.00029 0.00111 0.00002
F4 0.00058 0.00167 -0.00008
F5 0.00119 -0.00047 -0.00821
F6 0.00811 0.01826 -0.01199
F7 0.00037 0.00104 -0.00033
F8 0.00031 -0.00666 0.01022
F9 -0.05939 -0.07065 -0.02205
F10 0.00111 0.00001 -0.00023
F11 -0.00020 0.00010 -0.00028
F12 -0.00050 0.00081 -0.00071
F13 0.00026 0.00021 0.00035
F14 0.01959 -0.00367 -0.00135
F15 -0.00940 0.01494 0.01305
F16 0.00047 -0.00149 -0.00059
Cu1 -0.00022 -0.00006 -0.00040
Cu2 0.00017 -0.00001 -0.00029
Cu3 -0.00002 -0.00171 -0.00293
Cu4 -0.00084 0.00145 0.00028
Zn1 0.03528 0.02514 0.01909
Zn2 0.00437 0.00590 0.00099
Zn3 -0.00380 -0.00189 0.00225
Zn4 0.00367 0.00068 0.00096
Cs1 0.00067 0.00155 -0.00311
Cs2 -0.00054 0.00012 -0.00046
Cs3 -0.00123 -0.00078 0.00104
Cs4 0.00021 0.01485 0.00311

F9 moved by -0.00973 -0.01141 -0.00001; energy -75522.706837
F1 0.00026 0.00067 0.00008
F2 -0.00017 0.00070 -0.00058
F3 0.00029 -0.00151 0.00138
F4 -0.00059 -0.00128 -0.00131
F5 -0.00159 -0.00010 0.00914
F6 -0.00881 -0.01821 0.01140
F7 -0.00006 -0.00040 -0.00068
F8 0.00012 0.00624 -0.00935
F9 0.06386 0.07167 0.02513
F10 -0.00105 0.00070 -0.00039
F11 0.00004 0.00010 0.00055
F12 0.00034 -0.00100 0.00046
F13 -0.00010 -0.00042 -0.00061
F14 -0.01966 0.00383 0.00121
F15 0.00968 -0.01522 -0.01315
F16 -0.00047 0.00075 -0.00027
Cu1 0.00021 0.00008 0.00039
Cu2 -0.00016 0.00001 0.00028
Cu3 0.00002 0.00074 0.00097
Cu4 0.00081 -0.00047 0.00166
Zn1 -0.03939 -0.02735 -0.02169
Zn2 -0.00453 -0.00588 -0.00090
Zn3 0.00390 0.00238 -0.00240
Zn4 -0.00368 -0.00116 -0.00088
Cs1 -0.00066 -0.00154 0.00321
Cs2 0.00055 -0.00012 0.00034
Cs3 0.00121 0.00117 -0.00076
Cs4 -0.00037 -0.01442 -0.00324

F9 moved by -0.00001 -0.00098 0.01497; energy -75522.707036
F1 0.00000 0.00042 0.00472
F2 0.00025 -0.00021 0.00295
F3 0.00000 -0.00134 0.00217
F4 0.00000 0.00017 -0.00131
F5 -0.00564 -0.00391 0.01388
F6 -0.00256 -0.00118 -0.00476
F7 0.00256 -0.00117 -0.00476
F8 0.00563 -0.00390 0.01388
F9 0.00005 -0.02415 -0.07064
F10 0.00000 0.00048 -0.00144
F11 -0.00025 -0.00021 0.00295
F12 -0.00048 -0.00122 0.00073
F13 0.00048 -0.00122 0.00073
F14 0.00000 -0.00187 -0.00554
F15 -0.00001 0.01755 0.00904
F16 0.00000 -0.00056 -0.00010
Cu1 -0.00037 0.00059 -0.00101
Cu2 0.00037 0.00059 -0.00101
Cu3 0.00000 -0.00055 -0.00449
Cu4 0.00000 -0.00031 0.00177
Zn1 0.01763 0.01032 0.02068
Zn2 -0.01767 0.01030 0.02065
Zn3 0.00000 0.00143 0.00043
Zn4 0.00001 0.00173 -0.00949
Cs1 -0.00001 -0.00362 0.01248
Cs2 0.00000 -0.00044 -0.00379
Cs3 0.00000 0.00184 0.00051
Cs4 0.00000 0.00047 0.00075

F9 moved by 0.00001 0.00098 -0.01497; energy -75522.707027
F1 0.00000 0.00029 -0.00378
F2 -0.00009 0.00042 -0.00266
F3 0.00000 0.00096 -0.00075
F4 0.00000 0.00024 -0.00013
F5 0.00546 0.00345 -0.01318
F6 0.00220 0.00171 0.00372
F7 -0.00221 0.00171 0.00371
F8 -0.00545 0.00344 -0.01318
F9 -0.00006 0.02517 0.07098
F10 0.00000 0.00021 0.00085
F11 0.00009 0.00042 -0.00266
F12 0.00030 0.00102 -0.00103
F13 -0.00030 0.00102 -0.00103
F14 0.00000 0.00197 0.00537
F15 0.00001 -0.01792 -0.00890
F16 0.00000 -0.00019 -0.00080
Cu1 0.00037 -0.00059 0.00101
Cu2 -0.00037 -0.00059 0.00101
Cu3 0.00000 -0.00041 0.00248
Cu4 0.00000 0.00126 0.00026
Zn1 -0.01841 -0.01086 -0.02070
Zn2 0.01844 -0.01084 -0.02068
Zn3 0.00000 -0.00091 -0.00044
Zn4 0.00000 -0.00226 0.00957
Cs1 0.00001 0.00331 -0.01139
Cs2 0.00000 0.00046 0.00365
Cs3 0.00000 -0.00147 -0.00028
Cs4 0.00000 -0.00099 -0.00103

F14 moved by 0.00973 0.01141 0.00001; energy -75522.706986
F1 0.00032 0.00066 0.00068
F2 0.00037 -0.00032 0.00015
F3 0.00028 -0.00034 0.00082
F4 -0.00174 0.01310 0.00422
F5 0.00420 -0.00638 0.01154
F6 -0.00275 0.00226 -0.00214
F7 0.00428 0.01627 -0.01169
F8 0.00377 -0.00122 -0.00595
F9 0.01954 -0.00408 -0.00137
F10 -0.00940 0.01533 0.01407
F11 -0.00077 -0.00126 0.00164
F12 0.00015 0.00083 -0.00008
F13 -0.00007 0.00171 -0.00093
F14 -0.04607 -0.05858 -0.02182
F15 0.00161 0.00065 0.00111
F16 -0.00111 -0.00357 -0.00085
Cu1 -0.00039 -0.00033 -0.00028
Cu2 0.00062 -0.00059 -0.00081
Cu3 0.00001 -0.00132 -0.00210
Cu4 0.00179 0.00286 0.00013
Zn1 0.00162 0.00871 0.00170
Zn2 0.02519 0.02203 0.01037
Zn3 0.00323 -0.00560 0.00429
Zn4 -0.00355 0.00096 -0.00116
Cs1 -0.00101 0.00076 0.00139
Cs2 0.00054 0.00032 -0.00145
Cs3 0.00139 0.00032 -0.00127
Cs4 -0.00203 -0.00319 -0.00020

F14 moved by -0.00973 -0.01141 -0.00001; energy -75522.706962
F1 -0.00033 0.00006 0.00020
F2 -0.00021 0.00052 0.00012
F3 -0.00028 -0.00003 0.00056
F4 0.00167 -0.01257 -0.00545
F5 -0.00458 0.00597 -0.01073
F6 0.00237 -0.00166 0.00116
F7 -0.00403 -0.01621 0.01108
F8 -0.00342 0.00066 0.00687
F9 -0.01972 0.00342 0.00203
F10 0.00969 -0.01483 -0.01495
F11 0.00061 0.00146 -0.00137
F12 -0.00031 -0.00104 -0.00019
F13 0.00023 -0.00192 0.00068
F14 0.04996 0.06112 0.02362
F15 -0.00157 -0.00076 -0.00096
F16 0.00111 0.00292 -0.00007
Cu1 0.00040 0.00034 0.00029
Cu2 -0.00063 0.00060 0.00081
Cu3 -0.00001 0.00034 0.00013
Cu4 -0.00179 -0.00188 0.00187
Zn1 -0.00176 -0.00859 -0.00162
Zn2 -0.02878 -0.02443 -0.01230
Zn3 -0.00332 0.00607 -0.00445
Zn4 0.00357 -0.00146 0.00128
Cs1 0.00102 -0.00077 -0.00130
Cs2 -0.00054 -0.00032 0.00134
Cs3 -0.00139 0.00019 0.00144
Cs4 0.00201 0.00279 -0.00007

F14 moved by -0.00001 -0.00098 0.01497; energy -75522.707077
F1 0.00000 0.00258 0.00246
F2 0.00146 -0.00235 0.00438
F3 0.00000 -0.00269 0.00279
F4 -0.00001 0.01355 -0.00183
F5 0.00735 -0.00307 0.01232
F6 0.00284 -0.00109 -0.00538
F7 -0.00283 -0.00110 -0.00538
F8 -0.00736 -0.00307 0.01231
F9 0.00000 -0.00172 -0.00512
F10 -0.00001 0.01612 0.00854
F11 -0.00147 -0.00235 0.00438
F12 0.00067 0.00124 0.00054
F13 -0.00067 0.00124 0.00054
F14 0.00005 -0.02441 -0.06475
F15 0.00000 0.00124 -0.00005
F16 0.00000 -0.01029 0.01042
Cu1 -0.00166 -0.00003 -0.00252
Cu2 0.00166 -0.00003 -0.00252
Cu3 0.00000 -0.00086 -0.00379
Cu4 -0.00001 0.00317 0.01028
Zn1 -0.00681 0.00481 0.01489
Zn2 0.00679 0.00481 0.01490
Zn3 0.00000 0.00191 0.00134
Zn4 0.00000 0.00244 -0.00825
Cs1 0.00000 0.00061 -0.00051
Cs2 0.00000 -0.00025 -0.00576
Cs3 0.00000 -0.00037 0.00312
Cs4 0.00000 -0.00002 0.00264

F14 moved by 0.00001 0.00098 -0.01497; energy -75522.707084
F1 0.00000 -0.00185 -0.00157
F2 -0.00128 0.00252 -0.00407
F3 0.00000 0.00231 -0.00136
F4 0.00001 -0.01297 0.00035
F5 -0.00790 0.00258 -0.01154
F6 -0.00319 0.00164 0.00434
F7 0.00319 0.00165 0.00434
F8 0.00791 0.00259 -0.01153
F9 0.00000 0.00102 0.00572
F10 0.00001 -0.01566 -0.00915
F11 0.00128 0.00252 -0.00407
F12 -0.00083 -0.00139 -0.00085
F13 0.00083 -0.00139 -0.00085
F14 -0.00005 0.02465 0.06373
F15 0.00000 -0.00136 0.00023
F16 0.00000 0.00930 -0.01098
Cu1 0.00162 0.00001 0.00250
Cu2 -0.00163 0.00001 0.00250
Cu3 0.00000 -0.00012 0.00177
Cu4 0.00001 -0.00169 -0.00709
Zn1 0.00719 -0.00513 -0.01487
Zn2 -0.00717 -0.00514 -0.01488
Zn3 0.00000 -0.00140 -0.00133
Zn4 0.00000 -0.00295 0.00832
Cs1 0.00000 -0.00060 0.00067
Cs2 0.00000 0.00026 0.00561
Cs3 0.00000 0.00092 -0.00305
Cs4 0.00000 -0.00035 -0.00288

Cu1 moved by 0.01500 0.00001 0.00001; energy -75522.707362
F1 0.00019 0.00044 0.00086
F2 0.01442 -0.01146 0.00642
F3 0.00003 -0.00055 0.00158
F4 0.00002 -0.00026 0.00019
F5 -0.00044 -0.00016 0.00013
F6 -0.00024 0.00035 -0.00077
F7 -0.00005 0.00032 -0.00077
F8 0.00013 -0.00016 0.00020
F9 -0.00004 -0.00058 -0.00006
F10 -0.00004 0.00008 -0.00071
F11 0.00183 -0.00015 0.00066
F12 0.01438 -0.01202 0.00631
F13 0.00196 -0.00034 0.00038
F14 0.00017 -0.00058 -0.00173
F15 0.00018 -0.00076 -0.00164
F16 0.00017 -0.00018 -0.00004
Cu1 -0.02498 0.03233 -0.00769
Cu2 -0.00967 0.00009 -0.00312
Cu3 -0.00044 -0.00077 -0.00227
Cu4 -0.00050 0.00015 -0.00036
Zn1 -0.00053 0.00044 0.00104
Zn2 0.00052 0.00049 0.00106
Zn3 0.00101 -0.00180 0.00127
Zn4 0.00082 -0.00231 0.00129
Cs1 0.00041 -0.00116 -0.00115
Cs2 0.00047 -0.00113 -0.00129
Cs3 0.00012 0.00002 0.00023
Cs4 0.00010 -0.00035 -0.00003

Cu1 moved by -0.00001 0.01500 0.00001; energy -75522.705125
F1 0.00052 -0.00311 -0.00028
F2 -0.00624 0.14598 -0.07122
F3 0.00149 0.00364 0.00266
F4 0.00150 0.00404 0.00127
F5 0.00038 -0.00125 0.00133
F6 -0.00135 -0.00237 0.00390
F7 0.00076 -0.00078 0.00044
F8 -0.00097 -0.00284 0.00479
F9 -0.00005 -0.00038 0.00091
F10 -0.00005 0.00028 0.00026
F11 0.00241 0.00249 -0.00220
F12 -0.00762 0.15739 -0.07941
F13 0.00259 0.00233 -0.00250
F14 0.00020 -0.00053 -0.00013
F15 0.00020 -0.00069 0.00001
F16 0.00051 -0.00391 -0.00114
Cu1 0.03242 -0.32344 0.16390
Cu2 -0.00009 -0.00414 0.00324
Cu3 -0.00257 -0.00205 -0.00105
Cu4 -0.00259 -0.00110 0.00090
Zn1 -0.00023 0.00260 -0.00324
Zn2 0.00030 0.00138 -0.00156
Zn3 -0.01121 0.00728 -0.01144
Zn4 -0.01113 0.00671 -0.01125
Cs1 -0.00048 0.00762 0.00329
Cs2 -0.00054 0.00769 0.00323
Cs3 0.00090 -0.00122 -0.00222
Cs4 0.00091 -0.00160 -0.00248

Cu1 moved by -0.00001 -0.00098 0.01497; energy -75522.706457
F1 0.00006 0.00298 0.00139
F2 0.00444 -0.08893 0.06110
F3 -0.00018 -0.00282 0.00115
F4 -0.00021 -0.00244 -0.00030
F5 -0.00080 0.00042 -0.00069
F6 0.00056 0.00161 -0.00295
F7 -0.00042 0.00090 -0.00160
F8 0.00093 0.00112 -0.00201
F9 -0.00008 -0.00077 -0.00076
F10 -0.00009 -0.00012 -0.00140
F11 -0.00227 -0.00138 0.00227
F12 0.00380 -0.08410 0.05957
F13 -0.00212 -0.00160 0.00201
F14 0.00039 -0.00059 -0.00260
F15 0.00040 -0.00076 -0.00250
F16 0.00005 0.00231 0.00050
Cu1 -0.00979 0.18468 -0.13381
Cu2 0.00312 0.00350 -0.00094
Cu3 -0.00409 -0.00018 -0.00212
Cu4 -0.00409 0.00071 -0.00023
Zn1 -0.00066 -0.00065 0.00342
Zn2 0.00062 0.00001 0.00288
Zn3 0.00699 -0.00523 0.00746
Zn4 0.00696 -0.00580 0.00752
Cs1 -0.00080 -0.00187 -0.00177
Cs2 -0.00078 -0.00186 -0.00190
Cs3 -0.00098 0.00061 0.00330
Cs4 -0.00096 0.00024 0.00300

Cu3 moved by 0.00973 0.01141 0.00001; energy -75522.706087
F1 0.00873 0.11025 -0.04460
F2 0.00029 0.00017 -0.00105
F3 0.00936 0.09871 -0.04903
F4 -0.00005 0.00065 -0.00052
F5 -0.00044 -0.00539 -0.00078
F6 0.00012 0.00096 -0.00085
F7 -0.00010 0.00094 -0.00083
F8 0.00076 -0.00431 -0.00085
F9 -0.00002 -0.00154 0.00019
F10 -0.00083 0.00129 -0.00085
F11 0.00018 -0.00241 -0.00134
F12 0.00037 0.00038 0.00148
F13 0.00059 0.00215 -0.00154
F14 0.00001 -0.00074 -0.00040
F15 0.00178 0.00227 0.00215
F16 -0.00001 -0.00129 0.00012
Cu1 -0.00059 -0.00290 -0.00268
Cu2 -0.00005 0.00047 0.00288
Cu3 -0.02649 -0.23345 0.09284
Cu4 -0.00013 0.00122 0.00115
Zn1 -0.00212 0.00139 0.00179
Zn2 0.00223 0.00182 0.00292
Zn3 -0.00005 -0.00072 -0.00038
Zn4 0.00028 0.02688 0.00709
Cs1 -0.00007 0.00086 -0.00247
Cs2 0.00444 0.00198 -0.00117
Cs3 0.00187 0.00125 -0.00138
Cs4 -0.00007 -0.00088 -0.00187

Cu3 moved by -0.00973 -0.01141 -0.00001; energy -75522.706100
F1 -0.00984 -0.10249 0.04206
F2 -0.00015 0.00000 0.00129
F3 -0.00821 -0.10538 0.05424
F4 0.00005 -0.00027 -0.00086
F5 0.00008 0.00489 0.00167
F6 -0.00052 -0.00049 -0.00002
F7 0.00050 -0.00047 -0.00004
F8 -0.00040 0.00383 0.00176
F9 0.00002 0.00090 0.00047
F10 0.00082 -0.00063 0.00021
F11 -0.00032 0.00269 0.00158
F12 -0.00050 -0.00062 -0.00170
F13 -0.00043 -0.00239 0.00127
F14 -0.00001 0.00091 0.00029
F15 -0.00180 -0.00246 -0.00186
F16 0.00002 0.00056 -0.00098
Cu1 0.00048 0.00284 0.00262
Cu2 0.00009 -0.00049 -0.00291
Cu3 0.02642 0.23197 -0.09527
Cu4 0.00014 -0.00026 0.00080
Zn1 0.00217 -0.00143 -0.00183
Zn2 -0.00227 -0.00185 -0.00293
Zn3 0.00004 0.00125 0.00022
Zn4 -0.00028 -0.02745 -0.00696
Cs1 0.00007 -0.00086 0.00258
Cs2 -0.00430 -0.00193 0.00106
Cs3 -0.00193 -0.00089 0.00168
Cs4 0.00007 0.00051 0.00158

Cu3 moved by -0.00001 -0.00098 0.01497; energy -75522.706636
F1 0.00000 -0.05386 0.04180
F2 0.00100 0.00034 0.00287
F3 0.00000 -0.07708 0.05746
F4 0.00000 0.00197 -0.00377
F5 -0.00035 -0.00047 0.00463
F6 0.00144 0.00107 -0.00521
F7 -0.00144 0.00107 -0.00522
F8 0.00034 -0.00047 0.00463
F9 0.00000 -0.00278 -0.00332
F10 0.00000 -0.00067 0.00045
F11 -0.00100 0.00034 0.00287
F12 0.00000 -0.00008 -0.00100
F13 0.00000 -0.00008 -0.00100
F14 0.00000 -0.00131 -0.00289
F15 -0.00001 -0.00111 0.00919
F16 0.00000 -0.00190 -0.00153
Cu1 -0.00129 -0.00002 -0.00121
Cu2 0.00130 -0.00002 -0.00121
Cu3 0.00000 0.14338 -0.11200
Cu4 0.00000 0.00064 0.00435
Zn1 -0.00753 0.00692 0.00581
Zn2 0.00752 0.00693 0.00582
Zn3 0.00000 -0.00128 0.00630
Zn4 0.00001 -0.01383 -0.01360
Cs1 0.00000 -0.00099 0.00509
Cs2 0.00000 -0.00200 -0.00410
Cs3 0.00000 -0.00245 -0.00008
Cs4 0.00000 -0.00229 0.00487

Cu3 moved by 0.00001 0.00098 -0.01497; energy -75522.706676
F1 0.00000 0.05768 -0.04091
F2 -0.00089 -0.00002 -0.00270
F3 0.00000 0.07223 -0.05525
F4 0.00000 -0.00158 0.00239
F5 0.00001 -0.00008 -0.00365
F6 -0.00182 -0.00061 0.00431
F7 0.00181 -0.00060 0.00432
F8 -0.00001 -0.00008 -0.00365
F9 0.00000 0.00210 0.00397
F10 0.00000 0.00134 -0.00105
F11 0.00089 -0.00002 -0.00270
F12 -0.00018 -0.00015 0.00070
F13 0.00018 -0.00015 0.00070
F14 0.00000 0.00147 0.00280
F15 0.00000 0.00158 -0.00768
F16 0.00000 0.00117 0.00064
Cu1 0.00128 -0.00007 0.00118
Cu2 -0.00128 -0.00007 0.00117
Cu3 0.00000 -0.14363 0.10788
Cu4 0.00000 0.00031 -0.00241
Zn1 0.00744 -0.00681 -0.00582
Zn2 -0.00743 -0.00682 -0.00583
Zn3 0.00000 0.00181 -0.00643
Zn4 -0.00001 0.01334 0.01374
Cs1 0.00000 0.00100 -0.00495
Cs2 0.00000 0.00199 0.00406
Cs3 0.00000 0.00282 0.00031
Cs4 0.00000 0.00187 -0.00514

Zn1 moved by 0.01500 0.00001 0.00001; energy -75522.706159
F1 -0.00009 -0.00047 0.00197
F2 0.00092 0.00005 0.00050
F3 0.00000 0.00223 0.00222
F4 -0.00001 0.00262 0.00080
F5 -0.00832 -0.00079 0.00107
F6 0.00633 0.00121 -0.00232
F7 -0.00799 -0.00022 0.00004
F8 0.00669 0.00049 -0.00111
F9 0.03365 0.02243 0.02091
F10 0.03068 0.02083 0.01817
F11 -0.00098 0.00010 0.00043
F12 0.00076 -0.00018 0.00027
F13 -0.00081 -0.00011 0.00015
F14 0.02096 -0.01554 -0.00751
F15 0.02322 -0.01769 -0.00870
F16 -0.00011 -0.00122 0.00110
Cu1 -0.00053 -0.00023 -0.00067
Cu2 0.00052 -0.00030 -0.00064
Cu3 0.00009 -0.00337 -0.00868
Cu4 0.00009 -0.00240 -0.00669
Zn1 -0.18543 -0.01272 -0.01431
Zn2 0.07734 -0.00030 -0.00234
Zn3 0.00111 0.00290 -0.00436
Zn4 0.00093 0.00239 -0.00423
Cs1 0.00017 -0.00083 0.00469
Cs2 0.00021 -0.00082 0.00458
Cs3 0.00032 0.00115 0.00245
Cs4 0.00027 0.00078 0.00220

Zn1 moved by -0.00001 0.01500 0.00001; energy -75522.706456
F1 -0.00080 0.00525 0.00042
F2 0.00064 -0.00227 0.00324
F3 -0.00069 -0.00694 0.00057
F4 -0.00068 -0.00653 -0.00087
F5 -0.00293 0.00327 0.00202
F6 -0.00148 0.02724 -0.02552
F7 -0.00254 0.00370 0.00113
F8 -0.00094 0.02794 -0.02704
F9 0.01621 0.02089 0.01266
F10 0.01508 0.02132 0.01137
F11 -0.00022 -0.00061 0.00085
F12 0.00048 -0.00251 0.00299
F13 -0.00006 -0.00083 0.00058
F14 -0.01185 0.02128 0.00662
F15 -0.01060 0.02058 0.00612
F16 -0.00080 0.00450 -0.00044
Cu1 0.00044 0.00260 -0.00048
Cu2 -0.00049 0.00138 0.00010
Cu3 -0.00033 0.00167 0.00605
Cu4 -0.00034 0.00259 0.00801
Zn1 -0.01258 -0.14577 0.02786
Zn2 0.00036 -0.03247 -0.01286
Zn3 0.01017 0.00431 -0.01142
Zn4 0.01017 0.00375 -0.01134
Cs1 -0.00112 -0.00333 -0.00010
Cs2 -0.00111 -0.00333 -0.00017
Cs3 -0.00203 0.01636 -0.00007
Cs4 -0.00197 0.01596 -0.00029

Zn1 moved by -0.00001 -0.00098 0.01497; energy -75522.706272
F1 0.00156 -0.00255 -0.00506
F2 -0.00119 0.00360 -0.00687
F3 0.00121 0.00360 -0.00069
F4 0.00121 0.00401 -0.00207
F5 0.00255 0.00050 0.00497
F6 0.00135 -0.03196 0.04488
F7 0.00297 0.00094 0.00417
F8 0.00205 -0.02884 0.04202
F9 0.01423 0.01249 0.02114
F10 0.01347 0.01264 0.02049
F11 0.00071 0.00147 -0.00391
F12 -0.00136 0.00343 -0.00715
F13 0.00087 0.00130 -0.00418
F14 -0.00684 0.00732 0.01492
F15 -0.00652 0.00690 0.01512
F16 0.00159 -0.00332 -0.00595
Cu1 0.00101 -0.00340 0.00324
Cu2 -0.00103 -0.00165 0.00277
Cu3 -0.00083 0.00246 0.00460
Cu4 -0.00084 0.00346 0.00652
Zn1 -0.01322 0.03756 -0.16819
Zn2 0.00238 -0.01068 -0.03014
Zn3 -0.01397 -0.00826 0.01653
Zn4 -0.01385 -0.00865 0.01658
Cs1 0.00361 0.00093 0.01250
Cs2 0.00357 0.00092 0.01234
Cs3 0.00266 -0.00189 -0.00412
Cs4 0.00266 -0.00230 -0.00444

Zn3 moved by 0.00973 0.01141 0.00001; energy -75522.706369
F1 -0.00058 0.00204 0.00006
F2 -0.00007 -0.00169 -0.00018
F3 -0.00022 -0.00093 0.00089
F4 0.00371 0.02500 0.01451
F5 0.00001 -0.00115 0.00099
F6 0.05375 0.02043 -0.03973
F7 0.02336 -0.00082 0.01535
F8 -0.00001 -0.00129 0.00136
F9 -0.00386 -0.00244 0.00108
F10 0.00369 0.00125 0.00124
F11 -0.00018 -0.00219 -0.00027
F12 0.00897 0.00668 0.00371
F13 0.02061 0.00585 -0.01321
F14 0.00329 -0.00575 0.00084
F15 -0.00357 0.00112 0.00217
F16 0.00367 0.00653 0.00788
Cu1 -0.00097 -0.00188 0.00018
Cu2 0.00213 0.01256 -0.00787
Cu3 -0.00004 -0.00147 -0.00222
Cu4 0.00029 0.02767 -0.00758
Zn1 0.00269 0.00964 -0.01487
Zn2 -0.00135 -0.00361 0.00243
Zn3 -0.13234 -0.09449 0.02197
Zn4 0.00046 0.00080 -0.00001
Cs1 0.01099 0.00063 0.00376
Cs2 -0.00162 -0.00174 0.00297
Cs3 -0.00054 0.00051 0.00180
Cs4 0.00774 -0.00125 0.00276

Zn3 moved by -0.00973 -0.01141 -0.00001; energy -75522.706367
F1 0.00059 -0.00130 0.00081
F2 0.00024 0.00186 0.00046
F3 0.00022 0.00056 0.00051
F4 -0.00333 -0.02738 -0.01702
F5 -0.00039 0.00068 -0.00009
F6 -0.05080 -0.01940 0.03539
F7 -0.02289 0.00181 -0.01647
F8 0.00039 0.00082 -0.00046
F9 0.00384 0.00183 -0.00041
F10 -0.00367 -0.00058 -0.00191
F11 0.00002 0.00236 0.00054
F12 -0.00921 -0.00708 -0.00392
F13 -0.02202 -0.00655 0.01479
F14 -0.00325 0.00592 -0.00092
F15 0.00355 -0.00129 -0.00208
F16 -0.00388 -0.00552 -0.00795
Cu1 0.00096 0.00200 -0.00024
Cu2 -0.00218 -0.01259 0.00795
Cu3 0.00004 0.00050 0.00025
Cu4 -0.00030 -0.02669 0.00956
Zn1 -0.00266 -0.00969 0.01481
Zn2 0.00135 0.00349 -0.00233
Zn3 0.13031 0.09569 -0.02006
Zn4 -0.00046 -0.00132 0.00013
Cs1 -0.01082 -0.00062 -0.00362
Cs2 0.00162 0.00171 -0.00310
Cs3 0.00054 -0.00012 -0.00155
Cs4 -0.00784 0.00090 -0.00306

Zn3 moved by -0.00001 -0.00098 0.01497; energy -75522.706216
F1 0.00000 -0.00213 -0.00204
F2 -0.00066 0.00108 -0.00187
F3 0.00000 0.00147 -0.00345
F4 -0.00001 0.00534 0.01695
F5 -0.00098 0.00085 -0.00536
F6 -0.04614 -0.01397 0.04154
F7 0.04610 -0.01392 0.04160
F8 0.00098 0.00085 -0.00536
F9 0.00000 0.00291 0.00089
F10 0.00001 0.00145 -0.00989
F11 0.00066 0.00108 -0.00187
F12 0.01921 -0.00167 0.02174
F13 -0.01924 -0.00169 0.02172
F14 0.00000 0.00628 0.00155
F15 0.00001 -0.00178 -0.00853
F16 -0.00001 0.00181 0.01280
Cu1 0.00144 -0.01180 0.00709
Cu2 -0.00143 -0.01180 0.00709
Cu3 0.00000 -0.00080 0.00546
Cu4 0.00000 0.00738 -0.01133
Zn1 -0.00441 -0.01161 0.01636
Zn2 0.00440 -0.01160 0.01636
Zn3 0.00009 0.03594 -0.17574
Zn4 0.00000 -0.00044 0.00787
Cs1 0.00001 0.00261 -0.01121
Cs2 -0.00001 0.00405 0.01358
Cs3 -0.00001 0.00295 0.00613
Cs4 0.00000 0.00716 -0.00209

Zn3 moved by 0.00001 0.00098 -0.01497; energy -75522.706216
F1 0.00000 0.00287 0.00292
F2 0.00082 -0.00092 0.00218
F3 0.00000 -0.00184 0.00486
F4 0.00001 -0.00520 -0.01815
F5 0.00061 -0.00134 0.00625
F6 0.04919 0.01557 -0.04411
F7 -0.04915 0.01552 -0.04417
F8 -0.00062 -0.00134 0.00625
F9 0.00000 -0.00356 -0.00027
F10 -0.00001 -0.00083 0.00928
F11 -0.00082 -0.00092 0.00218
F12 -0.01746 0.00065 -0.02065
F13 0.01748 0.00066 -0.02063
F14 0.00000 -0.00619 -0.00171
F15 -0.00001 0.00162 0.00862
F16 0.00001 -0.00219 -0.01371
Cu1 -0.00139 0.01176 -0.00706
Cu2 0.00139 0.01176 -0.00706
Cu3 0.00000 -0.00018 -0.00745
Cu4 -0.00001 -0.00637 0.01331
Zn1 0.00452 0.01167 -0.01634
Zn2 -0.00451 0.01167 -0.01634
Zn3 -0.00009 -0.03605 0.17592
Zn4 0.00000 -0.00005 -0.00778
Cs1 -0.00001 -0.00264 0.01123
Cs2 0.00001 -0.00398 -0.01359
Cs3 0.00000 -0.00260 -0.00589
Cs4 0.00000 -0.00753 0.00189

Cs1 moved by 0.00973 0.01141 0.00001; energy -75522.707211
F1 0.00019 0.00273 -0.00339
F2 0.00025 0.00025 0.00031
F3 0.00022 -0.00071 0.00034
F4 -0.00072 -0.00211 -0.00083
F5 -0.00041 0.00018 0.00040
F6 0.00432 0.00502 0.00415
F7 -0.00074 0.00147 -0.00057
F8 0.00035 0.00007 0.00057
F9 0.00065 0.00120 -0.00221
F10 -0.00054 0.00045 -0.00066
F11 0.00238 0.00153 0.00330
F12 0.00448 0.00478 -0.00003
F13 -0.00190 0.00147 -0.00002
F14 -0.00102 0.00085 0.00045
F15 0.00054 0.00024 -0.00011
F16 0.00735 0.00206 0.00014
Cu1 -0.00060 0.00546 -0.00155
Cu2 0.00117 0.00621 -0.00048
Cu3 -0.00007 0.00039 -0.00168
Cu4 0.00444 0.00247 -0.00044
Zn1 -0.00049 -0.00325 0.00284
Zn2 0.00073 -0.00181 -0.00173
Zn3 0.01077 0.00086 0.00194
Zn4 -0.00163 -0.00200 0.00300
Cs1 -0.03210 -0.03176 -0.00402
Cs2 0.00316 -0.00156 -0.00102
Cs3 0.00015 0.00063 0.00049
Cs4 -0.00098 0.00486 0.00079

Cs1 moved by -0.00973 -0.01141 -0.00001; energy -75522.707206
F1 -0.00016 -0.00197 0.00429
F2 -0.00008 -0.00004 -0.00007
F3 -0.00022 0.00032 0.00107
F4 0.00072 0.00251 -0.00057
F5 0.00004 -0.00065 0.00050
F6 -0.00498 -0.00475 -0.00541
F7 0.00113 -0.00098 -0.00029
F8 0.00003 -0.00054 0.00033
F9 -0.00068 -0.00189 0.00284
F10 0.00055 0.00021 0.00001
F11 -0.00242 -0.00120 -0.00281
F12 -0.00508 -0.00565 -0.00011
F13 0.00213 -0.00171 -0.00025
F14 0.00101 -0.00068 -0.00056
F15 -0.00054 -0.00041 0.00023
F16 -0.00733 -0.00282 -0.00101
Cu1 0.00057 -0.00553 0.00159
Cu2 -0.00113 -0.00609 0.00052
Cu3 0.00008 -0.00134 -0.00029
Cu4 -0.00430 -0.00143 0.00236
Zn1 0.00052 0.00327 -0.00284
Zn2 -0.00077 0.00180 0.00177
Zn3 -0.01104 -0.00039 -0.00214
Zn4 0.00161 0.00145 -0.00291
Cs1 0.03271 0.03247 0.00412
Cs2 -0.00319 0.00156 0.00095
Cs3 -0.00015 -0.00025 -0.00023
Cs4 0.00100 -0.00525 -0.00109

Cs1 moved by -0.00001 -0.00098 0.01497; energy -75522.707042
F1 -0.00001 -0.00291 0.01111
F2 -0.00139 0.00008 0.00437
F3 0.00000 -0.00070 -0.00171
F4 0.00000 -0.00168 0.00157
F5 -0.00103 0.00070 -0.00503
F6 0.00219 0.00255 0.00631
F7 -0.00220 0.00255 0.00631
F8 0.00103 0.00070 -0.00502
F9 -0.00001 -0.00446 0.01165
F10 0.00000 -0.00020 -0.00405
F11 0.00138 0.00008 0.00437
F12 -0.00039 -0.00238 0.00378
F13 0.00039 -0.00238 0.00378
F14 0.00000 0.00177 -0.00060
F15 0.00000 -0.00192 -0.00571
F16 0.00000 0.00147 0.00327
Cu1 -0.00115 0.00277 -0.00155
Cu2 0.00115 0.00277 -0.00155
Cu3 0.00000 -0.00390 0.00389
Cu4 0.00000 -0.00118 -0.00303
Zn1 0.00462 0.00006 0.01232
Zn2 -0.00464 0.00006 0.01231
Zn3 0.00000 0.00507 -0.01106
Zn4 -0.00001 0.00392 0.01371
Cs1 0.00004 -0.00239 -0.06800
Cs2 0.00000 -0.00117 0.00457
Cs3 0.00000 0.00057 0.00280
Cs4 0.00000 0.00016 0.00120

Cs1 moved by 0.00001 0.00098 -0.01497; energy -75522.707039
F1 0.00000 0.00331 -0.00929
F2 0.00143 0.00027 -0.00386
F3 0.00000 0.00028 0.00314
F4 0.00000 0.00209 -0.00301
F5 0.00063 -0.00119 0.00593
F6 -0.00281 -0.00227 -0.00756
F7 0.00283 -0.00227 -0.00755
F8 -0.00064 -0.00119 0.00593
F9 0.00001 0.00413 -0.01211
F10 0.00000 0.00087 0.00341
F11 -0.00143 0.00027 -0.00386
F12 0.00020 0.00213 -0.00405
F13 -0.00020 0.00213 -0.00405
F14 0.00000 -0.00163 0.00044
F15 0.00000 0.00178 0.00587
F16 0.00000 -0.00222 -0.00415
Cu1 0.00114 -0.00274 0.00151
Cu2 -0.00114 -0.00274 0.00151
Cu3 0.00000 0.00288 -0.00585
Cu4 0.00000 0.00209 0.00509
Zn1 -0.00472 -0.00009 -0.01241
Zn2 0.00474 -0.00009 -0.01241
Zn3 0.00000 -0.00451 0.01110
Zn4 0.00001 -0.00431 -0.01348
Cs1 -0.00004 0.00258 0.06840
Cs2 0.00000 0.00116 -0.00471
Cs3 0.00000 -0.00019 -0.00255
Cs4 0.00000 -0.00052 -0.00143

Cs3 moved by 0.00973 0.01141 0.00001; energy -75522.707123
F1 -0.00043 -0.00211 0.00003
F2 -0.00008 0.00125 -0.00051
F3 0.00231 0.00346 0.00090
F4 0.00049 0.00181 -0.00105
F5 0.01113 0.01490 0.00322
F6 -0.00074 -0.00132 -0.00238
F7 0.00077 -0.00077 -0.00146
F8 -0.00303 0.00187 0.00147
F9 -0.00120 -0.00131 0.00150
F10 0.00020 0.01545 0.00127
F11 -0.00036 0.00175 -0.00223
F12 -0.00003 -0.00012 -0.00033
F13 0.00002 -0.00014 -0.00024
F14 0.00138 0.00004 -0.00049
F15 -0.00203 -0.00307 -0.00001
F16 0.00008 -0.00104 -0.00033
Cu1 -0.00005 -0.00050 -0.00033
Cu2 0.00020 -0.00166 0.00085
Cu3 0.00193 0.00058 -0.00295
Cu4 -0.00007 -0.00019 -0.00064
Zn1 0.00095 0.01106 0.00087
Zn2 -0.00057 0.01353 -0.00237
Zn3 -0.00055 0.00055 0.00208
Zn4 0.00767 -0.00132 0.00554
Cs1 0.00015 0.00044 0.00038
Cs2 -0.00098 0.00506 0.00050
Cs3 -0.02349 -0.05471 -0.00386
Cs4 0.00634 -0.00345 0.00060

Cs3 moved by -0.00973 -0.01141 -0.00001; energy -75522.707113
F1 0.00043 0.00288 0.00085
F2 0.00027 -0.00105 0.00075
F3 -0.00227 -0.00387 0.00041
F4 -0.00049 -0.00142 -0.00032
F5 -0.01237 -0.01665 -0.00253
F6 0.00036 0.00181 0.00145
F7 -0.00039 0.00128 0.00055
F8 0.00351 -0.00240 -0.00057
F9 0.00124 0.00064 -0.00088
F10 -0.00038 -0.01383 -0.00178
F11 0.00017 -0.00159 0.00250
F12 -0.00013 -0.00007 0.00007
F13 0.00014 -0.00006 -0.00003
F14 -0.00140 -0.00008 0.00047
F15 0.00201 0.00292 0.00014
F16 -0.00008 0.00028 -0.00054
Cu1 0.00005 0.00048 0.00034
Cu2 -0.00020 0.00166 -0.00085
Cu3 -0.00187 -0.00155 0.00094
Cu4 0.00007 0.00119 0.00260
Zn1 -0.00090 -0.01094 -0.00084
Zn2 0.00052 -0.01364 0.00251
Zn3 0.00054 -0.00008 -0.00220
Zn4 -0.00790 0.00083 -0.00552
Cs1 -0.00015 -0.00044 -0.00027
Cs2 0.00100 -0.00505 -0.00068
Cs3 0.02453 0.05567 0.00418
Cs4 -0.00632 0.00307 -0.00078

Cs3 moved by -0.00001 -0.00098 0.01497; energy -75522.707449
F1 0.00000 0.00032 0.00028
F2 0.00088 0.00031 -0.00170
F3 0.00000 0.00027 0.00294
F4 0.00000 0.00128 -0.00284
F5 0.00146 0.00023 0.00296
F6 -0.00065 -0.00112 -0.00190
F7 0.00066 -0.00112 -0.00190
F8 -0.00147 0.00023 0.00296
F9 0.00000 0.00095 0.00070
F10 0.00000 0.00315 0.00070
F11 -0.00088 0.00031 -0.00170
F12 -0.00067 0.00056 -0.00251
F13 0.00068 0.00056 -0.00251
F14 0.00000 -0.00182 0.00305
F15 0.00000 0.00010 0.00283
F16 0.00000 -0.00103 -0.00208
Cu1 0.00012 -0.00225 0.00296
Cu2 -0.00013 -0.00225 0.00296
Cu3 0.00000 -0.00259 -0.00112
Cu4 0.00000 -0.00175 0.00600
Zn1 0.00226 -0.00124 -0.00427
Zn2 -0.00225 -0.00124 -0.00427
Zn3 0.00000 0.00245 0.00593
Zn4 0.00000 0.00365 -0.00211
Cs1 0.00000 0.00042 0.00273
Cs2 0.00000 0.00081 0.00131
Cs3 0.00001 -0.00019 -0.01368
Cs4 0.00000 0.00100 0.00431

Cs3 moved by 0.00001 0.00098 -0.01497; energy -75522.707448
F1 0.00000 0.00043 0.00057
F2 -0.00070 -0.00011 0.00191
F3 0.00000 -0.00066 -0.00154
F4 0.00000 -0.00089 0.00161
F5 -0.00176 -0.00060 -0.00202
F6 0.00026 0.00158 0.00103
F7 -0.00027 0.00158 0.00103
F8 0.00176 -0.00060 -0.00202
F9 0.00000 -0.00159 -0.00003
F10 0.00000 -0.00264 -0.00137
F11 0.00070 -0.00011 0.00191
F12 0.00050 -0.00077 0.00224
F13 -0.00050 -0.00077 0.00224
F14 0.00000 0.00176 -0.00297
F15 0.00000 -0.00025 -0.00269
F16 0.00000 0.00027 0.00121
Cu1 -0.00010 0.00226 -0.00299
Cu2 0.00010 0.00226 -0.00299
Cu3 0.00000 0.00163 -0.00080
Cu4 0.00000 0.00267 -0.00399
Zn1 -0.00226 0.00123 0.00418
Zn2 0.00225 0.00123 0.00419
Zn3 0.00000 -0.00189 -0.00601
Zn4 0.00000 -0.00417 0.00233
Cs1 0.00000 -0.00043 -0.00262
Cs2 0.00000 -0.00080 -0.00138
Cs3 -0.00001 0.00076 0.01345
Cs4 0.00000 -0.00135 -0.00453
```

The force constants are Φ(iα, jβ) = −ΔF(jβ)/Δu(iα), with the forces at rest taken off. In the first cell the force on F1 changes by -0.11197 eV/Å along its shift, so its spring that way is 0.11197/0.015 = 7.465 eV/Å² from this one sense. The two senses are averaged, and symmetry supplies the other atoms.

An exact Φ is symmetric, and each row sums to zero over the atoms, since moving the whole crystal costs nothing. The raw one is asymmetric by 0.0006 eV/Å² in root mean square and 0.012 at most, and its sums miss zero by up to 0.0036. Both faults were taken out. That repair, weighted by the masses and applied to a mode's eigenvector, measures the mode's noise, which is taken as no less than the root-mean-square asymmetry divided by the mode's mean mass, weighted by the squared displacements. For the lowest mode its size is 6.94e-05 eV/Å²/amu, which is worth 521.47 × √6.94e-05 = 4.3 cm⁻¹. A mode whose frequency is under its own noise can't be told from zero.

Each site's own block of Φ gives the springs that hold it when all other atoms stand still, and the frequencies at which it would rattle alone:

| Site | Atoms | Principal springs (eV/Å²) | Lone frequencies (cm⁻¹) |
| --- | --- | --- | --- |
| F1 | 2 | 2.12 4.01 12.63 | 174 240 425 |
| F2 | 4 | 1.80 4.53 15.32 | 160 255 468 |
| F3 | 2 | 1.59 4.34 14.63 | 151 249 458 |
| F5 | 4 | 2.51 5.24 12.75 | 189 274 427 |
| F9 | 2 | 3.38 6.33 7.72 | 220 301 332 |
| F14 | 2 | 2.81 4.93 6.86 | 200 266 313 |
| Cu1 | 2 | 1.11 2.47 27.87 | 69 103 345 |
| Cu3 | 2 | 2.72 2.91 24.29 | 108 112 322 |
| Zn1 | 2 | 8.07 12.24 12.89 | 183 226 232 |
| Zn3 | 2 | 7.50 12.46 13.49 | 177 228 237 |
| Cs1 | 2 | 2.75 3.33 4.65 | 75 83 98 |
| Cs3 | 2 | 0.90 2.47 4.87 | 43 71 100 |

### The modes

Dividing Φ by the square roots of the two masses gives the dynamical matrix, whose eigenvalues are the squared frequencies. Three are the crystal's rigid translations, which leaves 81 optical modes. The matrix was first split by the point group's representations, so that each mode has a label however close two frequencies lie. By symmetry the optical modes are 22Ag + 14Bg, allowed in Raman spectra alone; 19Au + 26Bu, allowed in infrared spectra alone.

For the highest mode the eigenvalue is 1.2640 eV/Å²/amu, and 521.47 × √1.2640 = 586.3 cm⁻¹. These are transverse frequencies, without the field of a long polar wave. The number of atoms that take part is the inverse of the sum of the squares of their shares of the kinetic energy.

| Mode | cm⁻¹ | THz | Symmetry | Allowed in | Atoms taking part | Kinetic energy and motion |
| --- | --- | --- | --- | --- | --- | --- |
| 1 | 32.0 | 0.96 | Bu | infrared | 3.1 | Cu 82% |
| 2 | 32.6 | 0.98 | Bu | infrared | 3.7 | Cs 79% |
| 3 | 44.1 | 1.32 | Ag | Raman | 2.9 | Cs 91% |
| 4 | 46.4 | 1.39 | Au | infrared | 4.5 | Cs 73% |
| 5 | 46.7 | 1.40 | Bg | Raman | 10.1 | Cs 50%, Cu 22%, F 18% |
| 6 | 52.7 | 1.58 | Au | infrared | 5.0 | Cu 63%, Zn 18%, F 15% |
| 7 | 53.6 | 1.61 | Ag | Raman | 6.1 | Cs 79% |
| 8 | 56.0 | 1.68 | Au | infrared | 10.3 | Zn 32%, Cu 30%, F 22% |
| 9 | 59.9 | 1.80 | Bu | infrared | 9.3 | Cs 46%, Cu 32% |
| 10 | 73.6 | 2.21 | Bg | Raman | 3.7 | Cs 94% |
| 11 | 74.9 | 2.25 | Ag | Raman | 7.3 | Cs 48%, Cu 32%, F 18% |
| 12 | 76.6 | 2.30 | Au | infrared | 8.9 | Cu 51%, F 35% |
| 13 | 79.2 | 2.37 | Ag | Raman | 7.6 | Cs 48%, Cu 23%, Zn 15% |
| 14 | 82.2 | 2.46 | Bu | infrared | 7.0 | Cu 60%, Cs 24% |
| 15 | 86.4 | 2.59 | Bg | Raman | 8.8 | F 83% |
| 16 | 86.5 | 2.59 | Bu | infrared | 6.8 | Cs 50%, Cu 30% |
| 17 | 87.5 | 2.62 | Au | infrared | 7.0 | Cu 43%, Cs 38%, F 15% |
| 18 | 88.4 | 2.65 | Bu | infrared | 6.3 | Cu 50%, Cs 39% |
| 19 | 88.5 | 2.65 | Ag | Raman | 7.9 | Cs 57%, Cu 22% |
| 20 | 95.9 | 2.88 | Bg | Raman | 7.5 | Cu 39%, Cs 34%, F 26% |
| 21 | 99.7 | 2.99 | Ag | Raman | 5.7 | Cs 48%, Cu 39% |
| 22 | 104.7 | 3.14 | Au | infrared | 8.5 | Zn 49%, F 36% |
| 23 | 105.8 | 3.17 | Bu | infrared | 12.3 | Cu 39%, F 23%, Zn 21% |
| 24 | 110.2 | 3.30 | Au | infrared | 7.3 | Cu 48%, F 33%, Zn 17% |
| 25 | 116.6 | 3.50 | Bg | Raman | 13.9 | F 67% |
| 26 | 124.8 | 3.74 | Ag | Raman | 11.8 | F 46%, Zn 29%, Cu 15% |
| 27 | 125.0 | 3.75 | Au | infrared | 10.7 | Zn 52%, F 24%, Cu 23% |
| 28 | 133.6 | 4.01 | Bu | infrared | 11.6 | Zn 47%, F 29%, Cs 20% |
| 29 | 137.1 | 4.11 | Au | infrared | 9.5 | F 50%, Zn 39% |
| 30 | 140.3 | 4.21 | Bu | infrared | 15.0 | Cu 37%, F 33%, Zn 17% |
| 31 | 150.5 | 4.51 | Bu | infrared | 15.3 | F 39%, Zn 34% |
| 32 | 152.5 | 4.57 | Ag | Raman | 14.4 | F 80% |
| 33 | 156.0 | 4.68 | Bg | Raman | 12.7 | F 65%, Zn 24% |
| 34 | 158.1 | 4.74 | Au | infrared | 15.3 | F 49%, Zn 34% |
| 35 | 167.0 | 5.01 | Ag | Raman | 11.2 | F 80%, Zn 19% |
| 36 | 170.9 | 5.12 | Ag | Raman | 8.9 | F 44%, Zn 42% |
| 37 | 175.2 | 5.25 | Bg | Raman | 8.4 | F 94% |
| 38 | 175.2 | 5.25 | Au | infrared | 15.9 | F 72%, Cu 23% |
| 39 | 175.5 | 5.26 | Bu | infrared | 12.2 | F 50%, Zn 38% |
| 40 | 183.8 | 5.51 | Au | infrared | 13.6 | F 79% |
| 41 | 191.0 | 5.73 | Bu | infrared | 16.4 | F 79% |
| 42 | 191.5 | 5.74 | Ag | Raman | 6.5 | F 82%, Zn 17% |
| 43 | 196.3 | 5.88 | Bg | Raman | 6.2 | F 99%; stretches Zn–F |
| 44 | 201.6 | 6.04 | Bu | infrared | 11.2 | F 77%, Zn 16% |
| 45 | 203.1 | 6.09 | Au | infrared | 7.1 | F 82% |
| 46 | 203.9 | 6.11 | Bg | Raman | 10.8 | F 90% |
| 47 | 204.4 | 6.13 | Bu | infrared | 12.4 | F 90% |
| 48 | 214.6 | 6.43 | Ag | Raman | 12.7 | F 86% |
| 49 | 225.4 | 6.76 | Bg | Raman | 8.5 | F 91% |
| 50 | 231.8 | 6.95 | Bu | infrared | 12.8 | F 84% |
| 51 | 242.9 | 7.28 | Bu | infrared | 4.3 | Zn 73%, F 26% |
| 52 | 246.9 | 7.40 | Ag | Raman | 6.5 | F 96%; stretches Zn–F |
| 53 | 250.2 | 7.50 | Au | infrared | 7.0 | F 93%; stretches Zn–F |
| 54 | 252.7 | 7.58 | Bg | Raman | 8.8 | F 88%; stretches Zn–F |
| 55 | 261.1 | 7.83 | Ag | Raman | 8.3 | F 98% |
| 56 | 263.4 | 7.90 | Bu | infrared | 15.6 | F 75%, Zn 19% |
| 57 | 280.3 | 8.40 | Bu | infrared | 11.7 | F 69%, Zn 28%; stretches Zn–F |
| 58 | 283.3 | 8.49 | Ag | Raman | 12.9 | F 88%; stretches Zn–F |
| 59 | 284.2 | 8.52 | Au | infrared | 5.1 | F 69%, Zn 31%; stretches Zn–F |
| 60 | 291.7 | 8.75 | Ag | Raman | 12.2 | F 89% |
| 61 | 305.1 | 9.15 | Ag | Raman | 7.7 | F 87%; stretches Zn–F |
| 62 | 315.2 | 9.45 | Au | infrared | 10.0 | F 60%, Zn 39%; stretches Zn–F |
| 63 | 316.0 | 9.47 | Bu | infrared | 12.8 | F 89% |
| 64 | 320.9 | 9.62 | Bu | infrared | 11.2 | F 76%, Zn 22%; stretches Zn–F |
| 65 | 330.8 | 9.92 | Bg | Raman | 10.1 | F 83%, Zn 17%; stretches Zn–F |
| 66 | 338.4 | 10.14 | Au | infrared | 3.4 | F 85%; stretches Zn–F |
| 67 | 342.8 | 10.28 | Bu | infrared | 14.2 | F 67%, Zn 30%; stretches Zn–F |
| 68 | 369.2 | 11.07 | Ag | Raman | 9.1 | F 97%; stretches Zn–F |
| 69 | 386.4 | 11.58 | Bu | infrared | 4.5 | F 79%, Zn 21%; stretches Zn–F |
| 70 | 424.0 | 12.71 | Ag | Raman | 9.2 | F 98%; stretches Cu–F and Zn–F |
| 71 | 425.4 | 12.75 | Bu | infrared | 8.2 | F 94%; stretches Zn–F and Cu–F |
| 72 | 435.4 | 13.05 | Au | infrared | 6.0 | F 83%; stretches Zn–F |
| 73 | 437.1 | 13.10 | Bg | Raman | 9.0 | F 98%; stretches Zn–F and Cu–F |
| 74 | 474.6 | 14.23 | Bg | Raman | 11.0 | F 94%; stretches Zn–F |
| 75 | 481.8 | 14.44 | Bu | infrared | 9.6 | F 88%; stretches Zn–F |
| 76 | 484.6 | 14.53 | Ag | Raman | 11.7 | F 92%; stretches Zn–F |
| 77 | 521.4 | 15.63 | Ag | Raman | 10.4 | F 94%; stretches Cu–F and Zn–F |
| 78 | 532.0 | 15.95 | Bu | infrared | 5.7 | F 70%, Cu 30%; stretches Cu–F |
| 79 | 535.0 | 16.04 | Ag | Raman | 5.3 | F 74%, Cu 26%; stretches Cu–F |
| 80 | 560.6 | 16.81 | Au | infrared | 6.3 | F 67%, Cu 33%; stretches Cu–F |
| 81 | 586.3 | 17.58 | Bu | infrared | 7.3 | F 72%, Cu 28%; stretches Cu–F |

The eigenvectors of the lowest and highest modes follow, weighted by mass and of unit length, with one partner of any degenerate set:

| Atom | 32 cm⁻¹ (Bu) | 33 cm⁻¹ (Bu) | 44 cm⁻¹ (Ag) | 561 cm⁻¹ (Au) | 586 cm⁻¹ (Bu) |
| --- | --- | --- | --- | --- | --- |
| F1 | 0.000 0.025 -0.002 | 0.000 0.015 0.052 | 0.000 -0.047 -0.018 | -0.011 0.000 0.000 | 0.000 -0.085 -0.002 |
| F2 | -0.049 -0.056 -0.036 | -0.025 -0.009 0.068 | -0.013 0.000 0.007 | 0.031 -0.344 0.207 | -0.061 0.324 -0.218 |
| F3 | 0.000 0.020 -0.053 | 0.000 0.005 0.025 | 0.000 -0.040 0.009 | -0.008 0.000 0.000 | 0.000 0.109 -0.005 |
| F4 | 0.000 0.020 -0.053 | 0.000 0.005 0.025 | 0.000 0.040 -0.009 | -0.008 0.000 0.000 | 0.000 0.109 -0.005 |
| F5 | -0.005 0.036 -0.009 | -0.010 0.008 0.069 | 0.014 -0.082 -0.058 | 0.024 -0.030 0.057 | 0.053 -0.048 0.088 |
| F6 | 0.005 0.036 -0.009 | 0.010 0.008 0.069 | 0.013 0.082 0.058 | 0.024 0.030 -0.057 | -0.053 -0.048 0.088 |
| F7 | -0.005 0.036 -0.009 | -0.010 0.008 0.069 | -0.014 0.082 0.058 | 0.024 -0.030 0.057 | 0.053 -0.048 0.088 |
| F8 | 0.005 0.036 -0.009 | 0.010 0.008 0.069 | -0.013 -0.082 -0.058 | 0.024 0.030 -0.057 | -0.053 -0.048 0.088 |
| F9 | 0.000 0.045 0.012 | 0.000 -0.009 0.085 | 0.000 0.056 -0.054 | -0.002 0.000 0.000 | 0.000 0.008 0.008 |
| F10 | 0.000 0.045 0.012 | 0.000 -0.009 0.085 | 0.000 -0.056 0.054 | -0.002 0.000 0.000 | 0.000 0.008 0.008 |
| F11 | 0.049 -0.056 -0.036 | 0.025 -0.009 0.068 | 0.013 0.000 0.007 | 0.031 0.344 -0.207 | 0.061 0.324 -0.218 |
| F12 | -0.049 -0.056 -0.036 | -0.025 -0.009 0.068 | 0.013 0.000 -0.007 | 0.031 -0.344 0.207 | -0.061 0.324 -0.218 |
| F13 | 0.049 -0.056 -0.036 | 0.025 -0.009 0.068 | -0.013 0.000 -0.007 | 0.031 0.344 -0.207 | 0.061 0.324 -0.218 |
| F14 | 0.000 0.029 0.028 | 0.000 0.032 0.036 | 0.000 0.036 -0.039 | -0.002 0.000 0.000 | 0.000 -0.005 -0.001 |
| F15 | 0.000 0.029 0.028 | 0.000 0.032 0.036 | 0.000 -0.036 0.039 | -0.002 0.000 0.000 | 0.000 -0.005 -0.001 |
| F16 | 0.000 0.025 -0.002 | 0.000 0.015 0.052 | 0.000 0.047 0.018 | -0.011 0.000 0.000 | 0.000 -0.085 -0.002 |
| Cu1 | -0.555 -0.225 -0.207 | -0.166 -0.064 0.046 | 0.000 0.000 0.000 | -0.031 0.354 -0.197 | 0.030 -0.324 0.183 |
| Cu2 | 0.556 -0.225 -0.206 | 0.166 -0.064 0.046 | 0.000 0.000 0.000 | -0.031 -0.354 0.197 | -0.030 -0.324 0.183 |
| Cu3 | 0.000 0.075 0.027 | 0.000 0.027 0.079 | 0.000 -0.053 0.052 | -0.001 0.000 0.000 | 0.000 -0.010 0.009 |
| Cu4 | 0.000 0.075 0.027 | 0.000 0.027 0.079 | 0.000 0.053 -0.052 | -0.001 0.000 0.000 | 0.000 -0.010 0.009 |
| Zn1 | 0.010 0.087 -0.007 | -0.010 0.027 0.145 | 0.000 0.000 0.000 | 0.000 -0.013 0.017 | 0.001 0.025 -0.040 |
| Zn2 | -0.010 0.087 -0.007 | 0.009 0.027 0.145 | 0.000 0.000 0.000 | 0.000 0.013 -0.017 | -0.001 0.025 -0.040 |
| Zn3 | 0.000 0.056 -0.056 | 0.000 -0.023 0.085 | 0.000 0.067 0.021 | -0.018 0.000 0.000 | 0.000 -0.003 -0.013 |
| Zn4 | 0.000 0.056 -0.056 | 0.000 -0.023 0.085 | 0.000 -0.067 -0.021 | -0.018 0.000 0.000 | 0.000 -0.003 -0.013 |
| Cs1 | 0.000 -0.113 0.024 | 0.000 -0.044 0.175 | 0.000 0.213 0.009 | 0.003 0.000 0.000 | 0.000 0.002 0.008 |
| Cs2 | 0.000 -0.113 0.024 | 0.000 -0.044 0.175 | 0.000 -0.213 -0.009 | 0.003 0.000 0.000 | 0.000 0.002 0.008 |
| Cs3 | 0.000 0.085 0.183 | 0.000 0.050 -0.601 | 0.000 -0.125 -0.628 | -0.001 0.000 0.000 | 0.000 -0.005 -0.005 |
| Cs4 | 0.000 0.085 0.183 | 0.000 0.050 -0.601 | 0.000 0.125 0.628 | -0.001 0.000 0.000 | 0.000 -0.005 -0.005 |

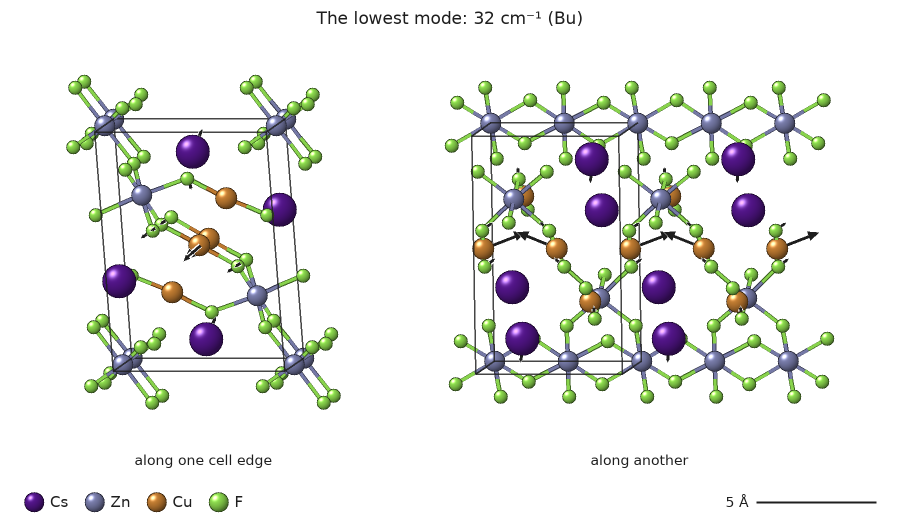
The lowest mode of polymorph S1 of CsZnCuF4, at 32 cm⁻¹ (Bu). Its kinetic energy and motion: Cu 82%. The arrows give the atoms' displacements, much enlarged and seen along two edges of the cell. Those under 15% of the largest are left out.

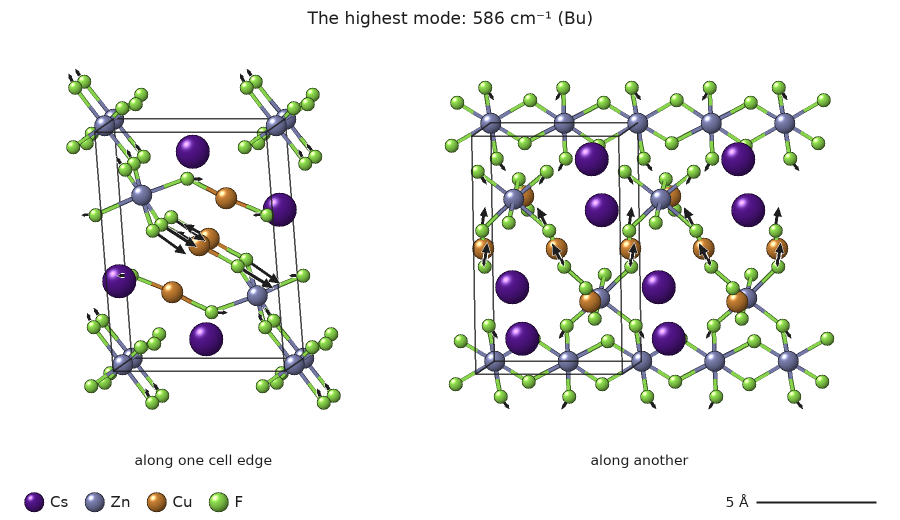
The highest mode of polymorph S1 of CsZnCuF4, at 586 cm⁻¹ (Bu). Its kinetic energy and motion: F 72%, Cu 28%; stretches Cu–F. The arrows give the atoms' displacements, much enlarged and seen along two edges of the cell. Those under 15% of the largest are left out.

### Convergence and error bars

To test the settings, a mode was frozen in, by 0.03 Å for the atom that moves most, in both senses. The table has its normal coordinate Q in Å √amu, and the returned forces projected on it, in eV/(Å √amu). The frequency is 521.47 times the root of (F₋ − F₊)/2Q.

| Mode | k-mesh | Cutoff (eV) | Q | F₊ | F₋ | cm⁻¹ |
| --- | --- | --- | --- | --- | --- | --- |
| 33 cm⁻¹ (Bu) | 5×4×3 | 500 | 0.57359 | -0.002266 | 0.002266 | 32.78 |
| 33 cm⁻¹ (Bu) | 7×6×5 | 500 | 0.57359 | -0.002266 | 0.002266 | 32.78 |
| 33 cm⁻¹ (Bu) | 5×4×3 | 650 | 0.57359 | -0.002271 | 0.002271 | 32.81 |
| 586 cm⁻¹ (Bu) | 5×4×3 | 500 | 0.33066 | -0.421526 | 0.421526 | 588.78 |
| 586 cm⁻¹ (Bu) | 7×6×5 | 500 | 0.33066 | -0.421528 | 0.421528 | 588.78 |
| 586 cm⁻¹ (Bu) | 5×4×3 | 650 | 0.33066 | -0.420737 | 0.420737 | 588.23 |

So the mode at 33 cm⁻¹ (Bu) moves by 0.00 for the finer mesh, 0.03 for the higher cutoff, 0.13 for freezing the mode in place of single atoms and 0.15 for the noise in the force constants, which add in quadrature to ±0.3 cm⁻¹.

So the mode at 586 cm⁻¹ (Bu) moves by 0.00 for the finer mesh, 0.55 for the higher cutoff, 2.51 for freezing the mode in place of single atoms and 0.06 for the noise in the force constants, which add in quadrature to ±2.6 cm⁻¹.

The error bars are numerical, and rounded up. They leave out the functional's own error, which is usually the larger, and all effects of temperature.

### Against the learned potential

The search for structures calculated the same modes in its learned interatomic potential, which is neither PET-MAD nor PET-OMat, and returned the frequencies in the last column.

| Place | DFT (cm⁻¹) | Potential (cm⁻¹) |
| --- | --- | --- |
| 1 | 32 | 35 |
| 2 | 33 | 43 |
| 3 | 44 | 43 |
| 4 | 46 | 47 |
| 5 | 47 | 50 |
| 6 | 53 | 54 |
| 7 | 54 | 56 |
| 8 | 56 | 60 |
| 9 | 60 | 63 |
| 10 | 74 | 67 |
| 11 | 75 | 70 |
| 12 | 77 | 70 |
| 13 | 79 | 74 |
| 14 | 82 | 78 |
| 15 | 86 | 82 |
| 16 | 86 | 82 |
| 17 | 87 | 85 |
| 18 | 88 | 86 |
| 19 | 89 | 86 |
| 20 | 96 | 89 |
| 21 | 100 | 94 |
| 22 | 105 | 103 |
| 23 | 106 | 103 |
| 24 | 110 | 106 |
| 25 | 117 | 110 |
| 26 | 125 | 117 |
| 27 | 125 | 127 |
| 28 | 134 | 132 |
| 29 | 137 | 136 |
| 30 | 140 | 138 |
| 31 | 150 | 147 |
| 32 | 152 | 148 |
| 33 | 156 | 148 |
| 34 | 158 | 156 |
| 35 | 167 | 166 |
| 36 | 171 | 169 |
| 37 | 175 | 174 |
| 38 | 175 | 176 |
| 39 | 176 | 180 |
| 40 | 184 | 180 |
| 41 | 191 | 191 |
| 42 | 192 | 197 |
| 43 | 196 | 199 |
| 44 | 202 | 200 |
| 45 | 203 | 202 |
| 46 | 204 | 203 |
| 47 | 204 | 207 |
| 48 | 215 | 213 |
| 49 | 225 | 221 |
| 50 | 232 | 235 |
| 51 | 243 | 245 |
| 52 | 247 | 248 |
| 53 | 250 | 252 |
| 54 | 253 | 255 |
| 55 | 261 | 263 |
| 56 | 263 | 265 |
| 57 | 280 | 283 |
| 58 | 283 | 285 |
| 59 | 284 | 286 |
| 60 | 292 | 292 |
| 61 | 305 | 302 |
| 62 | 315 | 314 |
| 63 | 316 | 316 |
| 64 | 321 | 319 |
| 65 | 331 | 320 |
| 66 | 338 | 330 |
| 67 | 343 | 342 |
| 68 | 369 | 370 |
| 69 | 386 | 377 |
| 70 | 424 | 432 |
| 71 | 425 | 437 |
| 72 | 435 | 437 |
| 73 | 437 | 453 |
| 74 | 475 | 487 |
| 75 | 482 | 490 |
| 76 | 485 | 494 |
| 77 | 521 | 536 |
| 78 | 532 | 537 |
| 79 | 535 | 543 |
| 80 | 561 | 588 |
| 81 | 586 | 613 |

Paired in order of frequency, the learned potential's 81 optical modes differ from DFT's by 7 cm⁻¹ in root mean square, and by 28 at most. Above 100 cm⁻¹ the potential is 0.1% higher at the median. Its lowest is 35 cm⁻¹ and its highest 613. Each method is on its own relaxed cell.

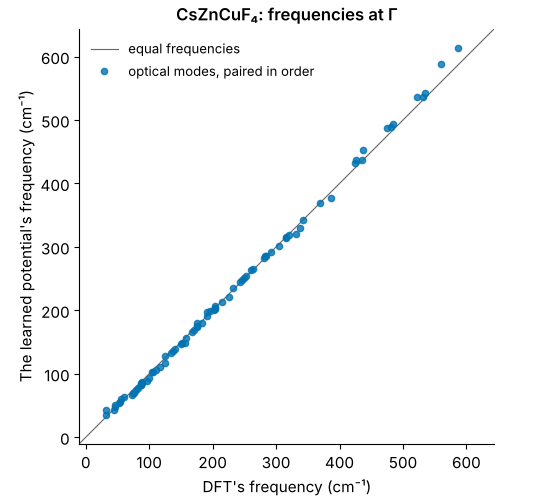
The optical frequencies at Γ of polymorph S1 of CsZnCuF4, in the learned potential against DFT, paired in order of frequency and not by symmetry. An imaginary frequency is drawn as negative.


```
Our DFT code, r²SCAN+rVV10, a relaxation of the cell and the atoms: 28 atoms (P2_1/m at rest), 5×4×3 k-points, 500 eV, 17 s on one NVIDIA GB200 GPU
Our DFT code, r²SCAN+rVV10, the forces and stress at rest: 28 atoms (P2_1/m at rest), 5×4×3 k-points, 500 eV, 4 s on one NVIDIA GB200 GPU
Our DFT code, r²SCAN+rVV10, the forces of a displaced cell: 28 atoms (P2_1/m at rest), 5×4×3 k-points, 500 eV, 5 s (median of 50 runs) on one NVIDIA GB200 GPU
Our DFT code, r²SCAN+rVV10, the forces of a frozen mode: 28 atoms (P2_1/m at rest), 5×4×3 k-points, 500 eV, 4 s (median of 4 runs) on one NVIDIA GB200 GPU
Our DFT code, r²SCAN+rVV10, the forces of a frozen mode: 28 atoms (P2_1/m at rest), 7×6×5 k-points, 500 eV, 6 s (median of 4 runs) on one NVIDIA GB200 GPU
Our DFT code, r²SCAN+rVV10, the forces of a frozen mode: 28 atoms (P2_1/m at rest), 5×4×3 k-points, 650 eV, 5 s (median of 4 runs) on one NVIDIA GB200 GPU
```

### Limits

Only Γ was calculated, so these modes say nothing of distortions that enlarge the cell. They are harmonic, at 0 K.

## The vibrations under pressure: polymorph S1 of CsZnCuF4

The modes are from r²SCAN+rVV10, in our DFT code.

Pressure shortens bonds and usually raises their frequencies, and a mode that falls instead may point to a coming distortion. The elastic constants and the atoms' shifts under strain, from strained cells, gave the cell and the atoms for a small pressure of each sign. Each of those cells then had its force constants calculated as the relaxed one had, by displacements of 0.015 Å in r²SCAN+rVV10, in our DFT code.

### The squeezed cell

Its vectors, as rows in Å, are:

```
 6.1478   0.0028   0.0038
-0.0033   7.2257  -0.0151
-0.0059  -0.6883  10.0016
```

It returned this stress in GPa, positive in tension:

```
-0.5063   0.0000   0.0000
 0.0000  -0.5145   0.0003
 0.0000   0.0003  -0.5091
```

So its pressure is +0.5087 GPa from the relaxed cell's 0.0012, at a volume -1.20% from it. The largest force left on an atom is 1.2 meV/Å. Its displaced cells returned these forces in eV/Å, with the shifts in Å:

```
at rest
F1 0.00000 0.00071 0.00099
F2 -0.00019 0.00073 0.00050
F3 0.00000 0.00012 0.00020
F4 0.00000 -0.00012 -0.00020
F5 -0.00046 -0.00029 0.00077
F6 -0.00046 0.00029 -0.00077
F7 0.00046 0.00029 -0.00077
F8 0.00046 -0.00029 0.00077
F9 0.00000 -0.00056 0.00010
F10 0.00000 0.00056 -0.00010
F11 0.00019 0.00073 0.00050
F12 0.00019 -0.00073 -0.00050
F13 -0.00019 -0.00073 -0.00050
F14 0.00000 -0.00037 -0.00041
F15 0.00000 0.00037 0.00041
F16 0.00000 -0.00071 -0.00099
Cu1 0.00000 0.00000 0.00000
Cu2 0.00000 0.00000 0.00000
Cu3 0.00000 -0.00111 -0.00053
Cu4 0.00000 0.00111 0.00053
Zn1 0.00000 0.00000 0.00000
Zn2 0.00000 0.00000 0.00000
Zn3 0.00000 0.00042 0.00024
Zn4 0.00000 -0.00042 -0.00024
Cs1 0.00000 -0.00059 0.00005
Cs2 0.00000 0.00059 -0.00005
Cs3 0.00000 -0.00008 0.00024
Cs4 0.00000 0.00008 -0.00024

F1 moved by 0.00972 0.01143 -0.00002
F1 -0.02181 -0.12877 0.03186
F2 -0.00602 0.01057 -0.00538
F3 -0.00387 -0.00018 0.00033
F4 0.00014 -0.00045 0.00108
F5 0.00886 0.00178 0.01396
F6 -0.00089 -0.00051 -0.00050
F7 0.00080 -0.00038 -0.00061
F8 -0.00565 -0.00184 0.00709
F9 -0.00026 -0.00082 0.00009
F10 0.00047 -0.00055 -0.00030
F11 0.00722 0.01437 -0.00701
F12 0.00202 -0.00210 0.00265
F13 -0.00093 -0.00288 0.00126
F14 0.00032 -0.00005 0.00137
F15 -0.00113 -0.00288 -0.00747
F16 0.00015 -0.00031 -0.00133
Cu1 0.00023 -0.00233 0.00195
Cu2 0.00001 -0.00299 0.00183
Cu3 0.00943 0.10169 -0.03506
Cu4 -0.00002 0.00014 -0.00078
Zn1 -0.00071 0.00322 -0.00103
Zn2 0.00058 0.00427 -0.00301
Zn3 -0.00060 0.00215 -0.00163
Zn4 0.00358 0.00716 0.00237
Cs1 0.00010 0.00190 -0.00253
Cs2 0.00828 0.00298 0.00163
Cs3 -0.00043 -0.00259 0.00001
Cs4 0.00008 -0.00061 -0.00084

F1 moved by -0.00972 -0.01143 0.00002
F1 0.02085 0.13480 -0.03375
F2 0.00557 -0.00911 0.00635
F3 0.00404 0.00024 0.00024
F4 -0.00014 0.00021 -0.00147
F5 -0.00964 -0.00234 -0.01215
F6 -0.00002 0.00109 -0.00104
F7 0.00012 0.00096 -0.00092
F8 0.00659 0.00120 -0.00559
F9 0.00025 -0.00031 0.00013
F10 -0.00046 0.00168 0.00011
F11 -0.00667 -0.01262 0.00787
F12 -0.00166 0.00065 -0.00371
F13 0.00054 0.00148 -0.00228
F14 -0.00031 -0.00069 -0.00218
F15 0.00113 0.00364 0.00824
F16 -0.00015 -0.00110 -0.00066
Cu1 -0.00024 0.00231 -0.00194
Cu2 -0.00001 0.00294 -0.00177
Cu3 -0.00873 -0.11053 0.03689
Cu4 0.00002 0.00208 0.00185
Zn1 0.00068 -0.00322 0.00105
Zn2 -0.00055 -0.00423 0.00299
Zn3 0.00061 -0.00132 0.00211
Zn4 -0.00372 -0.00613 -0.00206
Cs1 -0.00012 -0.00309 0.00261
Cs2 -0.00827 -0.00178 -0.00173
Cs3 0.00043 0.00243 0.00046
Cs4 -0.00008 0.00076 0.00035

F1 moved by -0.00001 -0.00103 0.01496
F1 0.00002 0.05617 -0.07917
F2 0.00055 -0.00181 -0.00087
F3 0.00000 -0.00039 -0.00668
F4 0.00000 0.00024 0.00046
F5 0.00536 0.00369 0.00619
F6 -0.00038 0.00035 0.00181
F7 0.00038 0.00035 0.00181
F8 -0.00537 0.00368 0.00618
F9 0.00000 -0.00010 0.00447
F10 0.00000 0.00046 0.00022
F11 -0.00055 -0.00182 -0.00087
F12 0.00121 0.00201 -0.00037
F13 -0.00121 0.00201 -0.00037
F14 0.00000 -0.00007 0.00148
F15 -0.00001 0.00005 0.01217
F16 0.00000 -0.00118 -0.00048
Cu1 0.00041 -0.00047 0.00077
Cu2 -0.00041 -0.00048 0.00077
Cu3 0.00001 -0.06847 0.04010
Cu4 0.00000 0.00191 -0.00039
Zn1 0.00161 -0.00037 -0.00535
Zn2 -0.00160 -0.00037 -0.00536
Zn3 0.00000 -0.00021 -0.00212
Zn4 -0.00001 0.00989 0.01341
Cs1 0.00000 -0.00610 0.01046
Cs2 0.00000 0.00116 0.00349
Cs3 0.00000 -0.00040 0.00009
Cs4 0.00000 0.00028 -0.00183

F1 moved by 0.00001 0.00103 -0.01496
F1 -0.00003 -0.05320 0.08192
F2 -0.00091 0.00325 0.00194
F3 0.00000 0.00038 0.00705
F4 0.00000 -0.00049 -0.00086
F5 -0.00622 -0.00415 -0.00465
F6 -0.00055 0.00021 -0.00336
F7 0.00056 0.00021 -0.00336
F8 0.00623 -0.00414 -0.00465
F9 0.00000 -0.00102 -0.00433
F10 0.00000 0.00066 -0.00045
F11 0.00090 0.00325 0.00194
F12 -0.00087 -0.00352 -0.00065
F13 0.00087 -0.00352 -0.00065
F14 0.00000 -0.00065 -0.00230
F15 0.00001 0.00059 -0.01116
F16 0.00000 -0.00021 -0.00148
Cu1 -0.00040 0.00052 -0.00078
Cu2 0.00040 0.00052 -0.00078
Cu3 0.00000 0.06414 -0.04121
Cu4 0.00000 0.00029 0.00144
Zn1 -0.00157 0.00035 0.00539
Zn2 0.00157 0.00035 0.00539
Zn3 0.00000 0.00107 0.00260
Zn4 0.00001 -0.01032 -0.01396
Cs1 0.00000 0.00530 -0.01120
Cs2 0.00000 0.00001 -0.00360
Cs3 0.00000 0.00025 0.00041
Cs4 0.00000 -0.00011 0.00135

F2 moved by 0.01500 0.00001 0.00001
F1 0.00089 -0.00772 0.00115
F2 -0.05881 0.01112 -0.03048
F3 0.00235 0.00959 0.00626
F4 0.00018 -0.00087 0.00019
F5 0.00004 -0.00063 0.00090
F6 -0.00100 0.00003 -0.00056
F7 0.00118 -0.00003 -0.00067
F8 -0.00473 -0.00221 0.00520
F9 0.00010 -0.00030 0.00026
F10 -0.00018 0.00016 -0.00053
F11 0.02038 0.00557 -0.00484
F12 -0.00675 -0.00119 -0.00040
F13 0.00009 -0.00104 -0.00035
F14 -0.00032 0.00030 0.00105
F15 0.00006 0.00064 0.00118
F16 0.00085 0.00099 0.00015
Cu1 0.01407 -0.00644 0.00336
Cu2 0.00195 -0.00243 0.00202
Cu3 0.00038 -0.00109 0.00048
Cu4 0.00075 0.00103 0.00063
Zn1 0.00086 0.00056 -0.00123
Zn2 -0.00091 0.00013 -0.00076
Zn3 -0.00018 0.00037 -0.00050
Zn4 0.02482 -0.00938 0.01920
Cs1 0.00217 -0.00233 -0.00182
Cs2 0.00211 0.00506 -0.00004
Cs3 -0.00032 -0.00003 0.00099
Cs4 -0.00001 0.00015 -0.00082

F2 moved by -0.01500 -0.00001 -0.00001
F1 -0.00089 0.00901 0.00084
F2 0.05654 -0.00757 0.02908
F3 -0.00237 -0.00920 -0.00576
F4 -0.00017 0.00059 -0.00058
F5 -0.00102 0.00006 0.00062
F6 0.00008 0.00055 -0.00099
F7 -0.00025 0.00060 -0.00087
F8 0.00565 0.00166 -0.00370
F9 -0.00011 -0.00082 -0.00006
F10 0.00018 0.00098 0.00034
F11 -0.01950 -0.00406 0.00577
F12 0.00717 -0.00006 -0.00073
F13 -0.00047 -0.00040 -0.00066
F14 0.00032 -0.00103 -0.00185
F15 -0.00006 0.00009 -0.00038
F16 -0.00085 -0.00239 -0.00217
Cu1 -0.01403 0.00520 -0.00265
Cu2 -0.00194 0.00235 -0.00197
Cu3 -0.00040 -0.00114 -0.00155
Cu4 -0.00072 0.00118 0.00046
Zn1 -0.00086 -0.00057 0.00123
Zn2 0.00091 -0.00013 0.00075
Zn3 0.00019 0.00048 0.00099
Zn4 -0.02339 0.00767 -0.01783
Cs1 -0.00214 0.00110 0.00186
Cs2 -0.00218 -0.00403 -0.00004
Cs3 0.00030 -0.00012 -0.00051
Cs4 0.00001 0.00001 0.00034

F2 moved by -0.00001 0.01500 -0.00003
F1 -0.00277 0.01595 -0.00047
F2 0.00979 -0.17873 0.08798
F3 0.00298 -0.00532 0.00492
F4 -0.00027 0.00198 -0.00178
F5 -0.00041 -0.00094 -0.00010
F6 0.00009 0.00123 -0.00120
F7 -0.00030 0.00134 -0.00066
F8 0.00379 0.00344 -0.01198
F9 -0.00047 -0.00098 -0.00022
F10 0.00045 0.00137 -0.00116
F11 -0.00470 -0.00700 0.00521
F12 -0.00040 -0.00297 -0.00183
F13 0.00013 0.00230 -0.00102
F14 0.00075 -0.00157 -0.00300
F15 -0.00071 0.00221 0.00193
F16 0.00061 -0.00304 0.00162
Cu1 -0.01133 0.15766 -0.08094
Cu2 0.00021 0.00246 -0.00137
Cu3 0.00213 -0.00259 -0.00066
Cu4 -0.00141 0.00301 0.00072
Zn1 -0.00006 -0.00243 0.00337
Zn2 0.00001 -0.00073 0.00132
Zn3 0.00035 -0.00228 0.00100
Zn4 0.00031 0.00812 -0.00101
Cs1 -0.00111 0.00052 0.00026
Cs2 0.00277 0.00507 -0.00201
Cs3 -0.00046 0.00186 0.00067
Cs4 0.00002 0.00003 0.00041

F2 moved by 0.00001 -0.01500 0.00003
F1 0.00287 -0.01472 0.00251
F2 -0.00914 0.16925 -0.07960
F3 -0.00297 0.00540 -0.00449
F4 0.00026 -0.00223 0.00136
F5 -0.00053 0.00041 0.00163
F6 -0.00100 -0.00065 -0.00036
F7 0.00122 -0.00077 -0.00089
F8 -0.00285 -0.00393 0.01354
F9 0.00047 -0.00015 0.00041
F10 -0.00044 -0.00025 0.00098
F11 0.00494 0.00841 -0.00413
F12 0.00071 0.00169 0.00050
F13 -0.00052 -0.00375 0.00000
F14 -0.00075 0.00085 0.00218
F15 0.00070 -0.00148 -0.00112
F16 -0.00062 0.00164 -0.00361
Cu1 0.01028 -0.14617 0.07346
Cu2 -0.00021 -0.00240 0.00133
Cu3 -0.00212 0.00046 -0.00045
Cu4 0.00144 -0.00081 0.00037
Zn1 0.00006 0.00241 -0.00334
Zn2 -0.00001 0.00072 -0.00131
Zn3 -0.00032 0.00311 -0.00047
Zn4 -0.00001 -0.00909 0.00080
Cs1 0.00117 -0.00176 -0.00025
Cs2 -0.00305 -0.00434 0.00199
Cs3 0.00044 -0.00199 -0.00015
Cs4 -0.00002 0.00013 -0.00088

F2 moved by -0.00001 -0.00103 0.01496
F1 0.00141 -0.00908 -0.00093
F2 -0.03128 0.09424 -0.10104
F3 0.00635 0.01502 0.00611
F4 0.00028 -0.00219 0.00208
F5 -0.00033 -0.00107 0.00113
F6 -0.00081 0.00000 0.00138
F7 0.00052 0.00028 0.00177
F8 -0.00481 -0.01082 0.02027
F9 0.00091 -0.00034 0.00298
F10 -0.00085 0.00048 0.00084
F11 0.00580 0.00590 -0.00793
F12 0.00038 -0.00159 -0.00679
F13 -0.00037 -0.00145 -0.00105
F14 -0.00123 0.00074 0.00415
F15 0.00072 -0.00023 0.00092
F16 0.00103 0.00268 -0.00081
Cu1 0.00630 -0.08376 0.06004
Cu2 -0.00051 -0.00249 0.00212
Cu3 0.00006 -0.00277 0.00230
Cu4 0.00247 0.00104 -0.00035
Zn1 0.00038 0.00329 -0.00707
Zn2 -0.00028 0.00076 -0.00413
Zn3 0.00010 0.00005 -0.00182
Zn4 0.01518 -0.00843 0.02144
Cs1 -0.00242 0.00173 0.00466
Cs2 -0.00025 0.00032 0.00403
Cs3 0.00133 -0.00218 -0.00162
Cs4 -0.00008 -0.00013 -0.00270

F2 moved by 0.00001 0.00103 -0.01496
F1 -0.00141 0.01047 0.00287
F2 0.02932 -0.09620 0.10155
F3 -0.00618 -0.01455 -0.00558
F4 -0.00028 0.00195 -0.00248
F5 -0.00064 0.00050 0.00034
F6 -0.00011 0.00057 -0.00291
F7 0.00040 0.00029 -0.00331
F8 0.00565 0.00995 -0.01822
F9 -0.00090 -0.00079 -0.00277
F10 0.00083 0.00065 -0.00105
F11 -0.00549 -0.00445 0.00891
F12 -0.00003 0.00044 0.00585
F13 -0.00001 -0.00001 0.00005
F14 0.00121 -0.00146 -0.00494
F15 -0.00070 0.00095 -0.00012
F16 -0.00106 -0.00412 -0.00118
Cu1 -0.00666 0.08801 -0.06135
Cu2 0.00051 0.00252 -0.00213
Cu3 -0.00008 0.00051 -0.00333
Cu4 -0.00249 0.00117 0.00137
Zn1 -0.00038 -0.00325 0.00702
Zn2 0.00028 -0.00076 0.00414
Zn3 -0.00008 0.00079 0.00229
Zn4 -0.01328 0.00673 -0.02050
Cs1 0.00257 -0.00308 -0.00477
Cs2 0.00026 0.00086 -0.00412
Cs3 -0.00133 0.00202 0.00215
Cs4 0.00008 0.00029 0.00220

F3 moved by 0.00972 0.01143 -0.00002
F1 -0.00403 0.00059 0.00063
F2 0.00842 -0.00141 0.01557
F3 -0.01543 -0.16245 0.03025
F4 0.00012 0.00031 -0.00146
F5 -0.00820 0.00773 -0.00426
F6 -0.00047 0.00046 -0.00091
F7 0.00046 0.00052 -0.00090
F8 0.01102 0.01417 -0.00719
F9 -0.00028 0.00074 -0.00066
F10 0.00057 0.00203 -0.00004
F11 -0.00543 -0.00526 0.00732
F12 -0.00025 0.00070 -0.00181
F13 0.00048 0.00106 -0.00216
F14 0.00027 -0.00053 -0.00236
F15 -0.00181 0.01396 0.01180
F16 0.00014 -0.00103 -0.00074
Cu1 -0.00029 0.00390 -0.00188
Cu2 0.00032 0.00196 -0.00178
Cu3 0.00825 0.10323 -0.05301
Cu4 -0.00006 0.00159 0.00197
Zn1 0.00189 -0.00557 0.00328
Zn2 -0.00188 -0.00471 0.00181
Zn3 -0.00022 -0.00033 0.00145
Zn4 0.00356 0.02590 0.00556
Cs1 0.00023 -0.00108 -0.00040
Cs2 -0.00072 -0.00174 -0.00167
Cs3 0.00288 0.00355 0.00088
Cs4 0.00048 0.00170 0.00072

F3 moved by -0.00972 -0.01143 0.00002
F1 0.00387 0.00102 0.00121
F2 -0.00893 0.00283 -0.01484
F3 0.01641 0.15974 -0.02532
F4 -0.00012 -0.00056 0.00107
F5 0.00735 -0.00829 0.00582
F6 -0.00045 0.00010 -0.00061
F7 0.00046 0.00004 -0.00063
F8 -0.01037 -0.01516 0.00892
F9 0.00029 -0.00186 0.00088
F10 -0.00059 -0.00091 -0.00015
F11 0.00579 0.00677 -0.00625
F12 0.00063 -0.00214 0.00079
F13 -0.00086 -0.00250 0.00114
F14 -0.00028 -0.00019 0.00157
F15 0.00175 -0.01307 -0.01084
F16 -0.00014 -0.00037 -0.00124
Cu1 0.00030 -0.00392 0.00192
Cu2 -0.00033 -0.00195 0.00179
Cu3 -0.00900 -0.09963 0.04844
Cu4 0.00006 0.00062 -0.00092
Zn1 -0.00189 0.00562 -0.00336
Zn2 0.00189 0.00471 -0.00182
Zn3 0.00022 0.00118 -0.00098
Zn4 -0.00320 -0.02961 -0.00718
Cs1 -0.00023 -0.00010 0.00050
Cs2 0.00073 0.00292 0.00160
Cs3 -0.00287 -0.00374 -0.00033
Cs4 -0.00048 -0.00155 -0.00120

F3 moved by -0.00001 -0.00103 0.01496
F1 0.00000 0.00092 -0.00581
F2 0.00510 0.00574 0.00564
F3 0.00003 0.04919 -0.07836
F4 0.00000 -0.00180 0.00297
F5 0.00121 -0.00436 -0.00207
F6 -0.00144 0.00070 0.00137
F7 0.00143 0.00071 0.00137
F8 -0.00120 -0.00436 -0.00208
F9 0.00000 -0.00159 0.00161
F10 0.00000 0.00126 -0.00066
F11 -0.00511 0.00574 0.00563
F12 0.00063 -0.00244 0.00182
F13 -0.00063 -0.00244 0.00182
F14 0.00000 -0.00015 0.00193
F15 0.00000 0.00590 -0.00135
F16 0.00000 0.00099 -0.00023
Cu1 0.00096 0.00169 0.00076
Cu2 -0.00096 0.00169 0.00076
Cu3 0.00000 -0.07721 0.05644
Cu4 0.00000 0.00127 -0.00284
Zn1 0.00136 0.00029 -0.00167
Zn2 -0.00136 0.00029 -0.00168
Zn3 0.00000 0.00072 -0.00409
Zn4 -0.00002 0.01836 0.01846
Cs1 0.00000 -0.00105 -0.00242
Cs2 0.00000 0.00062 0.00245
Cs3 0.00000 -0.00009 0.00251
Cs4 0.00000 -0.00055 -0.00220

F3 moved by 0.00001 0.00103 -0.01496
F1 -0.00001 0.00078 0.00787
F2 -0.00559 -0.00440 -0.00472
F3 -0.00003 -0.05230 0.07937
F4 0.00000 0.00157 -0.00336
F5 -0.00218 0.00384 0.00350
F6 0.00050 -0.00012 -0.00290
F7 -0.00050 -0.00012 -0.00290
F8 0.00217 0.00384 0.00350
F9 0.00000 0.00044 -0.00141
F10 0.00000 -0.00013 0.00044
F11 0.00560 -0.00440 -0.00471
F12 -0.00025 0.00096 -0.00279
F13 0.00025 0.00096 -0.00279
F14 0.00000 -0.00058 -0.00276
F15 0.00000 -0.00507 0.00211
F16 0.00000 -0.00242 -0.00174
Cu1 -0.00098 -0.00168 -0.00081
Cu2 0.00098 -0.00168 -0.00080
Cu3 0.00000 0.07849 -0.05823
Cu4 0.00000 0.00095 0.00388
Zn1 -0.00135 -0.00031 0.00171
Zn2 0.00135 -0.00030 0.00172
Zn3 0.00000 0.00012 0.00454
Zn4 0.00002 -0.01951 -0.01864
Cs1 0.00000 -0.00013 0.00249
Cs2 0.00000 0.00055 -0.00256
Cs3 0.00000 -0.00006 -0.00199
Cs4 0.00000 0.00070 0.00193

F5 moved by 0.01500 0.00001 0.00001
F1 0.00243 0.01075 0.00746
F2 0.00037 0.00077 0.00069
F3 0.00226 -0.01192 0.00106
F4 -0.00002 -0.00012 0.00077
F5 -0.10539 0.01452 -0.05025
F6 0.00037 0.00019 -0.00017
F7 -0.00030 0.00013 -0.00016
F8 0.02494 0.00279 -0.00603
F9 0.00126 0.00027 -0.00545
F10 0.00664 -0.00491 0.00196
F11 -0.00500 -0.00261 0.00553
F12 0.00091 -0.00148 -0.00050
F13 -0.00073 -0.00126 -0.00021
F14 0.00613 0.00014 0.00745
F15 0.00131 0.00481 -0.00227
F16 -0.00007 -0.00019 -0.00105
Cu1 -0.00024 0.00058 -0.00057
Cu2 -0.00006 0.00116 -0.00067
Cu3 0.00024 -0.00169 -0.00081
Cu4 0.00001 0.00069 -0.00115
Zn1 -0.00820 -0.00272 0.00250
Zn2 0.00623 0.00130 -0.00175
Zn3 0.00001 0.00067 -0.00050
Zn4 0.05691 -0.01901 0.04525
Cs1 -0.00005 -0.00085 -0.00080
Cs2 0.00310 -0.00339 -0.00317
Cs3 0.00690 0.01051 0.00256
Cs4 0.00002 0.00086 0.00028

F5 moved by -0.01500 -0.00001 -0.00001
F1 -0.00241 -0.00945 -0.00556
F2 -0.00069 0.00066 0.00036
F3 -0.00226 0.01230 -0.00066
F4 0.00001 -0.00012 -0.00117
F5 0.10810 -0.01723 0.05622
F6 -0.00129 0.00038 -0.00137
F7 0.00122 0.00044 -0.00138
F8 -0.02447 -0.00341 0.00768
F9 -0.00114 -0.00144 0.00567
F10 -0.00668 0.00595 -0.00208
F11 0.00539 0.00403 -0.00449
F12 -0.00052 0.00002 -0.00051
F13 0.00035 -0.00019 -0.00081
F14 -0.00617 -0.00090 -0.00814
F15 -0.00121 -0.00408 0.00313
F16 0.00007 -0.00123 -0.00093
Cu1 0.00025 -0.00057 0.00057
Cu2 0.00007 -0.00114 0.00067
Cu3 -0.00024 -0.00053 -0.00027
Cu4 -0.00002 0.00152 0.00221
Zn1 0.00814 0.00279 -0.00261
Zn2 -0.00618 -0.00103 0.00138
Zn3 0.00000 0.00016 0.00100
Zn4 -0.06057 0.01998 -0.04996
Cs1 0.00005 -0.00033 0.00091
Cs2 -0.00300 0.00445 0.00293
Cs3 -0.00673 -0.01034 -0.00203
Cs4 -0.00003 -0.00069 -0.00076

F5 moved by -0.00001 0.01500 -0.00003
F1 0.00273 0.00110 0.00491
F2 -0.00053 0.00005 -0.00034
F3 -0.00522 0.01512 -0.00294
F4 0.00004 0.00016 0.00023
F5 0.01520 -0.08088 0.05480
F6 -0.00036 0.00148 -0.00240
F7 0.00030 0.00113 -0.00189
F8 -0.00256 -0.00609 0.00338
F9 0.00495 -0.00495 -0.00403
F10 -0.01356 0.01331 -0.00064
F11 0.00212 0.00437 -0.00970
F12 -0.00013 0.00032 -0.00044
F13 0.00007 0.00022 -0.00073
F14 -0.00412 -0.00509 -0.00370
F15 0.01094 0.01242 -0.00003
F16 0.00010 -0.00167 -0.00098
Cu1 0.00008 -0.00103 0.00061
Cu2 -0.00008 -0.00261 0.00121
Cu3 -0.00081 -0.00721 -0.00110
Cu4 -0.00003 0.00208 0.00147
Zn1 -0.00052 0.00340 0.00097
Zn2 -0.00074 0.02795 -0.02881
Zn3 0.00012 -0.00089 0.00120
Zn4 -0.01691 0.01154 -0.01476
Cs1 0.00008 -0.00010 0.00105
Cs2 -0.00297 0.00474 0.00282
Cs3 0.01138 0.01274 0.00157
Cs4 0.00043 -0.00161 -0.00176

F5 moved by 0.00001 -0.01500 0.00003
F1 -0.00276 0.00043 -0.00296
F2 0.00015 0.00138 0.00135
F3 0.00506 -0.01466 0.00323
F4 -0.00004 -0.00041 -0.00062
F5 -0.01683 0.08132 -0.05552
F6 -0.00056 -0.00090 0.00089
F7 0.00061 -0.00051 0.00033
F8 0.00364 0.00552 -0.00191
F9 -0.00491 0.00385 0.00418
F10 0.01383 -0.01233 0.00050
F11 -0.00178 -0.00301 0.01069
F12 0.00051 -0.00177 -0.00057
F13 -0.00045 -0.00166 -0.00028
F14 0.00409 0.00437 0.00284
F15 -0.01117 -0.01189 0.00092
F16 -0.00010 0.00027 -0.00100
Cu1 -0.00007 0.00104 -0.00060
Cu2 0.00008 0.00263 -0.00121
Cu3 0.00081 0.00494 0.00009
Cu4 0.00002 0.00015 -0.00041
Zn1 0.00050 -0.00352 -0.00097
Zn2 0.00092 -0.02921 0.03132
Zn3 -0.00011 0.00172 -0.00074
Zn4 0.01676 -0.01270 0.01416
Cs1 -0.00008 -0.00108 -0.00096
Cs2 0.00307 -0.00361 -0.00304
Cs3 -0.01076 -0.01216 -0.00095
Cs4 -0.00043 0.00178 0.00125

F5 moved by -0.00001 -0.00103 0.01496
F1 0.00492 0.01331 0.00699
F2 -0.00001 -0.00012 0.00094
F3 0.00269 -0.00950 -0.00293
F4 0.00000 -0.00033 0.00189
F5 -0.05306 0.06141 -0.12931
F6 -0.00107 -0.00144 0.00235
F7 0.00108 -0.00084 0.00169
F8 0.00758 0.00275 -0.00956
F9 -0.01480 0.00048 0.01432
F10 0.01015 -0.00801 -0.00494
F11 -0.00436 -0.01207 0.01934
F12 0.00031 -0.00066 0.00203
F13 -0.00042 -0.00119 0.00162
F14 0.01404 0.00311 0.01239
F15 -0.00824 -0.00908 -0.00512
F16 -0.00009 -0.00035 0.00161
Cu1 -0.00032 0.00093 -0.00113
Cu2 0.00025 0.00445 -0.00228
Cu3 0.00011 -0.00235 0.00353
Cu4 0.00003 0.00047 -0.00447
Zn1 0.00058 0.00139 0.00467
Zn2 0.00193 -0.03139 0.04687
Zn3 -0.00029 0.00145 -0.00558
Zn4 0.04159 -0.01525 0.04254
Cs1 -0.00013 -0.00055 -0.00557
Cs2 -0.00378 0.00354 0.00714
Cs3 0.00064 0.00166 0.00267
Cs4 0.00069 -0.00181 -0.00173

F5 moved by 0.00001 0.00103 -0.01496
F1 -0.00501 -0.01208 -0.00506
F2 -0.00034 0.00152 0.00015
F3 -0.00268 0.00971 0.00340
F4 0.00000 0.00008 -0.00229
F5 0.05508 -0.05926 0.12920
F6 0.00014 0.00199 -0.00390
F7 -0.00017 0.00147 -0.00333
F8 -0.00657 -0.00329 0.01106
F9 0.01444 -0.00158 -0.01381
F10 -0.01008 0.00906 0.00463
F11 0.00480 0.01383 -0.01880
F12 0.00007 -0.00077 -0.00305
F13 0.00005 -0.00024 -0.00264
F14 -0.01370 -0.00378 -0.01295
F15 0.00819 0.00977 0.00584
F16 0.00009 -0.00105 -0.00359
Cu1 0.00031 -0.00091 0.00112
Cu2 -0.00025 -0.00450 0.00228
Cu3 -0.00012 0.00015 -0.00465
Cu4 -0.00002 0.00174 0.00552
Zn1 -0.00058 -0.00136 -0.00453
Zn2 -0.00160 0.02769 -0.04293
Zn3 0.00030 -0.00061 0.00607
Zn4 -0.04512 0.01560 -0.04493
Cs1 0.00013 -0.00062 0.00566
Cs2 0.00402 -0.00258 -0.00753
Cs3 -0.00071 -0.00190 -0.00221
Cs4 -0.00069 0.00194 0.00127

F9 moved by 0.00972 0.01143 -0.00002
F1 -0.00026 0.00045 0.00131
F2 0.00008 0.00009 0.00122
F3 -0.00028 0.00143 -0.00050
F4 0.00058 0.00134 0.00044
F5 0.00097 -0.00050 -0.00795
F6 0.00783 0.01869 -0.01241
F7 0.00060 0.00127 -0.00071
F8 0.00060 -0.00678 0.01057
F9 -0.06112 -0.07317 -0.02266
F10 0.00106 0.00025 -0.00001
F11 0.00005 0.00069 0.00009
F12 -0.00024 0.00019 -0.00104
F13 0.00001 -0.00038 -0.00001
F14 0.01989 -0.00420 -0.00174
F15 -0.00931 0.01515 0.01327
F16 0.00046 -0.00181 -0.00114
Cu1 -0.00022 -0.00005 -0.00042
Cu2 0.00017 0.00000 -0.00030
Cu3 -0.00002 -0.00235 -0.00250
Cu4 -0.00086 0.00211 -0.00020
Zn1 0.03690 0.02618 0.02036
Zn2 0.00434 0.00542 0.00081
Zn3 -0.00376 -0.00177 0.00255
Zn4 0.00364 0.00052 0.00068
Cs1 0.00058 0.00099 -0.00348
Cs2 -0.00054 0.00070 -0.00046
Cs3 -0.00121 -0.00106 0.00116
Cs4 0.00007 0.01662 0.00306

F9 moved by -0.00972 -0.01143 0.00002
F1 0.00025 0.00097 0.00065
F2 -0.00046 0.00134 -0.00021
F3 0.00028 -0.00119 0.00089
F4 -0.00058 -0.00159 -0.00083
F5 -0.00191 -0.00016 0.00952
F6 -0.00908 -0.01855 0.01118
F7 0.00025 -0.00053 -0.00094
F8 0.00037 0.00627 -0.00906
F9 0.06572 0.07370 0.02537
F10 -0.00100 0.00093 -0.00017
F11 0.00032 0.00074 0.00093
F12 0.00062 -0.00164 0.00007
F13 -0.00038 -0.00105 -0.00100
F14 -0.01996 0.00347 0.00091
F15 0.00958 -0.01454 -0.01268
F16 -0.00046 0.00040 -0.00083
Cu1 0.00022 0.00007 0.00041
Cu2 -0.00017 0.00000 0.00030
Cu3 0.00002 0.00012 0.00144
Cu4 0.00083 0.00013 0.00124
Zn1 -0.04109 -0.02844 -0.02305
Zn2 -0.00453 -0.00539 -0.00071
Zn3 0.00386 0.00259 -0.00211
Zn4 -0.00365 -0.00133 -0.00119
Cs1 -0.00056 -0.00214 0.00357
Cs2 0.00055 0.00047 0.00035
Cs3 0.00120 0.00091 -0.00065
Cs4 -0.00024 -0.01560 -0.00341

F9 moved by -0.00001 -0.00103 0.01496
F1 0.00000 0.00069 0.00540
F2 -0.00005 0.00045 0.00336
F3 0.00000 -0.00100 0.00171
F4 0.00000 -0.00018 -0.00082
F5 -0.00598 -0.00405 0.01440
F6 -0.00283 -0.00114 -0.00515
F7 0.00283 -0.00113 -0.00514
F8 0.00596 -0.00404 0.01441
F9 0.00006 -0.02458 -0.07285
F10 0.00000 0.00070 -0.00119
F11 0.00005 0.00045 0.00336
F12 -0.00023 -0.00184 0.00036
F13 0.00023 -0.00184 0.00036
F14 0.00000 -0.00238 -0.00600
F15 -0.00001 0.01778 0.00945
F16 0.00000 -0.00088 -0.00067
Cu1 -0.00036 0.00055 -0.00101
Cu2 0.00036 0.00055 -0.00101
Cu3 0.00000 -0.00119 -0.00414
Cu4 0.00000 0.00029 0.00135
Zn1 0.01857 0.01096 0.02095
Zn2 -0.01861 0.01094 0.02092
Zn3 0.00000 0.00162 0.00079
Zn4 0.00001 0.00155 -0.00988
Cs1 -0.00001 -0.00468 0.01395
Cs2 0.00000 0.00014 -0.00386
Cs3 0.00000 0.00159 0.00059
Cs4 0.00000 0.00069 0.00037

F9 moved by 0.00001 0.00103 -0.01496
F1 0.00000 0.00069 -0.00335
F2 -0.00033 0.00102 -0.00233
F3 0.00000 0.00124 -0.00129
F4 0.00000 -0.00004 0.00039
F5 0.00526 0.00349 -0.01307
F6 0.00193 0.00176 0.00346
F7 -0.00194 0.00176 0.00346
F8 -0.00524 0.00349 -0.01308
F9 -0.00006 0.02519 0.07268
F10 0.00000 0.00044 0.00104
F11 0.00034 0.00102 -0.00233
F12 0.00059 0.00038 -0.00139
F13 -0.00059 0.00038 -0.00139
F14 0.00000 0.00160 0.00514
F15 0.00001 -0.01725 -0.00861
F16 0.00000 -0.00056 -0.00133
Cu1 0.00036 -0.00056 0.00101
Cu2 -0.00036 -0.00056 0.00101
Cu3 0.00000 -0.00101 0.00305
Cu4 0.00000 0.00190 -0.00024
Zn1 -0.01937 -0.01151 -0.02097
Zn2 0.01941 -0.01150 -0.02095
Zn3 0.00000 -0.00077 -0.00020
Zn4 0.00000 -0.00241 0.00937
Cs1 0.00001 0.00318 -0.01281
Cs2 0.00000 0.00104 0.00373
Cs3 0.00000 -0.00175 -0.00013
Cs4 0.00000 -0.00069 -0.00088

F14 moved by 0.00972 0.01143 -0.00002
F1 0.00032 0.00102 0.00124
F2 0.00010 0.00029 0.00052
F3 0.00027 -0.00003 0.00034
F4 -0.00181 0.01346 0.00501
F5 0.00390 -0.00648 0.01192
F6 -0.00303 0.00243 -0.00250
F7 0.00460 0.01647 -0.01202
F8 0.00406 -0.00127 -0.00569
F9 0.01984 -0.00441 -0.00166
F10 -0.00930 0.01533 0.01416
F11 -0.00052 -0.00068 0.00203
F12 0.00044 0.00022 -0.00043
F13 -0.00036 0.00113 -0.00128
F14 -0.04728 -0.06024 -0.02330
F15 0.00159 0.00111 0.00148
F16 -0.00113 -0.00390 -0.00146
Cu1 -0.00041 -0.00032 -0.00028
Cu2 0.00065 -0.00060 -0.00084
Cu3 0.00001 -0.00195 -0.00169
Cu4 0.00177 0.00361 -0.00004
Zn1 0.00139 0.00847 0.00166
Zn2 0.02637 0.02301 0.01117
Zn3 0.00318 -0.00554 0.00458
Zn4 -0.00351 0.00080 -0.00146
Cs1 -0.00102 0.00018 0.00142
Cs2 0.00054 0.00091 -0.00146
Cs3 0.00137 -0.00008 -0.00109
Cs4 -0.00204 -0.00294 -0.00029

F14 moved by -0.00972 -0.01143 0.00002
F1 -0.00032 0.00038 0.00075
F2 -0.00049 0.00115 0.00049
F3 -0.00027 0.00030 0.00004
F4 0.00174 -0.01354 -0.00523
F5 -0.00483 0.00598 -0.01047
F6 0.00211 -0.00173 0.00089
F7 -0.00381 -0.01633 0.01077
F8 -0.00317 0.00062 0.00725
F9 -0.02002 0.00327 0.00187
F10 0.00959 -0.01436 -0.01459
F11 0.00090 0.00212 -0.00102
F12 -0.00006 -0.00166 -0.00058
F13 -0.00002 -0.00259 0.00029
F14 0.05125 0.06192 0.02445
F15 -0.00156 -0.00033 -0.00065
F16 0.00114 0.00258 -0.00057
Cu1 0.00042 0.00033 0.00029
Cu2 -0.00066 0.00061 0.00084
Cu3 -0.00001 -0.00027 0.00062
Cu4 -0.00177 -0.00139 0.00112
Zn1 -0.00155 -0.00833 -0.00157
Zn2 -0.03002 -0.02546 -0.01316
Zn3 -0.00327 0.00633 -0.00414
Zn4 0.00353 -0.00162 0.00098
Cs1 0.00104 -0.00136 -0.00134
Cs2 -0.00054 0.00026 0.00136
Cs3 -0.00138 0.00005 0.00148
Cs4 0.00202 0.00308 -0.00019

F14 moved by -0.00001 -0.00103 0.01496
F1 0.00000 0.00300 0.00302
F2 0.00122 -0.00179 0.00482
F3 0.00000 -0.00243 0.00237
F4 -0.00001 0.01358 -0.00141
F5 0.00718 -0.00319 0.01293
F6 0.00255 -0.00100 -0.00575
F7 -0.00254 -0.00100 -0.00576
F8 -0.00719 -0.00320 0.01292
F9 0.00000 -0.00200 -0.00546
F10 -0.00001 0.01615 0.00882
F11 -0.00122 -0.00179 0.00482
F12 0.00096 0.00070 0.00014
F13 -0.00096 0.00070 0.00014
F14 0.00005 -0.02618 -0.06699
F15 0.00000 0.00172 0.00038
F16 0.00000 -0.01080 0.01017
Cu1 -0.00171 -0.00008 -0.00256
Cu2 0.00172 -0.00007 -0.00256
Cu3 0.00000 -0.00154 -0.00347
Cu4 -0.00001 0.00438 0.01125
Zn1 -0.00728 0.00515 0.01488
Zn2 0.00726 0.00516 0.01489
Zn3 0.00000 0.00206 0.00170
Zn4 0.00000 0.00231 -0.00864
Cs1 0.00000 0.00003 -0.00048
Cs2 0.00000 0.00032 -0.00582
Cs3 0.00000 -0.00050 0.00310
Cs4 0.00000 0.00031 0.00255

F14 moved by 0.00001 0.00103 -0.01496
F1 0.00000 -0.00160 -0.00103
F2 -0.00158 0.00320 -0.00377
F3 0.00000 0.00268 -0.00194
F4 0.00001 -0.01363 0.00093
F5 -0.00828 0.00261 -0.01152
F6 -0.00345 0.00164 0.00408
F7 0.00344 0.00165 0.00408
F8 0.00829 0.00262 -0.01151
F9 0.00000 0.00084 0.00561
F10 0.00001 -0.01522 -0.00899
F11 0.00158 0.00320 -0.00377
F12 -0.00057 -0.00210 -0.00118
F13 0.00057 -0.00210 -0.00118
F14 -0.00005 0.02550 0.06519
F15 0.00000 -0.00095 0.00049
F16 0.00000 0.00914 -0.01182
Cu1 0.00168 0.00005 0.00254
Cu2 -0.00168 0.00005 0.00254
Cu3 0.00000 -0.00069 0.00236
Cu4 0.00001 -0.00160 -0.00887
Zn1 0.00767 -0.00548 -0.01486
Zn2 -0.00764 -0.00549 -0.01487
Zn3 0.00000 -0.00122 -0.00110
Zn4 0.00000 -0.00314 0.00811
Cs1 0.00000 -0.00119 0.00063
Cs2 0.00000 0.00086 0.00569
Cs3 0.00000 0.00051 -0.00280
Cs4 0.00000 -0.00014 -0.00302

Cu1 moved by 0.01500 0.00001 0.00001
F1 0.00020 0.00079 0.00142
F2 0.01380 -0.00984 0.00619
F3 0.00003 -0.00023 0.00113
F4 0.00002 -0.00058 0.00076
F5 -0.00071 -0.00021 0.00046
F6 -0.00052 0.00038 -0.00105
F7 0.00022 0.00036 -0.00108
F8 0.00039 -0.00022 0.00056
F9 -0.00004 -0.00082 -0.00028
F10 -0.00004 0.00031 -0.00048
F11 0.00215 0.00051 0.00101
F12 0.01429 -0.01165 0.00534
F13 0.00174 -0.00093 -0.00001
F14 0.00018 -0.00106 -0.00214
F15 0.00019 -0.00035 -0.00136
F16 0.00018 -0.00049 -0.00059
Cu1 -0.02493 0.03030 -0.00677
Cu2 -0.00939 -0.00008 -0.00312
Cu3 -0.00029 -0.00126 -0.00156
Cu4 -0.00035 0.00091 -0.00057
Zn1 -0.00055 0.00048 0.00102
Zn2 0.00053 0.00052 0.00106
Zn3 0.00095 -0.00162 0.00151
Zn4 0.00076 -0.00245 0.00094
Cs1 0.00045 -0.00180 -0.00119
Cs2 0.00050 -0.00060 -0.00131
Cs3 0.00013 -0.00026 0.00030
Cs4 0.00012 -0.00009 -0.00018

Cu1 moved by -0.00001 0.01500 -0.00003
F1 0.00050 -0.00274 0.00025
F2 -0.00551 0.14682 -0.07139
F3 0.00150 0.00397 0.00215
F4 0.00151 0.00374 0.00176
F5 0.00012 -0.00132 0.00162
F6 -0.00161 -0.00233 0.00354
F7 0.00104 -0.00075 0.00009
F8 -0.00069 -0.00290 0.00508
F9 -0.00005 -0.00060 0.00066
F10 -0.00005 0.00053 0.00045
F11 0.00258 0.00312 -0.00182
F12 -0.00624 0.15701 -0.08034
F13 0.00222 0.00174 -0.00287
F14 0.00022 -0.00098 -0.00051
F15 0.00021 -0.00024 0.00031
F16 0.00049 -0.00421 -0.00172
Cu1 0.03041 -0.32479 0.16440
Cu2 0.00007 -0.00420 0.00325
Cu3 -0.00245 -0.00259 -0.00024
Cu4 -0.00248 -0.00039 0.00078
Zn1 -0.00024 0.00260 -0.00318
Zn2 0.00031 0.00138 -0.00152
Zn3 -0.01124 0.00758 -0.01113
Zn4 -0.01116 0.00668 -0.01153
Cs1 -0.00061 0.00727 0.00338
Cs2 -0.00068 0.00851 0.00335
Cs3 0.00093 -0.00152 -0.00216
Cs4 0.00093 -0.00137 -0.00265

Cu1 moved by -0.00001 -0.00103 0.01496
F1 0.00008 0.00336 0.00199
F2 0.00343 -0.08905 0.06174
F3 -0.00018 -0.00256 0.00071
F4 -0.00020 -0.00281 0.00026
F5 -0.00107 0.00039 -0.00037
F6 0.00030 0.00167 -0.00328
F7 -0.00015 0.00096 -0.00191
F8 0.00121 0.00109 -0.00171
F9 -0.00008 -0.00103 -0.00098
F10 -0.00009 0.00010 -0.00118
F11 -0.00196 -0.00077 0.00269
F12 0.00336 -0.08540 0.05945
F13 -0.00235 -0.00225 0.00170
F14 0.00041 -0.00106 -0.00299
F15 0.00042 -0.00034 -0.00219
F16 0.00007 0.00203 0.00000
Cu1 -0.00883 0.18582 -0.13523
Cu2 0.00310 0.00353 -0.00103
Cu3 -0.00396 -0.00055 -0.00137
Cu4 -0.00398 0.00157 -0.00042
Zn1 -0.00066 -0.00064 0.00343
Zn2 0.00062 0.00003 0.00290
Zn3 0.00707 -0.00518 0.00777
Zn4 0.00703 -0.00607 0.00725
Cs1 -0.00079 -0.00244 -0.00181
Cs2 -0.00077 -0.00126 -0.00194
Cs3 -0.00102 0.00035 0.00352
Cs4 -0.00100 0.00052 0.00300

Cu3 moved by 0.00972 0.01143 -0.00002
F1 0.00853 0.11032 -0.04414
F2 0.00006 0.00092 -0.00070
F3 0.00920 0.09845 -0.05044
F4 -0.00005 0.00036 -0.00003
F5 -0.00073 -0.00545 -0.00048
F6 -0.00014 0.00103 -0.00119
F7 0.00016 0.00100 -0.00117
F8 0.00104 -0.00438 -0.00055
F9 -0.00002 -0.00179 -0.00003
F10 -0.00085 0.00155 -0.00066
F11 0.00044 -0.00177 -0.00099
F12 0.00063 -0.00021 0.00113
F13 0.00034 0.00163 -0.00199
F14 0.00001 -0.00120 -0.00078
F15 0.00176 0.00285 0.00293
F16 -0.00002 -0.00167 -0.00043
Cu1 -0.00040 -0.00277 -0.00242
Cu2 -0.00005 0.00046 0.00298
Cu3 -0.02650 -0.23409 0.09372
Cu4 -0.00014 0.00186 0.00073
Zn1 -0.00215 0.00140 0.00186
Zn2 0.00226 0.00185 0.00302
Zn3 -0.00004 -0.00058 -0.00009
Zn4 0.00025 0.02686 0.00673
Cs1 -0.00008 0.00033 -0.00251
Cs2 0.00461 0.00266 -0.00122
Cs3 0.00195 0.00100 -0.00130
Cs4 -0.00007 -0.00060 -0.00199

Cu3 moved by -0.00972 -0.01143 0.00002
F1 -0.00964 -0.10186 0.04269
F2 -0.00047 0.00050 0.00168
F3 -0.00805 -0.10441 0.05470
F4 0.00006 -0.00061 -0.00035
F5 -0.00017 0.00486 0.00200
F6 -0.00079 -0.00047 -0.00031
F7 0.00077 -0.00044 -0.00034
F8 -0.00014 0.00381 0.00209
F9 0.00002 0.00067 0.00026
F10 0.00084 -0.00042 0.00045
F11 -0.00004 0.00330 0.00196
F12 -0.00021 -0.00129 -0.00207
F13 -0.00072 -0.00312 0.00099
F14 -0.00001 0.00048 -0.00002
F15 -0.00178 -0.00216 -0.00194
F16 0.00002 0.00027 -0.00155
Cu1 0.00028 0.00271 0.00233
Cu2 0.00010 -0.00048 -0.00302
Cu3 0.02645 0.23128 -0.09528
Cu4 0.00014 0.00034 0.00030
Zn1 0.00220 -0.00143 -0.00190
Zn2 -0.00230 -0.00188 -0.00303
Zn3 0.00002 0.00143 0.00053
Zn4 -0.00026 -0.02776 -0.00719
Cs1 0.00008 -0.00150 0.00261
Cs2 -0.00446 -0.00143 0.00112
Cs3 -0.00200 -0.00117 0.00183
Cs4 0.00007 0.00077 0.00147

Cu3 moved by -0.00001 -0.00103 0.01496
F1 0.00000 -0.05431 0.04232
F2 0.00079 0.00079 0.00338
F3 0.00000 -0.07763 0.05817
F4 0.00000 0.00172 -0.00343
F5 -0.00066 -0.00048 0.00497
F6 0.00120 0.00115 -0.00566
F7 -0.00120 0.00115 -0.00566
F8 0.00066 -0.00048 0.00497
F9 0.00000 -0.00304 -0.00365
F10 0.00000 -0.00046 0.00069
F11 -0.00079 0.00079 0.00338
F12 0.00027 -0.00069 -0.00137
F13 -0.00027 -0.00069 -0.00137
F14 0.00000 -0.00182 -0.00337
F15 -0.00001 -0.00025 0.01094
F16 0.00000 -0.00235 -0.00207
Cu1 -0.00106 0.00032 -0.00093
Cu2 0.00106 0.00032 -0.00092
Cu3 0.00001 0.14377 -0.11504
Cu4 0.00000 0.00132 0.00409
Zn1 -0.00764 0.00708 0.00603
Zn2 0.00763 0.00709 0.00604
Zn3 0.00000 -0.00117 0.00676
Zn4 0.00002 -0.01416 -0.01409
Cs1 0.00000 -0.00162 0.00516
Cs2 0.00000 -0.00149 -0.00428
Cs3 0.00000 -0.00285 0.00008
Cs4 0.00000 -0.00202 0.00488

Cu3 moved by 0.00001 0.00103 -0.01496
F1 0.00000 0.05883 -0.04031
F2 -0.00123 0.00078 -0.00248
F3 0.00000 0.07326 -0.05683
F4 0.00000 -0.00197 0.00306
F5 -0.00021 -0.00016 -0.00336
F6 -0.00212 -0.00059 0.00413
F7 0.00211 -0.00059 0.00413
F8 0.00022 -0.00016 -0.00336
F9 0.00000 0.00189 0.00386
F10 0.00000 0.00160 -0.00085
F11 0.00123 0.00078 -0.00247
F12 0.00009 -0.00078 0.00034
F13 -0.00009 -0.00078 0.00034
F14 0.00000 0.00108 0.00260
F15 0.00000 0.00165 -0.00864
F16 0.00000 0.00094 0.00008
Cu1 0.00104 -0.00042 0.00088
Cu2 -0.00104 -0.00042 0.00088
Cu3 0.00000 -0.14516 0.11160
Cu4 0.00000 0.00087 -0.00307
Zn1 0.00755 -0.00697 -0.00604
Zn2 -0.00753 -0.00698 -0.00605
Zn3 0.00000 0.00203 -0.00630
Zn4 -0.00001 0.01334 0.01364
Cs1 0.00000 0.00046 -0.00502
Cs2 0.00000 0.00264 0.00426
Cs3 0.00000 0.00268 0.00037
Cs4 0.00000 0.00213 -0.00538

Zn1 moved by 0.01500 0.00001 0.00001
F1 -0.00009 -0.00012 0.00252
F2 0.00067 0.00066 0.00087
F3 0.00000 0.00261 0.00173
F4 -0.00001 0.00235 0.00133
F5 -0.00861 -0.00084 0.00138
F6 0.00576 0.00125 -0.00264
F7 -0.00773 -0.00018 -0.00029
F8 0.00666 0.00042 -0.00079
F9 0.03500 0.02336 0.02183
F10 0.03199 0.02216 0.01946
F11 -0.00072 0.00072 0.00079
F12 0.00105 -0.00079 -0.00012
F13 -0.00110 -0.00074 -0.00023
F14 0.02177 -0.01690 -0.00842
F15 0.02404 -0.01821 -0.00896
F16 -0.00011 -0.00152 0.00055
Cu1 -0.00055 -0.00024 -0.00067
Cu2 0.00054 -0.00031 -0.00065
Cu3 0.00009 -0.00405 -0.00835
Cu4 0.00009 -0.00183 -0.00726
Zn1 -0.19010 -0.01331 -0.01529
Zn2 0.07837 -0.00027 -0.00233
Zn3 0.00109 0.00307 -0.00403
Zn4 0.00091 0.00223 -0.00449
Cs1 0.00018 -0.00143 0.00479
Cs2 0.00022 -0.00025 0.00469
Cs3 0.00033 0.00099 0.00254
Cs4 0.00027 0.00116 0.00206

Zn1 moved by -0.00001 0.01500 -0.00003
F1 -0.00081 0.00561 0.00098
F2 0.00037 -0.00170 0.00363
F3 -0.00068 -0.00666 0.00005
F4 -0.00068 -0.00689 -0.00038
F5 -0.00322 0.00320 0.00237
F6 -0.00170 0.02825 -0.02722
F7 -0.00230 0.00372 0.00085
F8 -0.00062 0.02891 -0.02820
F9 0.01740 0.02100 0.01314
F10 0.01624 0.02190 0.01226
F11 0.00006 0.00002 0.00122
F12 0.00075 -0.00314 0.00262
F13 -0.00032 -0.00147 0.00022
F14 -0.01283 0.02129 0.00669
F15 -0.01155 0.02148 0.00685
F16 -0.00081 0.00420 -0.00100
Cu1 0.00048 0.00260 -0.00047
Cu2 -0.00052 0.00139 0.00012
Cu3 -0.00035 0.00107 0.00665
Cu4 -0.00035 0.00325 0.00771
Zn1 -0.01313 -0.14951 0.02833
Zn2 0.00033 -0.03273 -0.01281
Zn3 0.01020 0.00455 -0.01124
Zn4 0.01019 0.00367 -0.01176
Cs1 -0.00114 -0.00398 -0.00014
Cs2 -0.00112 -0.00281 -0.00019
Cs3 -0.00198 0.01632 0.00009
Cs4 -0.00193 0.01646 -0.00036

Zn1 moved by -0.00001 -0.00103 0.01496
F1 0.00156 -0.00228 -0.00456
F2 -0.00145 0.00420 -0.00652
F3 0.00120 0.00394 -0.00127
F4 0.00120 0.00371 -0.00164
F5 0.00226 0.00047 0.00528
F6 0.00101 -0.03346 0.04589
F7 0.00322 0.00101 0.00384
F8 0.00225 -0.03033 0.04359
F9 0.01529 0.01295 0.02120
F10 0.01451 0.01355 0.02099
F11 0.00095 0.00206 -0.00359
F12 -0.00107 0.00279 -0.00753
F13 0.00058 0.00064 -0.00459
F14 -0.00743 0.00732 0.01458
F15 -0.00709 0.00779 0.01547
F16 0.00158 -0.00371 -0.00655
Cu1 0.00098 -0.00335 0.00325
Cu2 -0.00102 -0.00160 0.00279
Cu3 -0.00085 0.00195 0.00527
Cu4 -0.00087 0.00420 0.00627
Zn1 -0.01411 0.03824 -0.17177
Zn2 0.00238 -0.01060 -0.03050
Zn3 -0.01390 -0.00816 0.01693
Zn4 -0.01379 -0.00888 0.01639
Cs1 0.00368 0.00035 0.01274
Cs2 0.00363 0.00152 0.01259
Cs3 0.00265 -0.00223 -0.00400
Cs4 0.00266 -0.00210 -0.00454

Zn3 moved by 0.00972 0.01143 -0.00002
F1 -0.00060 0.00245 0.00062
F2 -0.00035 -0.00112 0.00016
F3 -0.00022 -0.00064 0.00038
F4 0.00357 0.02623 0.01558
F5 -0.00026 -0.00120 0.00130
F6 0.05425 0.02067 -0.04113
F7 0.02363 -0.00107 0.01533
F8 0.00027 -0.00135 0.00169
F9 -0.00382 -0.00272 0.00087
F10 0.00365 0.00149 0.00148
F11 0.00011 -0.00156 0.00001
F12 0.00924 0.00585 0.00341
F13 0.02116 0.00545 -0.01417
F14 0.00325 -0.00630 0.00046
F15 -0.00353 0.00158 0.00257
F16 0.00354 0.00684 0.00759
Cu1 -0.00100 -0.00175 0.00012
Cu2 0.00208 0.01268 -0.00797
Cu3 -0.00003 -0.00212 -0.00183
Cu4 0.00026 0.02839 -0.00806
Zn1 0.00269 0.00969 -0.01488
Zn2 -0.00138 -0.00352 0.00227
Zn3 -0.13371 -0.09671 0.02291
Zn4 0.00043 0.00063 -0.00025
Cs1 0.01114 0.00010 0.00383
Cs2 -0.00167 -0.00125 0.00303
Cs3 -0.00055 0.00022 0.00196
Cs4 0.00786 -0.00096 0.00272

Zn3 moved by -0.00972 -0.01143 0.00002
F1 0.00061 -0.00104 0.00136
F2 -0.00003 0.00255 0.00085
F3 0.00022 0.00089 0.00001
F4 -0.00317 -0.02931 -0.01713
F5 -0.00066 0.00064 0.00023
F6 -0.05181 -0.01955 0.03611
F7 -0.02259 0.00215 -0.01708
F8 0.00065 0.00079 -0.00015
F9 0.00380 0.00164 -0.00065
F10 -0.00363 -0.00035 -0.00171
F11 0.00027 0.00298 0.00099
F12 -0.00895 -0.00750 -0.00436
F13 -0.02317 -0.00742 0.01506
F14 -0.00321 0.00558 -0.00123
F15 0.00352 -0.00085 -0.00179
F16 -0.00375 -0.00648 -0.00874
Cu1 0.00100 0.00187 -0.00018
Cu2 -0.00213 -0.01271 0.00805
Cu3 0.00003 -0.00010 0.00077
Cu4 -0.00027 -0.02617 0.00913
Zn1 -0.00266 -0.00974 0.01481
Zn2 0.00138 0.00339 -0.00217
Zn3 0.13170 0.09829 -0.02040
Zn4 -0.00044 -0.00147 -0.00022
Cs1 -0.01096 -0.00127 -0.00371
Cs2 0.00167 0.00239 -0.00315
Cs3 0.00055 -0.00036 -0.00147
Cs4 -0.00796 0.00115 -0.00325

Zn3 moved by -0.00001 -0.00103 0.01496
F1 0.00000 -0.00190 -0.00150
F2 -0.00093 0.00162 -0.00144
F3 0.00000 0.00178 -0.00402
F4 -0.00001 0.00562 0.01756
F5 -0.00122 0.00075 -0.00506
F6 -0.04751 -0.01433 0.04208
F7 0.04747 -0.01428 0.04213
F8 0.00122 0.00075 -0.00506
F9 0.00000 0.00269 0.00072
F10 0.00001 0.00167 -0.00976
F11 0.00093 0.00162 -0.00144
F12 0.02019 -0.00259 0.02156
F13 -0.02021 -0.00261 0.02153
F14 0.00000 0.00585 0.00129
F15 0.00001 -0.00137 -0.00829
F16 -0.00001 0.00178 0.01214
Cu1 0.00139 -0.01179 0.00710
Cu2 -0.00139 -0.01180 0.00710
Cu3 0.00000 -0.00142 0.00608
Cu4 0.00000 0.00776 -0.01193
Zn1 -0.00438 -0.01170 0.01646
Zn2 0.00437 -0.01169 0.01646
Zn3 0.00009 0.03697 -0.17791
Zn4 0.00000 -0.00051 0.00752
Cs1 0.00001 0.00202 -0.01140
Cs2 -0.00001 0.00476 0.01404
Cs3 -0.00001 0.00279 0.00632
Cs4 0.00000 0.00755 -0.00226

Zn3 moved by 0.00001 0.00103 -0.01496
F1 0.00000 0.00331 0.00349
F2 0.00055 -0.00021 0.00249
F3 0.00000 -0.00153 0.00443
F4 0.00001 -0.00610 -0.01774
F5 0.00031 -0.00134 0.00659
F6 0.05009 0.01605 -0.04532
F7 -0.05005 0.01600 -0.04538
F8 -0.00032 -0.00134 0.00659
F9 0.00000 -0.00380 -0.00054
F10 -0.00001 -0.00058 0.00960
F11 -0.00055 -0.00021 0.00249
F12 -0.01787 0.00031 -0.02122
F13 0.01790 0.00032 -0.02120
F14 0.00000 -0.00664 -0.00214
F15 -0.00001 0.00209 0.00907
F16 0.00001 -0.00285 -0.01416
Cu1 -0.00134 0.01175 -0.00707
Cu2 0.00134 0.01175 -0.00707
Cu3 0.00000 -0.00082 -0.00715
Cu4 -0.00001 -0.00551 0.01300
Zn1 0.00450 0.01176 -0.01644
Zn2 -0.00449 0.01176 -0.01644
Zn3 -0.00009 -0.03677 0.17880
Zn4 0.00001 -0.00031 -0.00802
Cs1 -0.00001 -0.00322 0.01140
Cs2 0.00001 -0.00352 -0.01402
Cs3 0.00000 -0.00298 -0.00584
Cs4 0.00000 -0.00738 0.00185

Cs1 moved by 0.00972 0.01143 -0.00002
F1 0.00013 0.00322 -0.00320
F2 -0.00009 0.00087 0.00071
F3 0.00023 -0.00038 -0.00018
F4 -0.00072 -0.00243 -0.00034
F5 -0.00069 0.00014 0.00074
F6 0.00435 0.00532 0.00426
F7 -0.00055 0.00151 -0.00087
F8 0.00062 0.00003 0.00091
F9 0.00056 0.00099 -0.00281
F10 -0.00054 0.00068 -0.00043
F11 0.00295 0.00241 0.00418
F12 0.00483 0.00440 -0.00043
F13 -0.00222 0.00094 -0.00043
F14 -0.00103 0.00041 0.00012
F15 0.00054 0.00068 0.00023
F16 0.00829 0.00166 -0.00038
Cu1 -0.00062 0.00555 -0.00152
Cu2 0.00124 0.00648 -0.00043
Cu3 -0.00008 -0.00017 -0.00125
Cu4 0.00461 0.00318 -0.00093
Zn1 -0.00050 -0.00330 0.00285
Zn2 0.00076 -0.00186 -0.00180
Zn3 0.01091 0.00108 0.00226
Zn4 -0.00168 -0.00226 0.00276
Cs1 -0.03370 -0.03378 -0.00424
Cs2 0.00323 -0.00098 -0.00109
Cs3 0.00015 0.00037 0.00061
Cs4 -0.00099 0.00526 0.00069

Cs1 moved by -0.00972 -0.01143 0.00002
F1 -0.00010 -0.00179 0.00521
F2 -0.00028 0.00059 0.00027
F3 -0.00023 0.00062 0.00058
F4 0.00073 0.00220 -0.00006
F5 -0.00023 -0.00071 0.00079
F6 -0.00555 -0.00497 -0.00617
F7 0.00147 -0.00093 -0.00063
F8 0.00029 -0.00060 0.00062
F9 -0.00059 -0.00215 0.00301
F10 0.00055 0.00045 0.00022
F11 -0.00244 -0.00083 -0.00293
F12 -0.00489 -0.00654 -0.00044
F13 0.00191 -0.00244 -0.00057
F14 0.00103 -0.00113 -0.00092
F15 -0.00055 0.00003 0.00058
F16 -0.00827 -0.00309 -0.00160
Cu1 0.00060 -0.00562 0.00155
Cu2 -0.00119 -0.00635 0.00048
Cu3 0.00008 -0.00202 0.00020
Cu4 -0.00446 -0.00089 0.00194
Zn1 0.00054 0.00333 -0.00284
Zn2 -0.00080 0.00185 0.00183
Zn3 -0.01119 -0.00029 -0.00188
Zn4 0.00166 0.00139 -0.00327
Cs1 0.03432 0.03334 0.00432
Cs2 -0.00326 0.00216 0.00103
Cs3 -0.00015 -0.00053 -0.00013
Cs4 0.00101 -0.00511 -0.00122

Cs1 moved by -0.00001 -0.00103 0.01496
F1 -0.00001 -0.00305 0.01245
F2 -0.00198 0.00100 0.00519
F3 0.00000 -0.00045 -0.00225
F4 0.00000 -0.00203 0.00215
F5 -0.00131 0.00067 -0.00478
F6 0.00218 0.00283 0.00637
F7 -0.00219 0.00283 0.00637
F8 0.00131 0.00067 -0.00478
F9 -0.00001 -0.00512 0.01284
F10 0.00000 0.00002 -0.00390
F11 0.00197 0.00100 0.00519
F12 -0.00014 -0.00307 0.00344
F13 0.00014 -0.00307 0.00344
F14 0.00000 0.00136 -0.00091
F15 0.00000 -0.00151 -0.00544
F16 0.00000 0.00127 0.00265
Cu1 -0.00117 0.00283 -0.00158
Cu2 0.00117 0.00283 -0.00158
Cu3 0.00000 -0.00454 0.00441
Cu4 0.00000 -0.00066 -0.00369
Zn1 0.00472 0.00008 0.01256
Zn2 -0.00474 0.00008 0.01256
Zn3 0.00000 0.00529 -0.01093
Zn4 -0.00001 0.00389 0.01387
Cs1 0.00005 -0.00320 -0.07240
Cs2 0.00000 -0.00067 0.00471
Cs3 0.00000 0.00035 0.00296
Cs4 0.00000 0.00038 0.00108

Cs1 moved by 0.00001 0.00103 -0.01496
F1 0.00000 0.00409 -0.00950
F2 0.00146 0.00062 -0.00393
F3 0.00000 0.00065 0.00267
F4 0.00000 0.00182 -0.00259
F5 0.00037 -0.00125 0.00632
F6 -0.00335 -0.00248 -0.00825
F7 0.00337 -0.00247 -0.00825
F8 -0.00038 -0.00125 0.00632
F9 0.00001 0.00435 -0.01381
F10 0.00000 0.00112 0.00369
F11 -0.00146 0.00062 -0.00394
F12 0.00050 0.00156 -0.00444
F13 -0.00049 0.00156 -0.00444
F14 0.00000 -0.00211 0.00005
F15 0.00000 0.00227 0.00629
F16 0.00000 -0.00270 -0.00463
Cu1 0.00116 -0.00280 0.00153
Cu2 -0.00116 -0.00280 0.00153
Cu3 0.00000 0.00230 -0.00544
Cu4 0.00000 0.00280 0.00481
Zn1 -0.00483 -0.00012 -0.01266
Zn2 0.00485 -0.00011 -0.01266
Zn3 -0.00001 -0.00440 0.01156
Zn4 0.00001 -0.00460 -0.01421
Cs1 -0.00005 0.00220 0.07280
Cs2 0.00000 0.00182 -0.00483
Cs3 0.00000 -0.00050 -0.00247
Cs4 0.00000 -0.00019 -0.00154

Cs3 moved by 0.00972 0.01143 -0.00002
F1 -0.00043 -0.00180 0.00058
F2 -0.00034 0.00189 -0.00016
F3 0.00290 0.00377 0.00039
F4 0.00048 0.00149 -0.00054
F5 0.01145 0.01572 0.00361
F6 -0.00103 -0.00127 -0.00277
F7 0.00106 -0.00071 -0.00183
F8 -0.00301 0.00198 0.00184
F9 -0.00119 -0.00155 0.00129
F10 0.00006 0.01718 0.00160
F11 -0.00006 0.00245 -0.00183
F12 0.00024 -0.00074 -0.00072
F13 -0.00025 -0.00076 -0.00061
F14 0.00137 -0.00053 -0.00075
F15 -0.00204 -0.00264 0.00036
F16 0.00008 -0.00139 -0.00089
Cu1 -0.00005 -0.00050 -0.00036
Cu2 0.00021 -0.00169 0.00086
Cu3 0.00200 -0.00003 -0.00260
Cu4 -0.00007 0.00044 -0.00110
Zn1 0.00103 0.01129 0.00086
Zn2 -0.00065 0.01369 -0.00235
Zn3 -0.00056 0.00069 0.00245
Zn4 0.00779 -0.00145 0.00535
Cs1 0.00015 -0.00013 0.00040
Cs2 -0.00099 0.00578 0.00048
Cs3 -0.02476 -0.05781 -0.00403
Cs4 0.00659 -0.00330 0.00046

Cs3 moved by -0.00972 -0.01143 0.00002
F1 0.00043 0.00321 0.00142
F2 -0.00001 -0.00046 0.00116
F3 -0.00286 -0.00353 -0.00008
F4 -0.00048 -0.00175 0.00018
F5 -0.01325 -0.01762 -0.00229
F6 0.00011 0.00186 0.00120
F7 -0.00014 0.00132 0.00027
F8 0.00403 -0.00262 -0.00030
F9 0.00122 0.00041 -0.00112
F10 -0.00025 -0.01503 -0.00167
F11 0.00041 -0.00105 0.00285
F12 0.00014 -0.00068 -0.00029
F13 -0.00012 -0.00067 -0.00040
F14 -0.00138 -0.00040 0.00004
F15 0.00202 0.00338 0.00045
F16 -0.00008 -0.00002 -0.00110
Cu1 0.00005 0.00049 0.00036
Cu2 -0.00021 0.00170 -0.00086
Cu3 -0.00194 -0.00220 0.00147
Cu4 0.00007 0.00181 0.00217
Zn1 -0.00098 -0.01116 -0.00083
Zn2 0.00060 -0.01380 0.00249
Zn3 0.00055 0.00011 -0.00197
Zn4 -0.00803 0.00064 -0.00593
Cs1 -0.00015 -0.00104 -0.00030
Cs2 0.00101 -0.00460 -0.00066
Cs3 0.02584 0.05823 0.00458
Cs4 -0.00657 0.00346 -0.00086

Cs3 moved by -0.00001 -0.00103 0.01496
F1 0.00000 0.00065 0.00083
F2 0.00056 0.00099 -0.00126
F3 0.00000 0.00059 0.00248
F4 0.00000 0.00099 -0.00202
F5 0.00116 0.00017 0.00313
F6 -0.00093 -0.00111 -0.00222
F7 0.00093 -0.00111 -0.00222
F8 -0.00116 0.00017 0.00313
F9 0.00000 0.00072 0.00045
F10 0.00000 0.00326 0.00065
F11 -0.00056 0.00099 -0.00126
F12 -0.00040 -0.00009 -0.00290
F13 0.00040 -0.00009 -0.00290
F14 0.00000 -0.00215 0.00257
F15 0.00000 0.00058 0.00320
F16 0.00000 -0.00144 -0.00264
Cu1 0.00008 -0.00229 0.00306
Cu2 -0.00008 -0.00229 0.00306
Cu3 0.00000 -0.00325 -0.00061
Cu4 0.00000 -0.00111 0.00567
Zn1 0.00222 -0.00127 -0.00425
Zn2 -0.00221 -0.00128 -0.00426
Zn3 -0.00001 0.00268 0.00629
Zn4 0.00000 0.00358 -0.00248
Cs1 0.00000 -0.00014 0.00276
Cs2 0.00000 0.00138 0.00132
Cs3 0.00001 -0.00040 -0.01397
Cs4 0.00000 0.00126 0.00445

Cs3 moved by 0.00001 0.00103 -0.01496
F1 0.00000 0.00078 0.00112
F2 -0.00092 0.00045 0.00219
F3 0.00000 -0.00035 -0.00209
F4 0.00000 -0.00122 0.00185
F5 -0.00199 -0.00063 -0.00156
F6 0.00000 0.00166 0.00071
F7 0.00000 0.00166 0.00071
F8 0.00199 -0.00062 -0.00155
F9 0.00000 -0.00183 -0.00022
F10 0.00000 -0.00230 -0.00088
F11 0.00092 0.00045 0.00219
F12 0.00077 -0.00137 0.00188
F13 -0.00077 -0.00137 0.00188
F14 0.00000 0.00120 -0.00318
F15 0.00000 0.00015 -0.00237
F16 0.00000 0.00001 0.00067
Cu1 -0.00005 0.00230 -0.00310
Cu2 0.00006 0.00230 -0.00310
Cu3 0.00000 0.00105 -0.00040
Cu4 0.00000 0.00328 -0.00458
Zn1 -0.00222 0.00126 0.00417
Zn2 0.00222 0.00126 0.00417
Zn3 0.00000 -0.00179 -0.00578
Zn4 0.00000 -0.00442 0.00211
Cs1 0.00000 -0.00103 -0.00267
Cs2 0.00000 -0.00020 -0.00137
Cs3 -0.00001 0.00044 0.01398
Cs4 0.00000 -0.00108 -0.00489
```

### The stretched cell

Its vectors, as rows in Å, are:

```
 6.2121   0.0028   0.0038
-0.0033   7.2516   0.0255
-0.0060  -0.6344  10.0986
```

It returned this stress in GPa, positive in tension:

```
0.4812  0.0000  0.0000
0.0000  0.4733  0.0007
0.0000  0.0007  0.4784
```

So its pressure is -0.4788 GPa from the relaxed cell's 0.0012, at a volume +1.20% from it. The largest force left on an atom is 1.4 meV/Å. Its displaced cells returned these forces in eV/Å, with the shifts in Å:

```
at rest
F1 0.00000 0.00068 0.00096
F2 -0.00023 0.00085 0.00049
F3 0.00000 0.00020 0.00028
F4 0.00000 -0.00020 -0.00028
F5 -0.00044 -0.00033 0.00083
F6 -0.00044 0.00033 -0.00083
F7 0.00044 0.00033 -0.00083
F8 0.00044 -0.00033 0.00083
F9 0.00000 -0.00050 0.00011
F10 0.00000 0.00050 -0.00011
F11 0.00023 0.00085 0.00049
F12 0.00023 -0.00085 -0.00049
F13 -0.00023 -0.00085 -0.00049
F14 0.00000 -0.00030 -0.00042
F15 0.00000 0.00030 0.00042
F16 0.00000 -0.00068 -0.00096
Cu1 0.00000 0.00000 0.00000
Cu2 0.00000 0.00000 0.00000
Cu3 0.00000 -0.00124 -0.00068
Cu4 0.00000 0.00124 0.00068
Zn1 0.00000 0.00000 0.00000
Zn2 0.00000 0.00000 0.00000
Zn3 0.00000 0.00043 0.00030
Zn4 0.00000 -0.00043 -0.00030
Cs1 0.00000 -0.00059 0.00002
Cs2 0.00000 0.00059 -0.00002
Cs3 0.00000 -0.00009 0.00024
Cs4 0.00000 0.00009 -0.00024

F1 moved by 0.00975 0.01140 0.00005
F1 -0.02053 -0.12821 0.03178
F2 -0.00602 0.01042 -0.00529
F3 -0.00399 0.00037 -0.00021
F4 0.00013 -0.00046 0.00084
F5 0.00873 0.00175 0.01389
F6 -0.00082 -0.00041 -0.00061
F7 0.00073 -0.00029 -0.00070
F8 -0.00558 -0.00189 0.00700
F9 -0.00027 -0.00081 0.00019
F10 0.00048 -0.00064 -0.00032
F11 0.00723 0.01445 -0.00696
F12 0.00182 -0.00213 0.00228
F13 -0.00090 -0.00279 0.00110
F14 0.00033 -0.00003 0.00123
F15 -0.00108 -0.00291 -0.00710
F16 0.00016 -0.00038 -0.00128
Cu1 0.00020 -0.00235 0.00185
Cu2 0.00003 -0.00307 0.00179
Cu3 0.00983 0.10209 -0.03430
Cu4 -0.00001 0.00038 -0.00045
Zn1 -0.00073 0.00316 -0.00097
Zn2 0.00060 0.00423 -0.00297
Zn3 -0.00056 0.00202 -0.00143
Zn4 0.00384 0.00589 0.00175
Cs1 0.00022 0.00161 -0.00187
Cs2 0.00646 0.00311 0.00147
Cs3 -0.00043 -0.00255 0.00004
Cs4 0.00008 -0.00056 -0.00073

F1 moved by -0.00975 -0.01140 -0.00005
F1 0.01953 0.13420 -0.03370
F2 0.00548 -0.00872 0.00624
F3 0.00416 -0.00014 0.00093
F4 -0.00013 0.00005 -0.00139
F5 -0.00947 -0.00239 -0.01195
F6 -0.00005 0.00107 -0.00105
F7 0.00014 0.00095 -0.00096
F8 0.00646 0.00117 -0.00538
F9 0.00026 -0.00020 0.00005
F10 -0.00047 0.00164 0.00011
F11 -0.00660 -0.01245 0.00778
F12 -0.00137 0.00045 -0.00331
F13 0.00042 0.00114 -0.00209
F14 -0.00032 -0.00058 -0.00205
F15 0.00108 0.00354 0.00790
F16 -0.00015 -0.00096 -0.00065
Cu1 -0.00020 0.00234 -0.00184
Cu2 -0.00003 0.00301 -0.00173
Cu3 -0.00912 -0.11116 0.03582
Cu4 0.00001 0.00212 0.00183
Zn1 0.00070 -0.00316 0.00099
Zn2 -0.00057 -0.00419 0.00295
Zn3 0.00057 -0.00116 0.00204
Zn4 -0.00396 -0.00495 -0.00159
Cs1 -0.00024 -0.00280 0.00190
Cs2 -0.00646 -0.00191 -0.00151
Cs3 0.00043 0.00238 0.00042
Cs4 -0.00008 0.00073 0.00025

F1 moved by -0.00001 -0.00094 0.01497
F1 0.00002 0.05553 -0.07683
F2 0.00048 -0.00171 -0.00094
F3 0.00000 -0.00013 -0.00665
F4 0.00000 0.00006 0.00041
F5 0.00538 0.00358 0.00623
F6 -0.00037 0.00037 0.00171
F7 0.00037 0.00037 0.00171
F8 -0.00539 0.00358 0.00622
F9 0.00000 -0.00001 0.00424
F10 0.00000 0.00039 0.00025
F11 -0.00048 -0.00171 -0.00094
F12 0.00108 0.00166 -0.00045
F13 -0.00109 0.00166 -0.00045
F14 0.00000 -0.00001 0.00147
F15 -0.00001 0.00005 0.01152
F16 0.00000 -0.00109 -0.00042
Cu1 0.00040 -0.00044 0.00070
Cu2 -0.00040 -0.00044 0.00070
Cu3 0.00001 -0.06803 0.04000
Cu4 0.00000 0.00202 -0.00027
Zn1 0.00160 -0.00030 -0.00527
Zn2 -0.00160 -0.00030 -0.00527
Zn3 0.00000 -0.00018 -0.00205
Zn4 -0.00001 0.00936 0.01351
Cs1 0.00000 -0.00524 0.00893
Cs2 0.00000 0.00107 0.00365
Cs3 0.00000 -0.00042 0.00009
Cs4 0.00000 0.00030 -0.00181

F1 moved by 0.00001 0.00094 -0.01497
F1 -0.00003 -0.05269 0.07946
F2 -0.00092 0.00339 0.00198
F3 0.00000 0.00030 0.00716
F4 0.00000 -0.00049 -0.00095
F5 -0.00620 -0.00413 -0.00456
F6 -0.00052 0.00027 -0.00339
F7 0.00052 0.00027 -0.00339
F8 0.00621 -0.00412 -0.00455
F9 0.00000 -0.00098 -0.00409
F10 0.00000 0.00061 -0.00049
F11 0.00091 0.00339 0.00198
F12 -0.00066 -0.00340 -0.00054
F13 0.00066 -0.00340 -0.00054
F14 0.00000 -0.00059 -0.00231
F15 0.00001 0.00047 -0.01051
F16 0.00000 -0.00024 -0.00149
Cu1 -0.00040 0.00048 -0.00072
Cu2 0.00040 0.00048 -0.00072
Cu3 0.00000 0.06349 -0.04142
Cu4 0.00000 0.00045 0.00162
Zn1 -0.00157 0.00028 0.00531
Zn2 0.00156 0.00028 0.00531
Zn3 0.00000 0.00106 0.00265
Zn4 0.00001 -0.00979 -0.01418
Cs1 0.00000 0.00439 -0.00967
Cs2 0.00000 0.00009 -0.00371
Cs3 0.00000 0.00025 0.00042
Cs4 0.00000 -0.00013 0.00134

F2 moved by 0.01500 0.00001 0.00001
F1 0.00090 -0.00773 0.00114
F2 -0.05736 0.01281 -0.03061
F3 0.00210 0.00936 0.00601
F4 0.00017 -0.00094 0.00011
F5 0.00008 -0.00070 0.00105
F6 -0.00094 0.00007 -0.00059
F7 0.00109 0.00004 -0.00069
F8 -0.00471 -0.00222 0.00515
F9 0.00010 -0.00026 0.00032
F10 -0.00017 0.00012 -0.00051
F11 0.02066 0.00566 -0.00493
F12 -0.00676 -0.00142 -0.00035
F13 0.00001 -0.00113 -0.00035
F14 -0.00030 0.00032 0.00097
F15 0.00006 0.00053 0.00116
F16 0.00072 0.00081 -0.00001
Cu1 0.01481 -0.00853 0.00469
Cu2 0.00186 -0.00265 0.00210
Cu3 0.00033 -0.00131 0.00019
Cu4 0.00073 0.00123 0.00079
Zn1 0.00082 0.00057 -0.00126
Zn2 -0.00088 0.00016 -0.00081
Zn3 -0.00021 0.00041 -0.00044
Zn4 0.02338 -0.00838 0.01781
Cs1 0.00183 -0.00185 -0.00121
Cs2 0.00206 0.00490 -0.00001
Cs3 -0.00038 -0.00001 0.00107
Cs4 -0.00001 0.00016 -0.00083

F2 moved by -0.01500 -0.00001 -0.00001
F1 -0.00090 0.00895 0.00079
F2 0.05500 -0.00911 0.02927
F3 -0.00212 -0.00881 -0.00537
F4 -0.00016 0.00050 -0.00065
F5 -0.00101 0.00005 0.00061
F6 0.00007 0.00058 -0.00108
F7 -0.00022 0.00061 -0.00098
F8 0.00559 0.00159 -0.00352
F9 -0.00010 -0.00074 -0.00010
F10 0.00018 0.00088 0.00030
F11 -0.01965 -0.00390 0.00584
F12 0.00726 -0.00008 -0.00075
F13 -0.00047 -0.00057 -0.00064
F14 0.00030 -0.00092 -0.00180
F15 -0.00006 0.00007 -0.00034
F16 -0.00072 -0.00214 -0.00195
Cu1 -0.01473 0.00733 -0.00400
Cu2 -0.00184 0.00257 -0.00205
Cu3 -0.00035 -0.00119 -0.00157
Cu4 -0.00071 0.00126 0.00060
Zn1 -0.00083 -0.00058 0.00126
Zn2 0.00088 -0.00016 0.00080
Zn3 0.00021 0.00046 0.00105
Zn4 -0.02204 0.00671 -0.01663
Cs1 -0.00181 0.00063 0.00120
Cs2 -0.00214 -0.00387 -0.00001
Cs3 0.00036 -0.00016 -0.00059
Cs4 0.00001 0.00002 0.00035

F2 moved by -0.00001 0.01500 0.00005
F1 -0.00292 0.01569 -0.00061
F2 0.01131 -0.17715 0.08729
F3 0.00281 -0.00479 0.00463
F4 -0.00026 0.00171 -0.00173
F5 -0.00041 -0.00097 -0.00007
F6 0.00011 0.00127 -0.00135
F7 -0.00028 0.00133 -0.00081
F8 0.00370 0.00317 -0.01149
F9 -0.00046 -0.00088 -0.00027
F10 0.00044 0.00128 -0.00116
F11 -0.00460 -0.00686 0.00518
F12 -0.00047 -0.00267 -0.00223
F13 0.00005 0.00209 -0.00102
F14 0.00071 -0.00143 -0.00286
F15 -0.00066 0.00207 0.00175
F16 0.00052 -0.00280 0.00142
Cu1 -0.01337 0.15708 -0.08000
Cu2 0.00027 0.00242 -0.00134
Cu3 0.00195 -0.00292 -0.00047
Cu4 -0.00129 0.00297 0.00083
Zn1 -0.00007 -0.00237 0.00338
Zn2 0.00001 -0.00072 0.00136
Zn3 0.00045 -0.00222 0.00124
Zn4 0.00104 0.00807 -0.00043
Cs1 -0.00073 0.00021 -0.00032
Cs2 0.00253 0.00464 -0.00190
Cs3 -0.00037 0.00173 0.00054
Cs4 0.00000 0.00003 0.00044

F2 moved by 0.00001 -0.01500 -0.00005
F1 0.00303 -0.01455 0.00260
F2 -0.01052 0.16797 -0.07897
F3 -0.00280 0.00506 -0.00406
F4 0.00025 -0.00214 0.00116
F5 -0.00049 0.00036 0.00173
F6 -0.00098 -0.00061 -0.00034
F7 0.00116 -0.00068 -0.00087
F8 -0.00281 -0.00374 0.01317
F9 0.00046 -0.00012 0.00047
F10 -0.00044 -0.00028 0.00096
F11 0.00491 0.00851 -0.00412
F12 0.00086 0.00116 0.00093
F13 -0.00052 -0.00377 0.00002
F14 -0.00071 0.00083 0.00202
F15 0.00066 -0.00147 -0.00092
F16 -0.00053 0.00149 -0.00337
Cu1 0.01213 -0.14569 0.07259
Cu2 -0.00027 -0.00236 0.00130
Cu3 -0.00194 0.00052 -0.00095
Cu4 0.00131 -0.00049 0.00057
Zn1 0.00007 0.00235 -0.00335
Zn2 -0.00001 0.00070 -0.00135
Zn3 -0.00041 0.00307 -0.00058
Zn4 -0.00077 -0.00906 0.00008
Cs1 0.00079 -0.00145 0.00029
Cs2 -0.00279 -0.00388 0.00192
Cs3 0.00035 -0.00187 -0.00002
Cs4 0.00000 0.00015 -0.00090

F2 moved by -0.00001 -0.00094 0.01497
F1 0.00143 -0.00892 -0.00096
F2 -0.03148 0.09321 -0.09797
F3 0.00598 0.01465 0.00602
F4 0.00025 -0.00219 0.00185
F5 -0.00028 -0.00107 0.00121
F6 -0.00080 0.00000 0.00131
F7 0.00055 0.00025 0.00163
F8 -0.00489 -0.01063 0.02001
F9 0.00090 -0.00028 0.00293
F10 -0.00085 0.00035 0.00083
F11 0.00589 0.00601 -0.00806
F12 0.00047 -0.00213 -0.00663
F13 -0.00039 -0.00156 -0.00096
F14 -0.00118 0.00073 0.00397
F15 0.00072 -0.00033 0.00102
F16 0.00087 0.00234 -0.00088
Cu1 0.00754 -0.08212 0.05955
Cu2 -0.00056 -0.00249 0.00202
Cu3 0.00009 -0.00288 0.00185
Cu4 0.00230 0.00130 -0.00018
Zn1 0.00041 0.00329 -0.00703
Zn2 -0.00030 0.00077 -0.00404
Zn3 0.00001 0.00020 -0.00186
Zn4 0.01400 -0.00780 0.02102
Cs1 -0.00176 0.00109 0.00376
Cs2 -0.00022 0.00045 0.00401
Cs3 0.00139 -0.00217 -0.00176
Cs4 -0.00007 -0.00009 -0.00266

F2 moved by 0.00001 0.00094 -0.01497
F1 -0.00142 0.01023 0.00284
F2 0.02955 -0.09484 0.09837
F3 -0.00582 -0.01402 -0.00534
F4 -0.00025 0.00178 -0.00239
F5 -0.00064 0.00043 0.00039
F6 -0.00008 0.00065 -0.00297
F7 0.00034 0.00040 -0.00329
F8 0.00567 0.00969 -0.01784
F9 -0.00088 -0.00072 -0.00270
F10 0.00084 0.00064 -0.00106
F11 -0.00550 -0.00431 0.00901
F12 -0.00004 0.00073 0.00572
F13 -0.00007 -0.00015 -0.00001
F14 0.00117 -0.00133 -0.00478
F15 -0.00070 0.00092 -0.00020
F16 -0.00089 -0.00370 -0.00105
Cu1 -0.00795 0.08623 -0.06079
Cu2 0.00056 0.00252 -0.00203
Cu3 -0.00012 0.00034 -0.00319
Cu4 -0.00231 0.00119 0.00151
Zn1 -0.00041 -0.00325 0.00698
Zn2 0.00030 -0.00077 0.00405
Zn3 0.00000 0.00066 0.00246
Zn4 -0.01214 0.00610 -0.02018
Cs1 0.00189 -0.00242 -0.00391
Cs2 0.00023 0.00072 -0.00403
Cs3 -0.00139 0.00199 0.00228
Cs4 0.00006 0.00026 0.00216

F3 moved by 0.00975 0.01140 0.00005
F1 -0.00416 0.00102 0.00072
F2 0.00799 -0.00112 0.01501
F3 -0.01450 -0.15973 0.03083
F4 0.00011 0.00014 -0.00141
F5 -0.00805 0.00751 -0.00408
F6 -0.00046 0.00052 -0.00099
F7 0.00044 0.00058 -0.00097
F8 0.01078 0.01391 -0.00694
F9 -0.00029 0.00081 -0.00068
F10 0.00058 0.00199 -0.00002
F11 -0.00532 -0.00471 0.00723
F12 -0.00021 0.00045 -0.00176
F13 0.00043 0.00078 -0.00206
F14 0.00028 -0.00044 -0.00227
F15 -0.00166 0.01256 0.01108
F16 0.00013 -0.00091 -0.00076
Cu1 -0.00029 0.00386 -0.00182
Cu2 0.00032 0.00195 -0.00170
Cu3 0.00857 0.10428 -0.05195
Cu4 -0.00005 0.00168 0.00199
Zn1 0.00180 -0.00552 0.00329
Zn2 -0.00181 -0.00464 0.00178
Zn3 -0.00022 -0.00029 0.00150
Zn4 0.00384 0.02289 0.00435
Cs1 0.00022 -0.00110 -0.00033
Cs2 -0.00071 -0.00172 -0.00156
Cs3 0.00175 0.00355 0.00086
Cs4 0.00050 0.00170 0.00067

F3 moved by -0.00975 -0.01140 -0.00005
F1 0.00399 0.00052 0.00106
F2 -0.00858 0.00280 -0.01430
F3 0.01550 0.15694 -0.02587
F4 -0.00011 -0.00055 0.00087
F5 0.00725 -0.00815 0.00577
F6 -0.00042 0.00012 -0.00067
F7 0.00043 0.00007 -0.00068
F8 -0.01018 -0.01496 0.00879
F9 0.00030 -0.00180 0.00091
F10 -0.00060 -0.00100 -0.00019
F11 0.00576 0.00647 -0.00620
F12 0.00068 -0.00214 0.00077
F13 -0.00089 -0.00248 0.00107
F14 -0.00029 -0.00016 0.00146
F15 0.00161 -0.01184 -0.01012
F16 -0.00013 -0.00042 -0.00116
Cu1 0.00031 -0.00388 0.00186
Cu2 -0.00032 -0.00194 0.00170
Cu3 -0.00933 -0.10081 0.04716
Cu4 0.00004 0.00081 -0.00063
Zn1 -0.00180 0.00556 -0.00336
Zn2 0.00182 0.00464 -0.00179
Zn3 0.00022 0.00116 -0.00091
Zn4 -0.00352 -0.02648 -0.00602
Cs1 -0.00022 -0.00007 0.00038
Cs2 0.00072 0.00290 0.00154
Cs3 -0.00174 -0.00376 -0.00032
Cs4 -0.00050 -0.00154 -0.00114

F3 moved by -0.00001 -0.00094 0.01497
F1 0.00000 0.00007 -0.00594
F2 0.00483 0.00542 0.00552
F3 0.00002 0.04928 -0.07440
F4 0.00000 -0.00174 0.00262
F5 0.00103 -0.00414 -0.00209
F6 -0.00138 0.00070 0.00122
F7 0.00138 0.00070 0.00122
F8 -0.00102 -0.00414 -0.00209
F9 0.00000 -0.00151 0.00154
F10 0.00000 0.00117 -0.00065
F11 -0.00484 0.00542 0.00551
F12 0.00066 -0.00243 0.00167
F13 -0.00066 -0.00243 0.00167
F14 0.00000 -0.00016 0.00174
F15 0.00000 0.00534 -0.00112
F16 0.00000 0.00081 -0.00020
Cu1 0.00084 0.00173 0.00062
Cu2 -0.00084 0.00173 0.00062
Cu3 0.00000 -0.07485 0.05417
Cu4 0.00000 0.00146 -0.00235
Zn1 0.00135 0.00028 -0.00151
Zn2 -0.00135 0.00028 -0.00151
Zn3 0.00000 0.00075 -0.00389
Zn4 -0.00002 0.01725 0.01811
Cs1 0.00000 -0.00100 -0.00238
Cs2 0.00000 0.00060 0.00231
Cs3 0.00000 -0.00006 0.00243
Cs4 0.00000 -0.00054 -0.00273

F3 moved by 0.00001 0.00094 -0.01497
F1 -0.00001 0.00155 0.00794
F2 -0.00539 -0.00384 -0.00462
F3 -0.00002 -0.05189 0.07544
F4 0.00000 0.00134 -0.00316
F5 -0.00195 0.00353 0.00365
F6 0.00049 -0.00004 -0.00287
F7 -0.00049 -0.00004 -0.00288
F8 0.00195 0.00353 0.00365
F9 0.00000 0.00048 -0.00133
F10 0.00000 -0.00016 0.00042
F11 0.00540 -0.00383 -0.00461
F12 -0.00020 0.00071 -0.00262
F13 0.00020 0.00071 -0.00262
F14 0.00000 -0.00045 -0.00258
F15 0.00000 -0.00464 0.00190
F16 0.00000 -0.00215 -0.00171
Cu1 -0.00086 -0.00172 -0.00066
Cu2 0.00086 -0.00172 -0.00066
Cu3 0.00000 0.07553 -0.05604
Cu4 0.00000 0.00104 0.00369
Zn1 -0.00133 -0.00030 0.00155
Zn2 0.00133 -0.00030 0.00155
Zn3 0.00000 0.00011 0.00446
Zn4 0.00002 -0.01843 -0.01844
Cs1 0.00000 -0.00017 0.00240
Cs2 0.00000 0.00057 -0.00236
Cs3 0.00000 -0.00011 -0.00191
Cs4 0.00000 0.00070 0.00248

F5 moved by 0.01500 0.00001 0.00001
F1 0.00237 0.01057 0.00735
F2 0.00035 0.00089 0.00069
F3 0.00218 -0.01168 0.00102
F4 -0.00001 -0.00018 0.00066
F5 -0.10276 0.01428 -0.04856
F6 0.00039 0.00022 -0.00023
F7 -0.00032 0.00016 -0.00020
F8 0.02422 0.00273 -0.00592
F9 0.00115 0.00033 -0.00532
F10 0.00667 -0.00495 0.00198
F11 -0.00491 -0.00243 0.00558
F12 0.00089 -0.00159 -0.00043
F13 -0.00074 -0.00140 -0.00017
F14 0.00612 0.00021 0.00722
F15 0.00124 0.00470 -0.00231
F16 -0.00007 -0.00023 -0.00100
Cu1 -0.00024 0.00058 -0.00058
Cu2 -0.00005 0.00117 -0.00067
Cu3 0.00025 -0.00177 -0.00085
Cu4 0.00001 0.00084 -0.00095
Zn1 -0.00817 -0.00269 0.00257
Zn2 0.00684 0.00140 -0.00188
Zn3 -0.00001 0.00070 -0.00051
Zn4 0.05554 -0.01836 0.04310
Cs1 -0.00005 -0.00084 -0.00082
Cs2 0.00274 -0.00290 -0.00255
Cs3 0.00632 0.00941 0.00251
Cs4 0.00002 0.00081 0.00026

F5 moved by -0.01500 -0.00001 -0.00001
F1 -0.00236 -0.00931 -0.00551
F2 -0.00075 0.00079 0.00032
F3 -0.00218 0.01220 -0.00046
F4 0.00001 -0.00020 -0.00121
F5 0.10549 -0.01701 0.05452
F6 -0.00126 0.00044 -0.00144
F7 0.00119 0.00049 -0.00146
F8 -0.02379 -0.00344 0.00770
F9 -0.00103 -0.00137 0.00555
F10 -0.00671 0.00586 -0.00212
F11 0.00539 0.00412 -0.00458
F12 -0.00042 -0.00013 -0.00056
F13 0.00027 -0.00032 -0.00081
F14 -0.00615 -0.00084 -0.00794
F15 -0.00114 -0.00409 0.00320
F16 0.00007 -0.00113 -0.00092
Cu1 0.00024 -0.00057 0.00058
Cu2 0.00005 -0.00116 0.00066
Cu3 -0.00025 -0.00071 -0.00051
Cu4 -0.00001 0.00163 0.00230
Zn1 0.00811 0.00275 -0.00267
Zn2 -0.00679 -0.00115 0.00155
Zn3 0.00001 0.00016 0.00112
Zn4 -0.05918 0.01927 -0.04784
Cs1 0.00005 -0.00034 0.00087
Cs2 -0.00264 0.00396 0.00238
Cs3 -0.00615 -0.00927 -0.00198
Cs4 -0.00003 -0.00063 -0.00074

F5 moved by -0.00001 0.01500 0.00005
F1 0.00276 0.00112 0.00485
F2 -0.00061 0.00018 -0.00031
F3 -0.00514 0.01494 -0.00271
F4 0.00004 0.00010 0.00013
F5 0.01473 -0.07634 0.05124
F6 -0.00033 0.00146 -0.00246
F7 0.00027 0.00113 -0.00196
F8 -0.00253 -0.00600 0.00339
F9 0.00472 -0.00480 -0.00373
F10 -0.01315 0.01251 -0.00078
F11 0.00210 0.00425 -0.00941
F12 -0.00006 0.00015 -0.00049
F13 0.00002 0.00009 -0.00075
F14 -0.00395 -0.00492 -0.00345
F15 0.01079 0.01199 -0.00023
F16 0.00009 -0.00157 -0.00096
Cu1 0.00009 -0.00099 0.00058
Cu2 -0.00012 -0.00257 0.00119
Cu3 -0.00082 -0.00731 -0.00125
Cu4 -0.00002 0.00215 0.00153
Zn1 -0.00051 0.00346 0.00093
Zn2 -0.00076 0.02607 -0.02599
Zn3 0.00011 -0.00085 0.00133
Zn4 -0.01585 0.01169 -0.01379
Cs1 0.00008 -0.00012 0.00096
Cs2 -0.00259 0.00443 0.00238
Cs3 0.01021 0.01138 0.00145
Cs4 0.00041 -0.00162 -0.00169

F5 moved by 0.00001 -0.01500 -0.00005
F1 -0.00279 0.00035 -0.00296
F2 0.00014 0.00151 0.00128
F3 0.00499 -0.01434 0.00316
F4 -0.00004 -0.00049 -0.00067
F5 -0.01626 0.07662 -0.05167
F6 -0.00055 -0.00080 0.00081
F7 0.00060 -0.00043 0.00028
F8 0.00357 0.00535 -0.00179
F9 -0.00468 0.00383 0.00389
F10 0.01340 -0.01165 0.00062
F11 -0.00168 -0.00263 0.01037
F12 0.00052 -0.00186 -0.00048
F13 -0.00048 -0.00179 -0.00023
F14 0.00391 0.00433 0.00257
F15 -0.01102 -0.01157 0.00115
F16 -0.00009 0.00022 -0.00096
Cu1 -0.00009 0.00100 -0.00058
Cu2 0.00011 0.00259 -0.00118
Cu3 0.00082 0.00478 -0.00006
Cu4 0.00002 0.00034 -0.00017
Zn1 0.00049 -0.00358 -0.00093
Zn2 0.00094 -0.02721 0.02831
Zn3 -0.00011 0.00171 -0.00075
Zn4 0.01572 -0.01286 0.01308
Cs1 -0.00009 -0.00105 -0.00093
Cs2 0.00268 -0.00330 -0.00252
Cs3 -0.00964 -0.01088 -0.00083
Cs4 -0.00041 0.00181 0.00118

F5 moved by -0.00001 -0.00094 0.01497
F1 0.00492 0.01309 0.00688
F2 0.00003 -0.00004 0.00094
F3 0.00259 -0.00913 -0.00290
F4 0.00001 -0.00043 0.00173
F5 -0.05132 0.05753 -0.12367
F6 -0.00105 -0.00140 0.00228
F7 0.00107 -0.00082 0.00164
F8 0.00750 0.00267 -0.00934
F9 -0.01458 0.00047 0.01386
F10 0.00994 -0.00774 -0.00476
F11 -0.00420 -0.01161 0.01904
F12 0.00039 -0.00088 0.00196
F13 -0.00050 -0.00141 0.00163
F14 0.01377 0.00309 0.01173
F15 -0.00820 -0.00896 -0.00493
F16 -0.00008 -0.00039 0.00160
Cu1 -0.00034 0.00099 -0.00113
Cu2 0.00033 0.00452 -0.00227
Cu3 0.00011 -0.00252 0.00334
Cu4 0.00002 0.00070 -0.00404
Zn1 0.00059 0.00132 0.00469
Zn2 0.00192 -0.02843 0.04421
Zn3 -0.00028 0.00149 -0.00548
Zn4 0.03928 -0.01451 0.04079
Cs1 -0.00013 -0.00058 -0.00544
Cs2 -0.00320 0.00299 0.00643
Cs3 0.00073 0.00163 0.00294
Cs4 0.00066 -0.00165 -0.00171

F5 moved by 0.00001 0.00094 -0.01497
F1 -0.00502 -0.01194 -0.00500
F2 -0.00046 0.00169 0.00013
F3 -0.00258 0.00950 0.00353
F4 -0.00001 0.00002 -0.00229
F5 0.05327 -0.05565 0.12374
F6 0.00017 0.00203 -0.00395
F7 -0.00020 0.00152 -0.00340
F8 -0.00652 -0.00329 0.01097
F9 0.01422 -0.00145 -0.01334
F10 -0.00987 0.00867 0.00444
F11 0.00472 0.01358 -0.01850
F12 0.00007 -0.00080 -0.00296
F13 0.00004 -0.00026 -0.00262
F14 -0.01344 -0.00363 -0.01233
F15 0.00815 0.00953 0.00567
F16 0.00008 -0.00094 -0.00353
Cu1 0.00033 -0.00097 0.00112
Cu2 -0.00033 -0.00456 0.00227
Cu3 -0.00012 0.00004 -0.00477
Cu4 -0.00002 0.00178 0.00540
Zn1 -0.00059 -0.00129 -0.00455
Zn2 -0.00159 0.02494 -0.04041
Zn3 0.00028 -0.00062 0.00610
Zn4 -0.04268 0.01479 -0.04322
Cs1 0.00013 -0.00059 0.00548
Cs2 0.00342 -0.00201 -0.00675
Cs3 -0.00080 -0.00187 -0.00248
Cs4 -0.00066 0.00181 0.00126

F9 moved by 0.00975 0.01140 0.00005
F1 -0.00027 0.00037 0.00131
F2 0.00002 0.00025 0.00121
F3 -0.00030 0.00151 -0.00040
F4 0.00059 0.00129 0.00033
F5 0.00089 -0.00058 -0.00777
F6 0.00786 0.01798 -0.01227
F7 0.00065 0.00095 -0.00065
F8 0.00054 -0.00667 0.01056
F9 -0.05765 -0.06865 -0.02186
F10 0.00115 0.00018 -0.00002
F11 0.00011 0.00084 0.00010
F12 -0.00017 0.00003 -0.00108
F13 -0.00005 -0.00052 -0.00003
F14 0.01930 -0.00397 -0.00166
F15 -0.00950 0.01555 0.01353
F16 0.00047 -0.00181 -0.00111
Cu1 -0.00021 -0.00007 -0.00039
Cu2 0.00016 -0.00002 -0.00028
Cu3 -0.00002 -0.00246 -0.00260
Cu4 -0.00082 0.00218 0.00000
Zn1 0.03369 0.02413 0.01785
Zn2 0.00438 0.00637 0.00118
Zn3 -0.00384 -0.00167 0.00261
Zn4 0.00370 0.00050 0.00059
Cs1 0.00076 0.00095 -0.00281
Cs2 -0.00054 0.00070 -0.00042
Cs3 -0.00125 -0.00105 0.00115
Cs4 0.00035 0.01371 0.00293

F9 moved by -0.00975 -0.01140 -0.00005
F1 0.00027 0.00098 0.00060
F2 -0.00047 0.00142 -0.00022
F3 0.00030 -0.00110 0.00094
F4 -0.00059 -0.00171 -0.00087
F5 -0.00180 -0.00017 0.00947
F6 -0.00905 -0.01774 0.01091
F7 0.00015 -0.00013 -0.00112
F8 0.00039 0.00608 -0.00894
F9 0.06200 0.06934 0.02446
F10 -0.00109 0.00087 -0.00018
F11 0.00034 0.00083 0.00090
F12 0.00064 -0.00171 0.00012
F13 -0.00040 -0.00114 -0.00095
F14 -0.01937 0.00337 0.00082
F15 0.00978 -0.01509 -0.01293
F16 -0.00048 0.00048 -0.00081
Cu1 0.00021 0.00009 0.00038
Cu2 -0.00016 0.00002 0.00027
Cu3 0.00002 -0.00004 0.00123
Cu4 0.00080 0.00032 0.00136
Zn1 -0.03772 -0.02629 -0.02037
Zn2 -0.00452 -0.00636 -0.00110
Zn3 0.00394 0.00251 -0.00204
Zn4 -0.00371 -0.00134 -0.00123
Cs1 -0.00074 -0.00210 0.00285
Cs2 0.00055 0.00046 0.00037
Cs3 0.00123 0.00088 -0.00065
Cs4 -0.00049 -0.01277 -0.00327

F9 moved by -0.00001 -0.00094 0.01497
F1 0.00000 0.00077 0.00513
F2 -0.00004 0.00051 0.00327
F3 0.00000 -0.00096 0.00171
F4 0.00000 -0.00020 -0.00087
F5 -0.00583 -0.00390 0.01405
F6 -0.00280 -0.00108 -0.00508
F7 0.00281 -0.00108 -0.00508
F8 0.00581 -0.00390 0.01406
F9 0.00005 -0.02410 -0.06896
F10 0.00000 0.00065 -0.00126
F11 0.00004 0.00051 0.00327
F12 -0.00016 -0.00197 0.00040
F13 0.00016 -0.00197 0.00040
F14 0.00000 -0.00218 -0.00579
F15 -0.00001 0.01815 0.00935
F16 0.00000 -0.00089 -0.00061
Cu1 -0.00038 0.00062 -0.00101
Cu2 0.00038 0.00062 -0.00101
Cu3 0.00000 -0.00129 -0.00409
Cu4 0.00000 0.00048 0.00144
Zn1 0.01671 0.00970 0.02041
Zn2 -0.01675 0.00969 0.02039
Zn3 0.00000 0.00157 0.00074
Zn4 0.00001 0.00156 -0.00976
Cs1 -0.00001 -0.00375 0.01105
Cs2 0.00000 0.00014 -0.00369
Cs3 0.00000 0.00155 0.00065
Cs4 0.00000 0.00076 0.00089

F9 moved by 0.00001 0.00094 -0.01497
F1 0.00000 0.00055 -0.00315
F2 -0.00043 0.00121 -0.00228
F3 0.00000 0.00137 -0.00114
F4 0.00000 -0.00018 0.00029
F5 0.00515 0.00327 -0.01259
F6 0.00195 0.00179 0.00328
F7 -0.00196 0.00179 0.00327
F8 -0.00513 0.00326 -0.01259
F9 -0.00005 0.02471 0.06895
F10 0.00000 0.00037 0.00109
F11 0.00043 0.00121 -0.00228
F12 0.00060 0.00026 -0.00139
F13 -0.00060 0.00026 -0.00139
F14 0.00000 0.00152 0.00491
F15 0.00001 -0.01776 -0.00849
F16 0.00000 -0.00048 -0.00134
Cu1 0.00038 -0.00063 0.00101
Cu2 -0.00038 -0.00063 0.00101
Cu3 0.00000 -0.00118 0.00269
Cu4 0.00000 0.00199 -0.00002
Zn1 -0.01747 -0.01022 -0.02044
Zn2 0.01750 -0.01021 -0.02042
Zn3 0.00000 -0.00071 -0.00004
Zn4 0.00000 -0.00245 0.00913
Cs1 0.00001 0.00230 -0.01011
Cs2 0.00000 0.00104 0.00362
Cs3 0.00000 -0.00172 -0.00019
Cs4 0.00000 -0.00073 -0.00140

F14 moved by 0.00975 0.01140 0.00005
F1 0.00033 0.00095 0.00121
F2 0.00005 0.00044 0.00050
F3 0.00028 0.00006 0.00037
F4 -0.00167 0.01208 0.00437
F5 0.00397 -0.00641 0.01186
F6 -0.00299 0.00223 -0.00247
F7 0.00448 0.01620 -0.01206
F8 0.00400 -0.00130 -0.00550
F9 0.01925 -0.00417 -0.00152
F10 -0.00950 0.01573 0.01441
F11 -0.00044 -0.00047 0.00196
F12 0.00044 0.00007 -0.00045
F13 -0.00036 0.00092 -0.00130
F14 -0.04485 -0.05781 -0.02110
F15 0.00162 0.00101 0.00143
F16 -0.00108 -0.00388 -0.00132
Cu1 -0.00038 -0.00033 -0.00028
Cu2 0.00059 -0.00058 -0.00078
Cu3 0.00001 -0.00206 -0.00175
Cu4 0.00182 0.00350 -0.00044
Zn1 0.00183 0.00895 0.00174
Zn2 0.02400 0.02107 0.00960
Zn3 0.00327 -0.00533 0.00466
Zn4 -0.00358 0.00078 -0.00152
Cs1 -0.00099 0.00017 0.00132
Cs2 0.00053 0.00091 -0.00139
Cs3 0.00140 0.00017 -0.00123
Cs4 -0.00203 -0.00289 -0.00032

F14 moved by -0.00975 -0.01140 -0.00005
F1 -0.00033 0.00038 0.00072
F2 -0.00051 0.00126 0.00047
F3 -0.00028 0.00036 0.00016
F4 0.00160 -0.01236 -0.00475
F5 -0.00484 0.00582 -0.01029
F6 0.00212 -0.00146 0.00073
F7 -0.00373 -0.01596 0.01068
F8 -0.00316 0.00057 0.00719
F9 -0.01943 0.00317 0.00175
F10 0.00979 -0.01490 -0.01487
F11 0.00090 0.00217 -0.00099
F12 0.00002 -0.00177 -0.00053
F13 -0.00010 -0.00263 0.00035
F14 0.04866 0.05957 0.02216
F15 -0.00158 -0.00036 -0.00058
F16 0.00109 0.00262 -0.00065
Cu1 0.00039 0.00035 0.00029
Cu2 -0.00060 0.00059 0.00078
Cu3 0.00000 -0.00044 0.00038
Cu4 -0.00181 -0.00100 0.00183
Zn1 -0.00195 -0.00884 -0.00168
Zn2 -0.02754 -0.02342 -0.01147
Zn3 -0.00336 0.00615 -0.00410
Zn4 0.00360 -0.00163 0.00092
Cs1 0.00101 -0.00135 -0.00130
Cs2 -0.00054 0.00026 0.00135
Cs3 -0.00141 -0.00021 0.00162
Cs4 0.00200 0.00304 -0.00017

F14 moved by -0.00001 -0.00094 0.01497
F1 0.00000 0.00279 0.00297
F2 0.00112 -0.00155 0.00467
F3 0.00000 -0.00225 0.00228
F4 -0.00001 0.01282 -0.00132
F5 0.00700 -0.00308 0.01242
F6 0.00260 -0.00105 -0.00571
F7 -0.00259 -0.00106 -0.00571
F8 -0.00701 -0.00309 0.01241
F9 0.00000 -0.00184 -0.00523
F10 -0.00001 0.01649 0.00870
F11 -0.00113 -0.00155 0.00467
F12 0.00097 0.00040 0.00022
F13 -0.00097 0.00040 0.00022
F14 0.00005 -0.02354 -0.06332
F15 0.00000 0.00158 0.00022
F16 0.00000 -0.01042 0.00961
Cu1 -0.00160 0.00001 -0.00248
Cu2 0.00161 0.00001 -0.00248
Cu3 0.00000 -0.00157 -0.00335
Cu4 -0.00001 0.00340 0.00864
Zn1 -0.00635 0.00448 0.01490
Zn2 0.00633 0.00448 0.01490
Zn3 0.00000 0.00210 0.00162
Zn4 0.00000 0.00223 -0.00851
Cs1 0.00000 0.00002 -0.00058
Cs2 0.00000 0.00036 -0.00565
Cs3 0.00000 -0.00079 0.00337
Cs4 0.00000 0.00020 0.00251

F14 moved by 0.00001 0.00094 -0.01497
F1 0.00000 -0.00146 -0.00104
F2 -0.00157 0.00321 -0.00365
F3 0.00000 0.00266 -0.00171
F4 0.00001 -0.01303 0.00070
F5 -0.00804 0.00242 -0.01087
F6 -0.00345 0.00178 0.00390
F7 0.00345 0.00178 0.00391
F8 0.00805 0.00242 -0.01086
F9 0.00000 0.00080 0.00540
F10 0.00001 -0.01570 -0.00889
F11 0.00157 0.00321 -0.00365
F12 -0.00050 -0.00205 -0.00123
F13 0.00050 -0.00205 -0.00123
F14 -0.00005 0.02304 0.06167
F15 0.00000 -0.00094 0.00067
F16 0.00000 0.00883 -0.01123
Cu1 0.00157 -0.00003 0.00246
Cu2 -0.00157 -0.00004 0.00245
Cu3 0.00000 -0.00093 0.00194
Cu4 0.00000 -0.00044 -0.00615
Zn1 0.00673 -0.00480 -0.01488
Zn2 -0.00670 -0.00480 -0.01489
Zn3 0.00000 -0.00123 -0.00090
Zn4 0.00000 -0.00309 0.00787
Cs1 0.00000 -0.00118 0.00067
Cs2 0.00000 0.00083 0.00558
Cs3 0.00000 0.00079 -0.00307
Cs4 0.00000 -0.00001 -0.00298

Cu1 moved by 0.01500 0.00001 0.00001
F1 0.00018 0.00073 0.00138
F2 0.01446 -0.01170 0.00738
F3 0.00002 -0.00016 0.00109
F4 0.00001 -0.00066 0.00056
F5 -0.00068 -0.00024 0.00050
F6 -0.00048 0.00046 -0.00119
F7 0.00020 0.00041 -0.00116
F8 0.00038 -0.00022 0.00055
F9 -0.00003 -0.00074 -0.00028
F10 -0.00004 0.00025 -0.00050
F11 0.00210 0.00058 0.00103
F12 0.01507 -0.01374 0.00655
F13 0.00160 -0.00112 0.00005
F14 0.00016 -0.00093 -0.00203
F15 0.00017 -0.00034 -0.00123
F16 0.00016 -0.00050 -0.00057
Cu1 -0.02516 0.03428 -0.00868
Cu2 -0.00990 0.00025 -0.00313
Cu3 -0.00056 -0.00164 -0.00217
Cu4 -0.00061 0.00081 -0.00085
Zn1 -0.00051 0.00040 0.00105
Zn2 0.00050 0.00046 0.00107
Zn3 0.00107 -0.00164 0.00168
Zn4 0.00088 -0.00250 0.00099
Cs1 0.00038 -0.00169 -0.00116
Cs2 0.00043 -0.00049 -0.00122
Cs3 0.00011 -0.00025 0.00039
Cs4 0.00009 -0.00007 -0.00009

Cu1 moved by -0.00001 0.01500 0.00005
F1 0.00054 -0.00283 0.00027
F2 -0.00754 0.14645 -0.07029
F3 0.00147 0.00401 0.00225
F4 0.00149 0.00362 0.00170
F5 0.00014 -0.00133 0.00175
F6 -0.00160 -0.00227 0.00355
F7 0.00101 -0.00067 0.00008
F8 -0.00073 -0.00292 0.00521
F9 -0.00005 -0.00057 0.00073
F10 -0.00005 0.00043 0.00051
F11 0.00283 0.00322 -0.00185
F12 -0.00840 0.15630 -0.07914
F13 0.00238 0.00156 -0.00286
F14 0.00019 -0.00091 -0.00045
F15 0.00019 -0.00031 0.00040
F16 0.00053 -0.00423 -0.00164
Cu1 0.03435 -0.32200 0.16323
Cu2 -0.00024 -0.00408 0.00322
Cu3 -0.00265 -0.00287 -0.00105
Cu4 -0.00267 -0.00040 0.00029
Zn1 -0.00022 0.00260 -0.00329
Zn2 0.00030 0.00138 -0.00160
Zn3 -0.01117 0.00732 -0.01110
Zn4 -0.01109 0.00639 -0.01162
Cs1 -0.00035 0.00682 0.00315
Cs2 -0.00041 0.00805 0.00317
Cs3 0.00088 -0.00146 -0.00206
Cs4 0.00088 -0.00129 -0.00254

Cu1 moved by -0.00001 -0.00094 0.01497
F1 0.00004 0.00321 0.00188
F2 0.00486 -0.08739 0.06116
F3 -0.00019 -0.00235 0.00067
F4 -0.00021 -0.00277 0.00007
F5 -0.00105 0.00032 -0.00032
F6 0.00031 0.00168 -0.00332
F7 -0.00017 0.00097 -0.00198
F8 0.00117 0.00102 -0.00162
F9 -0.00008 -0.00092 -0.00097
F10 -0.00008 0.00008 -0.00119
F11 -0.00200 -0.00061 0.00257
F12 0.00481 -0.08411 0.05896
F13 -0.00247 -0.00234 0.00161
F14 0.00037 -0.00094 -0.00292
F15 0.00037 -0.00035 -0.00210
F16 0.00003 0.00195 -0.00007
Cu1 -0.01081 0.18336 -0.13245
Cu2 0.00313 0.00347 -0.00085
Cu3 -0.00418 -0.00115 -0.00206
Cu4 -0.00416 0.00127 -0.00076
Zn1 -0.00066 -0.00066 0.00340
Zn2 0.00062 -0.00001 0.00286
Zn3 0.00692 -0.00495 0.00780
Zn4 0.00689 -0.00587 0.00714
Cs1 -0.00080 -0.00246 -0.00177
Cs2 -0.00078 -0.00129 -0.00183
Cs3 -0.00094 0.00033 0.00330
Cs4 -0.00092 0.00051 0.00279

Cu3 moved by 0.00975 0.01140 0.00005
F1 0.00892 0.11081 -0.04400
F2 -0.00006 0.00080 -0.00068
F3 0.00952 0.09958 -0.04850
F4 -0.00004 0.00023 -0.00009
F5 -0.00066 -0.00545 -0.00038
F6 -0.00013 0.00103 -0.00121
F7 0.00015 0.00101 -0.00119
F8 0.00099 -0.00437 -0.00046
F9 -0.00002 -0.00171 -0.00001
F10 -0.00081 0.00143 -0.00062
F11 0.00051 -0.00167 -0.00097
F12 0.00070 -0.00040 0.00111
F13 0.00025 0.00129 -0.00181
F14 0.00000 -0.00111 -0.00072
F15 0.00180 0.00252 0.00211
F16 -0.00001 -0.00154 -0.00042
Cu1 -0.00074 -0.00299 -0.00288
Cu2 -0.00004 0.00047 0.00277
Cu3 -0.02650 -0.23414 0.09258
Cu4 -0.00013 0.00196 0.00081
Zn1 -0.00209 0.00139 0.00173
Zn2 0.00220 0.00179 0.00282
Zn3 -0.00006 -0.00053 -0.00001
Zn4 0.00030 0.02657 0.00679
Cs1 -0.00007 0.00023 -0.00248
Cs2 0.00428 0.00248 -0.00108
Cs3 0.00181 0.00096 -0.00124
Cs4 -0.00007 -0.00062 -0.00197

Cu3 moved by -0.00975 -0.01140 -0.00005
F1 -0.01004 -0.10248 0.04251
F2 -0.00043 0.00087 0.00162
F3 -0.00837 -0.10552 0.05280
F4 0.00005 -0.00065 -0.00044
F5 -0.00019 0.00479 0.00204
F6 -0.00076 -0.00038 -0.00043
F7 0.00074 -0.00036 -0.00045
F8 -0.00014 0.00372 0.00213
F9 0.00002 0.00072 0.00025
F10 0.00081 -0.00043 0.00040
F11 -0.00002 0.00345 0.00192
F12 -0.00021 -0.00133 -0.00204
F13 -0.00071 -0.00303 0.00084
F14 0.00000 0.00052 -0.00011
F15 -0.00182 -0.00195 -0.00111
F16 0.00001 0.00021 -0.00150
Cu1 0.00065 0.00295 0.00284
Cu2 0.00009 -0.00049 -0.00281
Cu3 0.02643 0.23122 -0.09437
Cu4 0.00013 0.00052 0.00054
Zn1 0.00214 -0.00142 -0.00177
Zn2 -0.00224 -0.00182 -0.00283
Zn3 0.00005 0.00141 0.00058
Zn4 -0.00031 -0.02749 -0.00737
Cs1 0.00007 -0.00140 0.00252
Cs2 -0.00415 -0.00126 0.00104
Cs3 -0.00185 -0.00115 0.00176
Cs4 0.00007 0.00080 0.00146

Cu3 moved by -0.00001 -0.00094 0.01497
F1 0.00000 -0.05280 0.04236
F2 0.00062 0.00124 0.00308
F3 0.00000 -0.07570 0.05580
F4 0.00000 0.00149 -0.00319
F5 -0.00055 -0.00059 0.00499
F6 0.00117 0.00113 -0.00547
F7 -0.00116 0.00113 -0.00547
F8 0.00055 -0.00059 0.00499
F9 0.00000 -0.00292 -0.00343
F10 0.00000 -0.00046 0.00063
F11 -0.00062 0.00124 0.00308
F12 0.00031 -0.00083 -0.00135
F13 -0.00031 -0.00083 -0.00135
F14 0.00000 -0.00163 -0.00311
F15 0.00000 -0.00111 0.00823
F16 0.00000 -0.00209 -0.00206
Cu1 -0.00148 -0.00031 -0.00144
Cu2 0.00148 -0.00031 -0.00144
Cu3 0.00000 0.14142 -0.10838
Cu4 0.00000 0.00135 0.00386
Zn1 -0.00743 0.00677 0.00559
Zn2 0.00741 0.00678 0.00560
Zn3 0.00000 -0.00105 0.00650
Zn4 0.00001 -0.01384 -0.01376
Cs1 0.00000 -0.00154 0.00499
Cs2 0.00000 -0.00134 -0.00388
Cs3 0.00000 -0.00261 -0.00001
Cs4 0.00000 -0.00202 0.00463

Cu3 moved by 0.00001 0.00094 -0.01497
F1 0.00000 0.05718 -0.04042
F2 -0.00114 0.00056 -0.00220
F3 0.00000 0.07182 -0.05457
F4 0.00000 -0.00191 0.00267
F5 -0.00028 -0.00014 -0.00325
F6 -0.00204 -0.00049 0.00380
F7 0.00203 -0.00049 0.00380
F8 0.00028 -0.00014 -0.00325
F9 0.00000 0.00190 0.00366
F10 0.00000 0.00147 -0.00081
F11 0.00114 0.00056 -0.00220
F12 0.00013 -0.00088 0.00034
F13 -0.00013 -0.00088 0.00034
F14 0.00000 0.00102 0.00231
F15 0.00000 0.00229 -0.00611
F16 0.00000 0.00077 0.00012
Cu1 0.00148 0.00023 0.00142
Cu2 -0.00148 0.00023 0.00142
Cu3 0.00000 -0.14330 0.10507
Cu4 0.00000 0.00113 -0.00252
Zn1 0.00733 -0.00666 -0.00560
Zn2 -0.00732 -0.00667 -0.00561
Zn3 0.00000 0.00193 -0.00591
Zn4 -0.00001 0.01300 0.01318
Cs1 0.00000 0.00038 -0.00491
Cs2 0.00000 0.00250 0.00390
Cs3 0.00000 0.00242 0.00046
Cs4 0.00000 0.00215 -0.00512

Zn1 moved by 0.01500 0.00001 0.00001
F1 -0.00009 -0.00020 0.00249
F2 0.00059 0.00079 0.00088
F3 0.00000 0.00259 0.00177
F4 -0.00002 0.00216 0.00121
F5 -0.00856 -0.00088 0.00146
F6 0.00638 0.00131 -0.00269
F7 -0.00772 -0.00013 -0.00034
F8 0.00724 0.00042 -0.00073
F9 0.03231 0.02113 0.01960
F10 0.02939 0.01993 0.01735
F11 -0.00065 0.00083 0.00080
F12 0.00106 -0.00093 -0.00007
F13 -0.00111 -0.00085 -0.00020
F14 0.02015 -0.01502 -0.00730
F15 0.02239 -0.01636 -0.00775
F16 -0.00011 -0.00153 0.00057
Cu1 -0.00051 -0.00022 -0.00067
Cu2 0.00050 -0.00029 -0.00064
Cu3 0.00009 -0.00408 -0.00826
Cu4 0.00009 -0.00158 -0.00686
Zn1 -0.18078 -0.01215 -0.01338
Zn2 0.07634 -0.00031 -0.00234
Zn3 0.00113 0.00308 -0.00403
Zn4 0.00095 0.00221 -0.00462
Cs1 0.00016 -0.00140 0.00456
Cs2 0.00019 -0.00023 0.00451
Cs3 0.00032 0.00077 0.00259
Cs4 0.00027 0.00095 0.00211

Zn1 moved by -0.00001 0.01500 0.00005
F1 -0.00080 0.00552 0.00095
F2 0.00033 -0.00148 0.00358
F3 -0.00069 -0.00650 0.00016
F4 -0.00068 -0.00689 -0.00043
F5 -0.00315 0.00321 0.00237
F6 -0.00178 0.02639 -0.02456
F7 -0.00227 0.00382 0.00072
F8 -0.00074 0.02686 -0.02522
F9 0.01504 0.02038 0.01178
F10 0.01394 0.02115 0.01094
F11 0.00007 0.00014 0.00120
F12 0.00080 -0.00323 0.00263
F13 -0.00039 -0.00156 0.00022
F14 -0.01088 0.02044 0.00587
F15 -0.00966 0.02051 0.00610
F16 -0.00080 0.00417 -0.00096
Cu1 0.00041 0.00259 -0.00049
Cu2 -0.00046 0.00137 0.00009
Cu3 -0.00031 0.00087 0.00620
Cu4 -0.00032 0.00332 0.00756
Zn1 -0.01205 -0.14212 0.02736
Zn2 0.00038 -0.03222 -0.01290
Zn3 0.01014 0.00440 -0.01094
Zn4 0.01014 0.00350 -0.01157
Cs1 -0.00110 -0.00385 -0.00011
Cs2 -0.00109 -0.00268 -0.00011
Cs3 -0.00206 0.01586 0.00000
Cs4 -0.00201 0.01601 -0.00045

Zn1 moved by -0.00001 -0.00094 0.01497
F1 0.00157 -0.00220 -0.00449
F2 -0.00152 0.00436 -0.00650
F3 0.00122 0.00398 -0.00105
F4 0.00122 0.00358 -0.00157
F5 0.00233 0.00039 0.00536
F6 0.00118 -0.03036 0.04318
F7 0.00324 0.00100 0.00380
F8 0.00238 -0.02752 0.04115
F9 0.01319 0.01164 0.02067
F10 0.01245 0.01215 0.02043
F11 0.00104 0.00225 -0.00352
F12 -0.00106 0.00270 -0.00748
F13 0.00058 0.00058 -0.00450
F14 -0.00627 0.00650 0.01457
F15 -0.00594 0.00685 0.01546
F16 0.00159 -0.00355 -0.00642
Cu1 0.00103 -0.00346 0.00323
Cu2 -0.00104 -0.00170 0.00275
Cu3 -0.00081 0.00159 0.00470
Cu4 -0.00082 0.00411 0.00601
Zn1 -0.01238 0.03686 -0.16466
Zn2 0.00238 -0.01075 -0.02979
Zn3 -0.01403 -0.00802 0.01678
Zn4 -0.01392 -0.00877 0.01611
Cs1 0.00355 0.00034 0.01222
Cs2 0.00350 0.00150 0.01213
Cs3 0.00266 -0.00210 -0.00402
Cs4 0.00266 -0.00196 -0.00456

Zn3 moved by 0.00975 0.01140 0.00005
F1 -0.00056 0.00226 0.00058
F2 -0.00039 -0.00089 0.00020
F3 -0.00022 -0.00052 0.00046
F4 0.00385 0.02309 0.01438
F5 -0.00024 -0.00122 0.00138
F6 0.05274 0.02032 -0.03905
F7 0.02360 -0.00044 0.01466
F8 0.00023 -0.00137 0.00174
F9 -0.00390 -0.00256 0.00086
F10 0.00372 0.00142 0.00144
F11 0.00011 -0.00145 0.00017
F12 0.00928 0.00613 0.00328
F13 0.01949 0.00489 -0.01296
F14 0.00333 -0.00602 0.00052
F15 -0.00360 0.00149 0.00248
F16 0.00380 0.00559 0.00711
Cu1 -0.00093 -0.00201 0.00024
Cu2 0.00218 0.01244 -0.00778
Cu3 -0.00005 -0.00221 -0.00186
Cu4 0.00031 0.02833 -0.00785
Zn1 0.00270 0.00959 -0.01487
Zn2 -0.00132 -0.00370 0.00258
Zn3 -0.13096 -0.09199 0.02168
Zn4 0.00048 0.00064 -0.00042
Cs1 0.01084 -0.00002 0.00364
Cs2 -0.00158 -0.00106 0.00294
Cs3 -0.00053 0.00027 0.00188
Cs4 0.00763 -0.00100 0.00258

Zn3 moved by -0.00975 -0.01140 -0.00005
F1 0.00057 -0.00092 0.00134
F2 -0.00007 0.00256 0.00078
F3 0.00022 0.00094 0.00009
F4 -0.00349 -0.02620 -0.01600
F5 -0.00064 0.00058 0.00028
F6 -0.05030 -0.01911 0.03398
F7 -0.02265 0.00161 -0.01656
F8 0.00065 0.00072 -0.00008
F9 0.00388 0.00161 -0.00062
F10 -0.00370 -0.00041 -0.00168
F11 0.00035 0.00312 0.00081
F12 -0.00889 -0.00803 -0.00419
F13 -0.02146 -0.00706 0.01378
F14 -0.00330 0.00543 -0.00131
F15 0.00359 -0.00090 -0.00168
F16 -0.00399 -0.00522 -0.00824
Cu1 0.00093 0.00213 -0.00030
Cu2 -0.00223 -0.01247 0.00786
Cu3 0.00006 -0.00028 0.00048
Cu4 -0.00032 -0.02584 0.00924
Zn1 -0.00266 -0.00964 0.01481
Zn2 0.00132 0.00358 -0.00249
Zn3 0.12892 0.09348 -0.01907
Zn4 -0.00048 -0.00150 -0.00017
Cs1 -0.01068 -0.00115 -0.00358
Cs2 0.00158 0.00221 -0.00300
Cs3 0.00053 -0.00042 -0.00140
Cs4 -0.00771 0.00120 -0.00310

Zn3 moved by -0.00001 -0.00094 0.01497
F1 0.00000 -0.00174 -0.00150
F2 -0.00097 0.00191 -0.00157
F3 0.00000 0.00187 -0.00382
F4 -0.00001 0.00436 0.01727
F5 -0.00126 0.00081 -0.00496
F6 -0.04529 -0.01347 0.04032
F7 0.04525 -0.01343 0.04038
F8 0.00126 0.00081 -0.00496
F9 0.00000 0.00273 0.00062
F10 0.00001 0.00163 -0.00959
F11 0.00097 0.00191 -0.00157
F12 0.01882 -0.00212 0.02118
F13 -0.01884 -0.00213 0.02116
F14 0.00000 0.00590 0.00111
F15 0.00001 -0.00137 -0.00806
F16 -0.00001 0.00120 0.01238
Cu1 0.00149 -0.01181 0.00708
Cu2 -0.00148 -0.01181 0.00708
Cu3 0.00000 -0.00158 0.00559
Cu4 0.00000 0.00838 -0.01149
Zn1 -0.00443 -0.01151 0.01626
Zn2 0.00442 -0.01151 0.01627
Zn3 0.00009 0.03526 -0.17290
Zn4 0.00000 -0.00071 0.00757
Cs1 0.00001 0.00203 -0.01107
Cs2 -0.00001 0.00452 0.01319
Cs3 0.00000 0.00256 0.00618
Cs4 0.00000 0.00732 -0.00214

Zn3 moved by 0.00001 0.00094 -0.01497
F1 0.00000 0.00307 0.00343
F2 0.00051 -0.00025 0.00259
F3 0.00000 -0.00145 0.00437
F4 0.00001 -0.00502 -0.01762
F5 0.00040 -0.00147 0.00661
F6 0.04777 0.01523 -0.04361
F7 -0.04773 0.01519 -0.04367
F8 -0.00040 -0.00147 0.00661
F9 0.00000 -0.00372 -0.00042
F10 -0.00001 -0.00068 0.00941
F11 -0.00051 -0.00025 0.00258
F12 -0.01645 -0.00039 -0.02078
F13 0.01648 -0.00038 -0.02076
F14 0.00000 -0.00656 -0.00198
F15 -0.00001 0.00196 0.00886
F16 0.00001 -0.00217 -0.01433
Cu1 -0.00144 0.01177 -0.00705
Cu2 0.00144 0.01177 -0.00705
Cu3 0.00000 -0.00092 -0.00697
Cu4 -0.00001 -0.00586 0.01287
Zn1 0.00455 0.01158 -0.01624
Zn2 -0.00454 0.01157 -0.01625
Zn3 -0.00009 -0.03500 0.17370
Zn4 0.00001 -0.00014 -0.00819
Cs1 -0.00001 -0.00323 0.01102
Cs2 0.00001 -0.00328 -0.01313
Cs3 0.00000 -0.00276 -0.00570
Cs4 0.00000 -0.00713 0.00172

Cs1 moved by 0.00975 0.01140 0.00005
F1 0.00024 0.00290 -0.00253
F2 0.00001 0.00100 0.00064
F3 0.00022 -0.00032 -0.00008
F4 -0.00071 -0.00250 -0.00040
F5 -0.00066 0.00009 0.00076
F6 0.00379 0.00487 0.00337
F7 -0.00042 0.00156 -0.00097
F8 0.00059 -0.00002 0.00093
F9 0.00074 0.00101 -0.00207
F10 -0.00054 0.00062 -0.00046
F11 0.00241 0.00203 0.00319
F12 0.00471 0.00378 -0.00035
F13 -0.00216 0.00062 -0.00034
F14 -0.00100 0.00046 0.00009
F15 0.00053 0.00062 0.00024
F16 0.00647 0.00182 -0.00041
Cu1 -0.00058 0.00538 -0.00159
Cu2 0.00111 0.00596 -0.00053
Cu3 -0.00006 -0.00042 -0.00134
Cu4 0.00428 0.00315 -0.00070
Zn1 -0.00047 -0.00319 0.00284
Zn2 0.00071 -0.00176 -0.00166
Zn3 0.01063 0.00099 0.00227
Zn4 -0.00159 -0.00209 0.00259
Cs1 -0.03057 -0.03096 -0.00384
Cs2 0.00310 -0.00095 -0.00091
Cs3 0.00014 0.00034 0.00059
Cs4 -0.00097 0.00501 0.00067

Cs1 moved by -0.00975 -0.01140 -0.00005
F1 -0.00022 -0.00154 0.00448
F2 -0.00046 0.00071 0.00032
F3 -0.00022 0.00073 0.00063
F4 0.00072 0.00211 -0.00014
F5 -0.00021 -0.00074 0.00090
F6 -0.00493 -0.00441 -0.00537
F7 0.00130 -0.00090 -0.00066
F8 0.00028 -0.00063 0.00074
F9 -0.00076 -0.00203 0.00228
F10 0.00055 0.00038 0.00024
F11 -0.00184 -0.00022 -0.00201
F12 -0.00468 -0.00614 -0.00050
F13 0.00176 -0.00236 -0.00064
F14 0.00100 -0.00106 -0.00091
F15 -0.00054 -0.00003 0.00059
F16 -0.00645 -0.00318 -0.00151
Cu1 0.00056 -0.00545 0.00162
Cu2 -0.00107 -0.00584 0.00057
Cu3 0.00007 -0.00204 -0.00002
Cu4 -0.00415 -0.00059 0.00202
Zn1 0.00051 0.00322 -0.00283
Zn2 -0.00074 0.00175 0.00170
Zn3 -0.01089 -0.00016 -0.00175
Zn4 0.00157 0.00119 -0.00321
Cs1 0.03118 0.03048 0.00389
Cs2 -0.00313 0.00213 0.00091
Cs3 -0.00014 -0.00052 -0.00011
Cs4 0.00099 -0.00484 -0.00119

Cs1 moved by -0.00001 -0.00094 0.01497
F1 -0.00001 -0.00217 0.01084
F2 -0.00141 0.00056 0.00430
F3 0.00000 -0.00024 -0.00211
F4 0.00000 -0.00204 0.00192
F5 -0.00127 0.00060 -0.00457
F6 0.00169 0.00241 0.00557
F7 -0.00170 0.00241 0.00557
F8 0.00127 0.00060 -0.00457
F9 0.00000 -0.00423 0.01012
F10 0.00000 -0.00001 -0.00377
F11 0.00141 0.00056 0.00430
F12 -0.00005 -0.00307 0.00341
F13 0.00005 -0.00307 0.00341
F14 0.00000 0.00135 -0.00100
F15 0.00000 -0.00150 -0.00528
F16 0.00000 0.00105 0.00280
Cu1 -0.00113 0.00271 -0.00153
Cu2 0.00112 0.00271 -0.00153
Cu3 0.00000 -0.00462 0.00413
Cu4 0.00000 -0.00032 -0.00315
Zn1 0.00452 0.00004 0.01208
Zn2 -0.00454 0.00004 0.01207
Zn3 0.00000 0.00518 -0.01054
Zn4 -0.00001 0.00362 0.01292
Cs1 0.00004 -0.00278 -0.06385
Cs2 0.00000 -0.00051 0.00447
Cs3 0.00000 0.00026 0.00288
Cs4 0.00000 0.00048 0.00109

Cs1 moved by 0.00001 0.00094 -0.01497
F1 0.00000 0.00320 -0.00801
F2 0.00084 0.00128 -0.00310
F3 0.00000 0.00061 0.00268
F4 0.00000 0.00165 -0.00251
F5 0.00038 -0.00126 0.00624
F6 -0.00280 -0.00195 -0.00757
F7 0.00281 -0.00195 -0.00757
F8 -0.00038 -0.00126 0.00624
F9 0.00001 0.00354 -0.01093
F10 0.00000 0.00102 0.00355
F11 -0.00084 0.00128 -0.00310
F12 0.00049 0.00132 -0.00438
F13 -0.00049 0.00132 -0.00438
F14 0.00000 -0.00197 0.00012
F15 0.00000 0.00213 0.00615
F16 0.00000 -0.00240 -0.00473
Cu1 0.00111 -0.00268 0.00149
Cu2 -0.00111 -0.00268 0.00149
Cu3 0.00000 0.00210 -0.00548
Cu4 0.00000 0.00275 0.00460
Zn1 -0.00462 -0.00007 -0.01217
Zn2 0.00464 -0.00007 -0.01216
Zn3 -0.00001 -0.00427 0.01129
Zn4 0.00001 -0.00437 -0.01341
Cs1 -0.00004 0.00179 0.06415
Cs2 0.00000 0.00166 -0.00454
Cs3 0.00000 -0.00042 -0.00240
Cs4 0.00000 -0.00029 -0.00155

Cs3 moved by 0.00975 0.01140 0.00005
F1 -0.00043 -0.00179 0.00056
F2 -0.00040 0.00198 -0.00013
F3 0.00176 0.00386 0.00049
F4 0.00050 0.00141 -0.00063
F5 0.01031 0.01397 0.00351
F6 -0.00097 -0.00124 -0.00270
F7 0.00100 -0.00070 -0.00180
F8 -0.00256 0.00163 0.00179
F9 -0.00122 -0.00147 0.00128
F10 0.00034 0.01420 0.00136
F11 -0.00008 0.00243 -0.00189
F12 0.00028 -0.00088 -0.00067
F13 -0.00029 -0.00088 -0.00059
F14 0.00140 -0.00021 -0.00094
F15 -0.00202 -0.00266 0.00032
F16 0.00008 -0.00132 -0.00084
Cu1 -0.00006 -0.00049 -0.00030
Cu2 0.00019 -0.00162 0.00083
Cu3 0.00186 -0.00019 -0.00256
Cu4 -0.00007 0.00055 -0.00093
Zn1 0.00087 0.01084 0.00087
Zn2 -0.00049 0.01337 -0.00238
Zn3 -0.00054 0.00075 0.00237
Zn4 0.00756 -0.00153 0.00508
Cs1 0.00015 -0.00015 0.00032
Cs2 -0.00097 0.00551 0.00055
Cs3 -0.02229 -0.05229 -0.00345
Cs4 0.00610 -0.00306 0.00051

Cs3 moved by -0.00975 -0.01140 -0.00005
F1 0.00043 0.00315 0.00137
F2 -0.00004 -0.00029 0.00109
F3 -0.00173 -0.00347 -0.00002
F4 -0.00050 -0.00182 0.00012
F5 -0.01201 -0.01585 -0.00206
F6 0.00010 0.00190 0.00100
F7 -0.00013 0.00138 0.00012
F8 0.00352 -0.00234 -0.00014
F9 0.00126 0.00046 -0.00108
F10 -0.00050 -0.01229 -0.00145
F11 0.00051 -0.00078 0.00288
F12 0.00018 -0.00081 -0.00030
F13 -0.00017 -0.00080 -0.00039
F14 -0.00141 -0.00059 0.00021
F15 0.00200 0.00327 0.00052
F16 -0.00008 -0.00003 -0.00107
Cu1 0.00006 0.00047 0.00031
Cu2 -0.00018 0.00163 -0.00083
Cu3 -0.00180 -0.00229 0.00115
Cu4 0.00007 0.00196 0.00229
Zn1 -0.00082 -0.01072 -0.00084
Zn2 0.00045 -0.01349 0.00252
Zn3 0.00053 0.00007 -0.00177
Zn4 -0.00778 0.00069 -0.00577
Cs1 -0.00014 -0.00101 -0.00027
Cs2 0.00099 -0.00434 -0.00066
Cs3 0.02329 0.05270 0.00398
Cs4 -0.00608 0.00323 -0.00092

Cs3 moved by -0.00001 -0.00094 0.01497
F1 0.00000 0.00063 0.00080
F2 0.00060 0.00102 -0.00142
F3 0.00000 0.00066 0.00247
F4 0.00000 0.00087 -0.00271
F5 0.00125 0.00015 0.00348
F6 -0.00089 -0.00100 -0.00228
F7 0.00090 -0.00100 -0.00228
F8 -0.00125 0.00014 0.00347
F9 0.00000 0.00077 0.00052
F10 0.00000 0.00341 0.00117
F11 -0.00060 0.00102 -0.00142
F12 -0.00036 -0.00018 -0.00285
F13 0.00037 -0.00018 -0.00285
F14 0.00000 -0.00232 0.00283
F15 0.00000 0.00044 0.00317
F16 0.00000 -0.00126 -0.00259
Cu1 0.00017 -0.00222 0.00286
Cu2 -0.00017 -0.00222 0.00286
Cu3 0.00000 -0.00330 -0.00087
Cu4 0.00000 -0.00100 0.00557
Zn1 0.00229 -0.00121 -0.00428
Zn2 -0.00229 -0.00121 -0.00429
Zn3 -0.00001 0.00257 0.00622
Zn4 0.00000 0.00339 -0.00239
Cs1 0.00000 -0.00018 0.00266
Cs2 0.00000 0.00140 0.00135
Cs3 0.00001 -0.00047 -0.01322
Cs4 0.00000 0.00127 0.00396

Cs3 moved by 0.00001 0.00094 -0.01497
F1 0.00000 0.00073 0.00109
F2 -0.00105 0.00068 0.00233
F3 0.00000 -0.00026 -0.00193
F4 0.00000 -0.00126 0.00229
F5 -0.00205 -0.00070 -0.00178
F6 0.00001 0.00163 0.00064
F7 -0.00001 0.00163 0.00064
F8 0.00205 -0.00070 -0.00178
F9 0.00000 -0.00176 -0.00027
F10 0.00000 -0.00254 -0.00141
F11 0.00105 0.00068 0.00233
F12 0.00082 -0.00154 0.00187
F13 -0.00082 -0.00154 0.00187
F14 0.00000 0.00149 -0.00347
F15 0.00000 0.00017 -0.00232
F16 0.00000 -0.00010 0.00067
Cu1 -0.00014 0.00222 -0.00290
Cu2 0.00014 0.00222 -0.00290
Cu3 0.00000 0.00083 -0.00045
Cu4 0.00000 0.00344 -0.00417
Zn1 -0.00230 0.00120 0.00420
Zn2 0.00229 0.00120 0.00420
Zn3 0.00000 -0.00165 -0.00559
Zn4 0.00000 -0.00426 0.00189
Cs1 0.00000 -0.00100 -0.00262
Cs2 0.00000 -0.00022 -0.00135
Cs3 -0.00001 0.00050 0.01321
Cs4 0.00000 -0.00108 -0.00440
```

### The modes' shifts

Each relaxed mode's eigenvector was applied to the two cells' dynamical matrices, which gives its frequency in each to first order and keeps the modes paired. The bulk modulus from the two cells is 0.9876/0.02400 = 41.1 GPa. For the highest mode the slope is (587.08 − 585.34)/0.9876 = 1.76 cm⁻¹ per GPa, and its Grüneisen parameter, the modulus times the slope over the frequency, is 41.1 × 1.76/586.3 = 0.12. An error bar is half the difference between the slopes from squeezing and from stretching, so it holds both the noise and the curvature.

| cm⁻¹ | Symmetry | Squeezed | Stretched | Slope (cm⁻¹ per GPa) | Grüneisen parameter | Kinetic energy and motion |
| --- | --- | --- | --- | --- | --- | --- |
| 32.04 | Bu | 36.45 | 28.16 | 8.40 ± 0.29 | 10.78 | Cu 82% |
| 32.65 | Bu | 33.17 | 32.31 | 0.87 ± 0.17 | 1.10 | Cs 79% |
| 44.06 | Ag | 45.02 | 43.22 | 1.82 ± 0.06 | 1.70 | Cs 91% |
| 46.41 | Au | 47.29 | 45.63 | 1.68 ± 0.06 | 1.49 | Cs 73% |
| 46.67 | Bg | 46.80 | 46.60 | 0.20 ± 0.05 | 0.18 | Cs 50%, Cu 22%, F 18% |
| 52.71 | Au | 54.07 | 51.74 | 2.35 ± 0.32 | 1.84 | Cu 63%, Zn 18%, F 15% |
| 53.61 | Ag | 54.30 | 52.99 | 1.34 ± 0.04 | 1.03 | Cs 79% |
| 55.98 | Au | 56.36 | 55.78 | 0.59 ± 0.16 | 0.43 | Zn 32%, Cu 30%, F 22% |
| 59.93 | Bu | 60.71 | 59.23 | 1.50 ± 0.03 | 1.03 | Cs 46%, Cu 32% |
| 73.64 | Bg | 75.07 | 72.26 | 2.84 ± 0.04 | 1.59 | Cs 94% |
| 74.92 | Ag | 76.38 | 73.56 | 2.86 ± 0.03 | 1.57 | Cs 48%, Cu 32%, F 18% |
| 76.65 | Au | 79.22 | 74.20 | 5.08 ± 0.03 | 2.73 | Cu 51%, F 35% |
| 79.20 | Ag | 80.99 | 77.51 | 3.52 ± 0.01 | 1.83 | Cs 48%, Cu 23%, Zn 15% |
| 82.18 | Bu | 84.43 | 80.13 | 4.36 ± 0.08 | 2.18 | Cu 60%, Cs 24% |
| 86.44 | Bg | 89.91 | 83.28 | 6.71 ± 0.12 | 3.20 | F 83% |
| 86.49 | Bu | 88.49 | 84.61 | 3.93 ± 0.01 | 1.87 | Cs 50%, Cu 30% |
| 87.46 | Au | 89.41 | 85.62 | 3.84 ± 0.01 | 1.81 | Cu 43%, Cs 38%, F 15% |
| 88.36 | Bu | 90.18 | 86.63 | 3.60 ± 0.02 | 1.67 | Cu 50%, Cs 39% |
| 88.52 | Ag | 89.82 | 87.30 | 2.55 ± 0.01 | 1.19 | Cs 57%, Cu 22% |
| 95.95 | Bg | 98.09 | 93.92 | 4.23 ± 0.01 | 1.81 | Cu 39%, Cs 34%, F 26% |
| 99.74 | Ag | 102.26 | 97.32 | 5.00 ± 0.07 | 2.06 | Cs 48%, Cu 39% |
| 104.67 | Au | 104.99 | 104.40 | 0.59 ± 0.05 | 0.23 | Zn 49%, F 36% |
| 105.78 | Bu | 107.09 | 104.53 | 2.58 ± 0.02 | 1.00 | Cu 39%, F 23%, Zn 21% |
| 110.20 | Au | 111.28 | 109.13 | 2.17 ± 0.05 | 0.81 | Cu 48%, F 33%, Zn 17% |
| 116.63 | Bg | 118.37 | 115.03 | 3.38 ± 0.04 | 1.19 | F 67% |
| 124.79 | Ag | 127.22 | 122.53 | 4.75 ± 0.05 | 1.57 | F 46%, Zn 29%, Cu 15% |
| 124.97 | Au | 125.22 | 124.75 | 0.48 ± 0.03 | 0.16 | Zn 52%, F 24%, Cu 23% |
| 133.61 | Bu | 135.41 | 131.90 | 3.55 ± 0.03 | 1.09 | Zn 47%, F 29%, Cs 20% |
| 137.09 | Au | 138.47 | 135.82 | 2.68 ± 0.03 | 0.80 | F 50%, Zn 39% |
| 140.33 | Bu | 142.93 | 137.84 | 5.16 ± 0.06 | 1.51 | Cu 37%, F 33%, Zn 17% |
| 150.47 | Bu | 152.02 | 148.99 | 3.07 ± 0.02 | 0.84 | F 39%, Zn 34% |
| 152.47 | Ag | 155.00 | 150.05 | 5.01 ± 0.04 | 1.35 | F 80% |
| 156.02 | Bg | 159.05 | 153.13 | 6.00 ± 0.04 | 1.58 | F 65%, Zn 24% |
| 158.06 | Au | 159.30 | 156.86 | 2.47 ± 0.04 | 0.64 | F 49%, Zn 34% |
| 167.03 | Ag | 168.40 | 165.86 | 2.58 ± 0.13 | 0.63 | F 80%, Zn 19% |
| 170.93 | Ag | 173.14 | 168.86 | 4.33 ± 0.01 | 1.04 | F 44%, Zn 42% |
| 175.19 | Bg | 176.74 | 173.72 | 3.07 ± 0.02 | 0.72 | F 94% |
| 175.21 | Au | 176.35 | 174.21 | 2.17 ± 0.07 | 0.51 | F 72%, Cu 23% |
| 175.53 | Bu | 176.22 | 174.88 | 1.36 ± 0.01 | 0.32 | F 50%, Zn 38% |
| 183.77 | Au | 185.51 | 182.17 | 3.38 ± 0.05 | 0.76 | F 79% |
| 191.00 | Bu | 193.35 | 188.73 | 4.68 ± 0.07 | 1.01 | F 79% |
| 191.51 | Ag | 192.78 | 190.28 | 2.53 ± 0.04 | 0.54 | F 82%, Zn 17% |
| 196.27 | Bg | 200.40 | 192.05 | 8.46 ± 0.36 | 1.77 | F 99%; stretches Zn–F |
| 201.60 | Bu | 203.25 | 200.14 | 3.15 ± 0.10 | 0.64 | F 77%, Zn 16% |
| 203.08 | Au | 205.10 | 201.16 | 4.00 ± 0.02 | 0.81 | F 82% |
| 203.88 | Bg | 206.43 | 201.37 | 5.13 ± 0.11 | 1.04 | F 90% |
| 204.42 | Bu | 207.64 | 201.39 | 6.33 ± 0.01 | 1.27 | F 90% |
| 214.64 | Ag | 216.97 | 212.42 | 4.60 ± 0.03 | 0.88 | F 86% |
| 225.36 | Bg | 228.73 | 222.03 | 6.78 ± 0.17 | 1.24 | F 91% |
| 231.81 | Bu | 234.09 | 229.64 | 4.50 ± 0.04 | 0.80 | F 84% |
| 242.89 | Bu | 243.86 | 241.93 | 1.95 ± 0.06 | 0.33 | Zn 73%, F 26% |
| 246.95 | Ag | 252.01 | 242.02 | 10.11 ± 0.17 | 1.68 | F 96%; stretches Zn–F |
| 250.17 | Au | 252.92 | 247.46 | 5.52 ± 0.13 | 0.91 | F 93%; stretches Zn–F |
| 252.72 | Bg | 256.08 | 249.40 | 6.76 ± 0.17 | 1.10 | F 88%; stretches Zn–F |
| 261.15 | Ag | 264.75 | 257.67 | 7.16 ± 0.09 | 1.13 | F 98% |
| 263.42 | Bu | 266.07 | 260.89 | 5.24 ± 0.05 | 0.82 | F 75%, Zn 19% |
| 280.30 | Bu | 282.66 | 277.97 | 4.75 ± 0.12 | 0.70 | F 69%, Zn 28%; stretches Zn–F |
| 283.31 | Ag | 287.07 | 279.64 | 7.52 ± 0.14 | 1.09 | F 88%; stretches Zn–F |
| 284.21 | Au | 288.45 | 279.88 | 8.68 ± 0.35 | 1.26 | F 69%, Zn 31%; stretches Zn–F |
| 291.71 | Ag | 294.49 | 289.03 | 5.53 ± 0.07 | 0.78 | F 89% |
| 305.11 | Ag | 309.22 | 301.06 | 8.26 ± 0.19 | 1.11 | F 87%; stretches Zn–F |
| 315.17 | Au | 318.41 | 311.94 | 6.55 ± 0.19 | 0.85 | F 60%, Zn 39%; stretches Zn–F |
| 315.96 | Bu | 319.06 | 312.94 | 6.19 ± 0.12 | 0.81 | F 89% |
| 320.92 | Bu | 325.59 | 316.37 | 9.34 ± 0.18 | 1.20 | F 76%, Zn 22%; stretches Zn–F |
| 330.83 | Bg | 334.39 | 327.25 | 7.24 ± 0.24 | 0.90 | F 83%, Zn 17%; stretches Zn–F |
| 338.36 | Au | 344.76 | 331.92 | 12.99 ± 0.44 | 1.58 | F 85%; stretches Zn–F |
| 342.85 | Bu | 346.76 | 339.00 | 7.86 ± 0.18 | 0.94 | F 67%, Zn 30%; stretches Zn–F |
| 369.15 | Ag | 372.21 | 366.17 | 6.12 ± 0.11 | 0.68 | F 97%; stretches Zn–F |
| 386.37 | Bu | 391.64 | 381.22 | 10.55 ± 0.20 | 1.12 | F 79%, Zn 21%; stretches Zn–F |
| 424.05 | Ag | 424.61 | 423.50 | 1.12 ± 0.03 | 0.11 | F 98%; stretches Cu–F and Zn–F |
| 425.39 | Bu | 427.27 | 423.54 | 3.78 ± 0.10 | 0.37 | F 94%; stretches Zn–F and Cu–F |
| 435.44 | Au | 440.27 | 430.59 | 9.80 ± 0.32 | 0.93 | F 83%; stretches Zn–F |
| 437.13 | Bg | 438.67 | 435.48 | 3.23 ± 0.21 | 0.30 | F 98%; stretches Zn–F and Cu–F |
| 474.62 | Bg | 477.62 | 471.58 | 6.12 ± 0.23 | 0.53 | F 94%; stretches Zn–F |
| 481.81 | Bu | 485.10 | 478.53 | 6.65 ± 0.20 | 0.57 | F 88%; stretches Zn–F |
| 484.57 | Ag | 488.24 | 480.91 | 7.42 ± 0.23 | 0.63 | F 92%; stretches Zn–F |
| 521.39 | Ag | 522.75 | 520.01 | 2.78 ± 0.11 | 0.22 | F 94%; stretches Cu–F and Zn–F |
| 531.97 | Bu | 532.43 | 531.38 | 1.06 ± 0.17 | 0.08 | F 70%, Cu 30%; stretches Cu–F |
| 534.95 | Ag | 535.83 | 533.94 | 1.91 ± 0.20 | 0.15 | F 74%, Cu 26%; stretches Cu–F |
| 560.56 | Au | 561.37 | 559.60 | 1.80 ± 0.21 | 0.13 | F 67%, Cu 33%; stretches Cu–F |
| 586.27 | Bu | 587.08 | 585.34 | 1.76 ± 0.19 | 0.12 | F 72%, Cu 28%; stretches Cu–F |

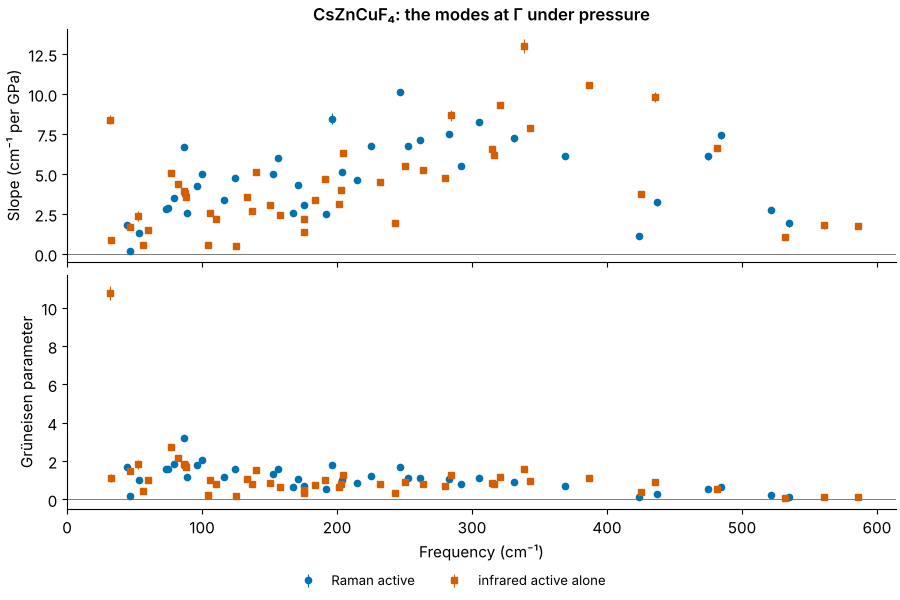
The slope with pressure (top) and the Grüneisen parameter (bottom) of each mode at Γ of polymorph S1 of CsZnCuF4. An error bar is half the difference between the slopes from squeezing and from stretching.

The error bars are numerical, and rounded up. They leave out the functional's own error, which is usually the larger, and all effects of temperature.


```
Our DFT code, r²SCAN+rVV10, the forces in the squeezed cell: 28 atoms (P2_1/m at rest), 5×4×3 k-points, 500 eV, 5 s (median of 51 runs) on one NVIDIA GB200 GPU
Our DFT code, r²SCAN+rVV10, the forces in the stretched cell: 28 atoms (P2_1/m at rest), 5×4×3 k-points, 500 eV, 5 s (median of 51 runs) on one NVIDIA GB200 GPU
```

## Optical properties of CsZnCuF4 in polymorph S1

It is one ordered structure, in space group P-1.

#### Set-up

The cell has 28 atoms, and these vectors in Å, which fix the axes x, y and z and all fractional coordinates: a₁ = (6.1881, 0.0153, 0.0060); a₂ = (-0.0112, 7.2429, -0.1047); a₃ = (0.0034, -0.5237, 10.0576). The ground state is that of r²SCAN+rVV10 in VASP, at 600 eV on a 3×3×2 mesh, with 240 valence electrons.

```
       N       E                     dE             d eps       ncg     rms          rms(c)
DAV:   1    -0.293177998247E+03   -0.29318E+03   -0.79054E+00  4530   0.426E+01    0.155E+01
DAV:   2    -0.295124622930E+03   -0.19466E+01   -0.21154E+01  4050   0.610E+01    0.232E+01
DAV:   3    -0.291885959922E+03    0.32387E+01   -0.52615E+00  3750   0.414E+01    0.609E+00
DAV:   4    -0.291516087008E+03    0.36987E+00   -0.16287E+00  4500   0.142E+01    0.288E+00
DAV:   5    -0.291552523529E+03   -0.36437E-01   -0.40550E-01  4530   0.403E+00    0.188E+00
DAV:   6    -0.291545358532E+03    0.71650E-02   -0.62046E-02  5040   0.307E+00    0.935E-01
DAV:   7    -0.291544677935E+03    0.68060E-03   -0.18887E-02  5025   0.134E+00    0.580E-01
DAV:   8    -0.291543994797E+03    0.68314E-03   -0.49499E-03  4920   0.832E-01    0.385E-01
DAV:   9    -0.291543631508E+03    0.36329E-03   -0.28678E-03  5670   0.447E-01    0.100E-01
DAV:  10    -0.291543616055E+03    0.15453E-04   -0.42012E-04  5190   0.228E-01    0.358E-02
DAV:  11    -0.291543632790E+03   -0.16735E-04   -0.78040E-05  3585   0.846E-02    0.209E-02
DAV:  12    -0.291543636286E+03   -0.34966E-05   -0.19902E-05  2925   0.376E-02
   1 F= -.29154364E+03 E0= -.29154364E+03  d E =-.476649E-12
```

Its density was then held while many empty bands were found on other meshes. ε₂ is the sum of the squared dipoles of all the vertical transitions at each energy, integrated by tetrahedra, and ε₁ follows from it by the Kramers–Kronig relation. This treats electrons and holes as independent, so it has no excitons, no local fields and no transitions that need a phonon. These are the optical run's main settings.

```
ENCUT = 600
NBANDS = 257
ISMEAR = -5
SIGMA = 0.03
METAGGA = R2SCAN
LUSE_VDW = True
BPARAM = 11.95
CPARAM = 0.0093
ICHARG = 11
LOPTICS = True
OMEGAMAX = 120
NEDOS = 12001
CSHIFT = 1e-06
```

#### Convergence

On the 4×3×2 mesh VASP's real part begins with the static tensor:

```
  frequency dependent      REAL DIELECTRIC FUNCTION (independent particle, no local field effects) density-density
     E(ev)        X           Y           Z          XY          YZ          ZX
    0.000000    2.940824    2.654287    2.851764   -0.001098    0.197373   -0.002709
```

On the 5×4×3 mesh VASP's real part begins with the static tensor:

```
  frequency dependent      REAL DIELECTRIC FUNCTION (independent particle, no local field effects) density-density
     E(ev)        X           Y           Z          XY          YZ          ZX
    0.000000    2.944602    2.666283    2.863092   -0.000054    0.196612   -0.000866
```

| Mesh | Distinct points | Bands | Complete to (eV) | Least direct gap (eV) | ε₁(0) along x | Along y | Along z | Mean |
| --- | --- | --- | --- | --- | --- | --- | --- | --- |
| 4×3×2 | 14 | 260 | 23.41 | 1.778 | 2.941 | 2.654 | 2.852 | 2.816 |
| 5×4×3 | 31 | 270 | 24.46 | 1.778 | 2.945 | 2.666 | 2.863 | 2.825 |

A run is complete up to its top band's lowest level, measured from the valence top. VASP rounds the number of bands up to suit its processors, so two meshes can have unlike numbers. The finer mesh is the one used from here on. As a check, the static limit was also summed directly from the dipoles at the mesh's points, as ε = 1 + (8π e²/V) Σ w r²/ΔE, where r² is the squared dipole as a mean over x, y and z, with e² = 14.400 eV Å, V = 450.45 Å³ and w each point's weight with its spins. That gives 2.824, against 2.825 from VASP. Up to 21 eV, where both runs are complete, this sum is 2.715 on the coarser mesh and 2.715 on the finer. The table shows how this sum and the oscillator strengths build up with the transitions' energy.

| Up to (eV) | ε₁(0) so far | Electrons' worth of strength |
| --- | --- | --- |
| 2 | 1.000 | 0.00 |
| 3 | 1.105 | 0.26 |
| 4 | 1.244 | 0.85 |
| 5 | 1.419 | 1.99 |
| 6 | 1.535 | 3.11 |
| 7 | 1.597 | 3.98 |
| 8 | 1.689 | 5.67 |
| 9 | 1.775 | 7.69 |
| 10 | 1.859 | 10.18 |
| 12 | 2.041 | 17.36 |
| 14 | 2.246 | 28.83 |
| 16 | 2.464 | 44.73 |
| 18 | 2.613 | 58.66 |
| 20 | 2.689 | 67.61 |
| 22 | 2.735 | 74.12 |
| 24 | 2.768 | 79.75 |
| 26 | 2.794 | 85.17 |
| 28 | 2.811 | 89.17 |
| 30 | 2.819 | 91.45 |
| all | 2.824 | 93.22 |

A complete set of bands would give about the cell's 240 electrons, so 147 are missing, all in transitions above 24.46 eV. One electron's strength at the energy ΔE adds (4π e² ħ²/mV)/ΔE² = 3.06 eV²/ΔE² to the static permittivity. So the permittivity here is too low, by at most 147 × 3.06/24.46² = 0.75, and by less as far as those transitions lie higher.

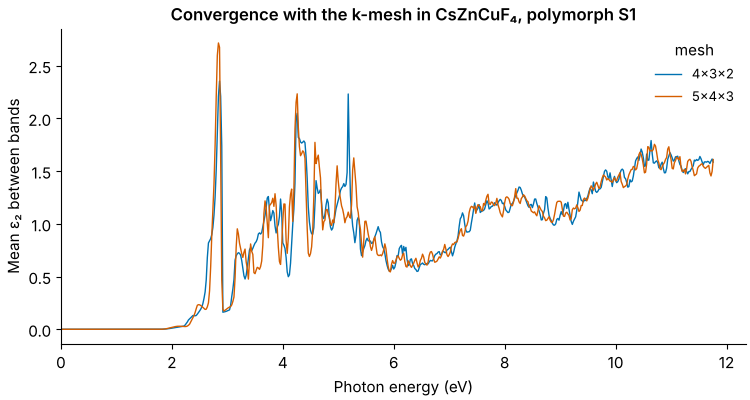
The mean ε₂ of transitions between bands on each k-mesh, as calculated, with no shift and no further smoothing.

#### The gap

The band edges were sought on the finer mesh and in a further run at the held density, at Γ and at the band edges' own points. These are VASP's levels in eV round the gap, where the edges and the least direct gap lie.

```
 k-point     1 :       0.0000    0.0000    0.0000
  band No.  band energies     occupation
    119       1.7552      2.00000
    120       2.2696      2.00000
    121       4.0478      0.00000
    122       5.0398      0.00000
```

So r²SCAN+rVV10 has the valence top at Γ and the conduction bottom at Γ, and its gap is 4.0478 − 2.2696 = 1.778 eV. The least direct gap is 1.778 eV, at Γ.

A semilocal functional tends to make gaps too narrow, so the levels were calculated again in the hybrid HSE06. A gap needs fewer k-points than a spectrum does. It was run at 500 eV on a 3×3×2 mesh, with the band edges' own points added at no weight where the mesh lacks them. r²SCAN was run first with the same settings and no rVV10, to give the starting orbitals and a gap to compare with.

```
 k-point     1 :       0.0000    0.0000    0.0000
  band No.  band energies     occupation
    119       1.7836      2.00000
    120       2.2991      2.00000
    121       4.1007      0.00000
    122       5.0904      0.00000
```

Its gap is 4.1007 − 2.2991 = 1.802 eV, and its least direct gap among these few points 1.802 eV. The hybrid then took these settings and cycles.

```
ENCUT = 500
NBANDS = 132
GGA = PE
LHFCALC = True
HFSCREEN = 0.20787
PRECFOCK = Fast
```

```
       N       E                     dE             d eps       ncg     rms          rms(c)
DAV:   1    -0.145198369866E+03   -0.14520E+03   -0.28073E+00  4602   0.551E+01    0.208E+01
DAV:   2    -0.145241132603E+03   -0.42763E-01   -0.11708E+00  4050   0.929E+00    0.201E+01
DAV:   3    -0.145236851130E+03    0.42815E-02   -0.15298E-01  4560   0.333E+00    0.168E+01
DAV:   4    -0.145237350026E+03   -0.49890E-03   -0.23043E-02  4026   0.185E+00    0.130E+01
DAV:   5    -0.145234738015E+03    0.26120E-02   -0.43235E-03  2172   0.909E-01    0.989E+00
DAV:   6    -0.145233606875E+03    0.11311E-02   -0.23053E-03  2202   0.438E-01    0.748E+00
DAV:   7    -0.145233078555E+03    0.52832E-03   -0.96029E-04  1698   0.248E-01    0.570E+00
DAV:   8    -0.145232780100E+03    0.29846E-03   -0.52126E-04  1566   0.252E-01    0.435E+00
DAV:   9    -0.145232651684E+03    0.12842E-03   -0.56823E-04  1548   0.188E-01
   1 F= -.14523265E+03 E0= -.14523265E+03  d E =-.119041E-21
```

These are its levels at every point that was run.

```
 k-point     1 :       0.0000    0.0000    0.0000
  band No.  band energies     occupation
    119       0.7985      2.00000
    120       1.3692      2.00000
    121       4.5348      0.00000
    122       5.5475      0.00000
 k-point     2 :       0.3333    0.0000    0.0000
  band No.  band energies     occupation
    119       1.1023      2.00000
    120       1.3008      2.00000
    121       4.8665      0.00000
    122       5.4989      0.00000
 k-point     3 :       0.0000    0.3333    0.0000
  band No.  band energies     occupation
    119       0.8237      2.00000
    120       1.2995      2.00000
    121       4.9482      0.00000
    122       5.6278      0.00000
 k-point     4 :       0.3333    0.3333    0.0000
  band No.  band energies     occupation
    119       1.0586      2.00000
    120       1.2317      2.00000
    121       5.1625      0.00000
    122       5.5029      0.00000
 k-point     5 :      -0.3333    0.3333    0.0000
  band No.  band energies     occupation
    119       1.0596      2.00000
    120       1.2314      2.00000
    121       5.1641      0.00000
    122       5.5008      0.00000
 k-point     6 :       0.0000    0.0000    0.5000
  band No.  band energies     occupation
    119       0.8026      2.00000
    120       1.3569      2.00000
    121       4.7080      0.00000
    122       5.2998      0.00000
 k-point     7 :       0.3333    0.0000    0.5000
  band No.  band energies     occupation
    119       1.1188      2.00000
    120       1.2976      2.00000
    121       4.9615      0.00000
    122       5.5503      0.00000
 k-point     8 :       0.0000    0.3333    0.5000
  band No.  band energies     occupation
    119       0.8312      2.00000
    120       1.3074      2.00000
    121       5.0461      0.00000
    122       5.5434      0.00000
 k-point     9 :       0.3333    0.3333    0.5000
  band No.  band energies     occupation
    119       1.0722      2.00000
    120       1.2424      2.00000
    121       5.2220      0.00000
    122       5.5448      0.00000
 k-point    10 :      -0.3333    0.3333    0.5000
  band No.  band energies     occupation
    119       1.0733      2.00000
    120       1.2419      2.00000
    121       5.2235      0.00000
    122       5.5428      0.00000
```

The valence top lies at Γ and the conduction bottom at Γ, so the gap is 4.5348 − 1.3692 = 3.166 eV. Among these points the least direct gap is 3.166 eV, at Γ. At the same settings the hybrid thus changes the gap by +1.364 eV. Those settings, with no rVV10, a lower cutoff and fewer points, take the gap from r²SCAN+rVV10's 1.778 to 1.802 eV, which no error bar here covers. Against the gap of the spectrum's own bands, HSE06's lies 3.1656 − 1.7782 = 1.3874 eV higher. Moving all their empty levels up by that puts their least direct gap at 1.778 + 1.387 = 3.17 eV.

For an error bar both were run again on a 2×2×1 mesh. First r²SCAN, then HSE06:

```
 k-point     1 :       0.0000    0.0000    0.0000
  band No.  band energies     occupation
    119       1.7862      2.00000
    120       2.2939      2.00000
    121       4.1011      0.00000
    122       5.0878      0.00000
```

```
 k-point     1 :       0.0000    0.0000    0.0000
  band No.  band energies     occupation
    119       0.7974      2.00000
    120       1.3649      2.00000
    121       4.5365      0.00000
    122       5.5482      0.00000
```

Here the gaps are 4.1011 − 2.2939 = 1.807 eV and 4.5365 − 1.3649 = 3.172 eV, so the hybrid's change is +1.364 eV. HSE06's gaps on the two meshes differ by |3.1656 − 3.1716| = 0.0060 eV.

Spin–orbit coupling was left out, since no p, d or f shell of arsenic or a heavier element makes up 5% of either band edge.

#### Which transitions are allowed

A transition's oscillator strength along an axis is f = ΔE |r|² / (ħ²/2m), with r the dipole between its two states, read from VASP's file WAVEDER. It is added up over degenerate levels, for one spin. ħ²/2m is 3.810 eV Å². Here and below, physical constants are CODATA's. V1 is the highest filled band and C1 the lowest empty one. Here a transition counts as allowed if f reaches 0.05 along some axis, as forbidden if it stays under 0.001, and as weak in between. These are the lowest at the points of the further run, among those from at most the 11 highest filled bands to at most the 7 lowest empty ones, with r²SCAN+rVV10's own energies.

At Γ:

| ΔE (eV) | From | To | r² along x, y, z (Å²) | f along x | f along y | f along z | Kind |
| --- | --- | --- | --- | --- | --- | --- | --- |
| 1.778 | V1 (Cu d 82% and F p 11%) | C1 (Cu d 51%, F p 13% and Cu s 11%) | 0.0000, 0.0000, 0.0000 | 0.0000 | 0.0000 | 0.0000 | forbidden |
| 2.293 | V2 (Cu d 87%) | C1 (Cu d 51%, F p 13% and Cu s 11%) | 0.0000, 0.0000, 0.0000 | 0.0000 | 0.0000 | 0.0000 | forbidden |
| 2.386 | V3 (Cu d 81%) | C1 (Cu d 51%, F p 13% and Cu s 11%) | 0.0000, 0.0030, 0.0185 | 0.0000 | 0.0019 | 0.0116 | weak |
| 2.523 | V4 (Cu d 89%) | C1 (Cu d 51%, F p 13% and Cu s 11%) | 0.0000, 0.0000, 0.0000 | 0.0000 | 0.0000 | 0.0000 | forbidden |
| 2.580 | V5 (Cu d 88%) | C1 (Cu d 51%, F p 13% and Cu s 11%) | 0.0000, 0.0148, 0.0007 | 0.0000 | 0.0100 | 0.0005 | weak |
| 2.697 | V6 (Cu d 90%) | C1 (Cu d 51%, F p 13% and Cu s 11%) | 0.0000, 0.0000, 0.0000 | 0.0000 | 0.0000 | 0.0000 | forbidden |
| 2.709 | V7 (Cu d 90%) | C1 (Cu d 51%, F p 13% and Cu s 11%) | 0.0000, 0.0000, 0.0000 | 0.0000 | 0.0000 | 0.0000 | forbidden |
| 2.770 | V1 (Cu d 82% and F p 11%) | C2 (Cu d 33%, F p 22%, Cu p 15% and Cu s 14%) | 0.0000, 0.2821, 0.4502 | 0.0000 | 0.2051 | 0.3273 | allowed |
| 2.823 | V8 (Cu d 97%) | C1 (Cu d 51%, F p 13% and Cu s 11%) | 0.0000, 0.0000, 0.0000 | 0.0000 | 0.0000 | 0.0000 | forbidden |
| 2.888 | V9 (Cu d 97%) | C1 (Cu d 51%, F p 13% and Cu s 11%) | 0.0000, 0.0000, 0.0000 | 0.0000 | 0.0000 | 0.0000 | forbidden |
| 2.965 | V10 (Cu d 98%) | C1 (Cu d 51%, F p 13% and Cu s 11%) | 0.0149, 0.0000, 0.0000 | 0.0116 | 0.0000 | 0.0000 | weak |
| 3.004 | V11 (Cu d 95%) | C1 (Cu d 51%, F p 13% and Cu s 11%) | 0.0000, 0.0001, 0.0013 | 0.0000 | 0.0001 | 0.0010 | weak |

The lowest transition, at Γ, goes from Cu d 82% and F p 11% to Cu d 51%, F p 13% and Cu s 11%. It is forbidden. The lowest allowed one at the points listed lies 0.992 eV higher, at Γ.

#### The spectrum

These are rows of VASP's imaginary part, every 0.1 eV and then every 0.5, on the 5×4×3 mesh, from just under the gap, before any shift.

```
  frequency dependent IMAGINARY DIELECTRIC FUNCTION (independent particle, no local field effects) density-density
     E(ev)      X         Y         Z        XY        YZ        ZX
    1.500000    0.000000    0.000000    0.000000    0.000000    0.000000    0.000000
    1.600000    0.000000    0.000000    0.000000    0.000000    0.000000    0.000000
    1.700000    0.000000    0.000000    0.000000    0.000000    0.000000    0.000000
    1.800000    0.000056    0.000051    0.000328    0.000008    0.000104    0.000029
    1.900000    0.001804    0.002020    0.011017    0.000288    0.003531    0.000864
    2.000000    0.005502    0.010843    0.037839    0.000782    0.014466    0.001194
    2.100000    0.006746    0.021237    0.057093   -0.000329    0.028233   -0.000219
    2.200000    0.005549    0.021333    0.052046   -0.001015    0.028386   -0.001292
    2.300000    0.008072    0.033758    0.072150   -0.002094    0.043583   -0.002984
    2.400000    0.033712    0.105832    0.247883   -0.007528    0.150421   -0.013141
    2.500000    0.061803    0.186456    0.448440    0.004878    0.271545    0.009576
    2.600000    0.046407    0.110046    0.406396   -0.001049    0.192836   -0.001634
    2.700000    0.036114    0.529047    1.141667   -0.001576    0.725743   -0.001017
    2.800000    0.116643    1.814027    4.647040   -0.021775    2.784628   -0.034372
    2.900000    0.378656    0.191334    0.522352    0.009684    0.275151    0.006122
    3.000000    0.380660    0.064396    0.145083    0.003635    0.055567    0.003650
    3.100000    0.604611    0.055677    0.129358    0.003873    0.049248    0.008012
    3.200000    1.693865    0.285820    0.752440   -0.004258    0.417384   -0.011339
    3.300000    0.265637    0.538295    1.463243   -0.020899    0.840869   -0.038649
    3.400000    1.475903    0.155861    0.357263    0.017541    0.164628    0.029987
    3.500000    1.409118    0.090406    0.082989    0.003530    0.036237    0.006961
    3.600000    1.625509    0.107875    0.050499    0.005372   -0.019033    0.000760
    3.700000    3.212788    0.101567    0.166300    0.003696    0.031957   -0.014109
    3.800000    2.273232    0.398001    0.925059    0.021770    0.539938    0.017037
    3.900000    2.300679    0.188933    0.402636    0.007913    0.230612    0.003524
    4.000000    2.348237    0.253468    0.482093    0.009240    0.227622    0.006356
    4.100000    1.766761    0.395833    0.282029    0.019533    0.013158    0.015107
    4.200000    2.285232    0.659457    0.965020   -0.027322    0.420531   -0.054456
    4.300000    3.613588    0.476094    1.111743    0.006529    0.642296   -0.003330
    4.400000    3.740413    0.306726    0.729880    0.006534    0.384955   -0.002267
    4.500000    0.599878    0.699361    0.820518   -0.011788    0.164319   -0.011304
    4.600000    1.169803    1.171998    2.383158    0.006248    1.066382    0.009073
    4.700000    1.159473    0.747671    1.549087    0.011511    0.633005    0.004435
    4.800000    1.198923    0.805120    1.438075   -0.004611    0.671920   -0.018410
    4.900000    1.177203    0.808757    1.083983   -0.002585    0.151081    0.002099
    5.000000    1.276566    0.843121    2.141752    0.006395    0.886165    0.027267
    5.100000    1.392727    0.650536    1.258297    0.009840    0.482104    0.014231
    5.200000    1.264878    0.621074    1.316014   -0.001757    0.537367    0.003025
    5.300000    1.105064    1.043753    2.351662   -0.005695    1.043665   -0.007459
    5.400000    1.228528    0.501017    1.126201   -0.019246    0.404109   -0.030309
    5.500000    0.716956    0.761002    1.569106   -0.004275    0.667178   -0.012346
    5.600000    0.760108    0.605828    0.865878   -0.005457    0.314053   -0.003290
    5.700000    0.710983    0.557237    0.866783   -0.002534    0.161471   -0.001586
    5.800000    0.773741    0.496647    0.869041   -0.018804    0.324852   -0.025001
    5.900000    0.501324    0.475749    0.817098    0.001604    0.275980    0.005582
    6.000000    0.600295    0.743977    0.532344    0.009485    0.126546    0.007493
    6.100000    0.716580    0.748557    0.542856    0.004969    0.058129   -0.001482
    6.200000    0.760358    0.704421    0.467970   -0.004319   -0.024243   -0.002349
    6.300000    0.720420    0.526130    0.555438    0.001779    0.049359   -0.001826
    6.400000    0.689341    0.614215    0.653416    0.004604    0.066468    0.005180
    6.500000    0.610571    0.684313    0.731462    0.000667    0.000237   -0.000066
    6.600000    0.619756    0.571333    0.628615   -0.001263   -0.067785    0.000144
    6.700000    0.766231    0.742872    0.656328   -0.011498   -0.034407    0.004732
    6.800000    0.638461    0.728630    0.605054   -0.002941   -0.050727   -0.000224
    6.900000    0.829629    0.776449    0.656376    0.002605   -0.085443    0.004480
    7.000000    0.685766    0.833478    0.605850   -0.001013   -0.158553   -0.002137
    7.100000    0.832384    1.015329    0.617603    0.000259   -0.212853   -0.005482
    7.200000    0.829430    1.272392    0.729493    0.011189   -0.395325   -0.009030
    7.300000    0.625000    1.627296    0.685565   -0.008584   -0.476207    0.006348
    7.400000    0.695569    1.774093    1.041904   -0.001833   -0.756053   -0.000267
    7.500000    0.837250    1.751476    0.932689    0.021191   -0.543533   -0.003503
    7.600000    0.762106    1.638170    0.965054   -0.003740   -0.631299   -0.006515
    7.700000    0.787308    2.075340    0.982794   -0.010916   -0.768101    0.011109
    7.800000    0.705602    1.671766    1.181603    0.004770   -0.569591   -0.005541
    7.900000    0.700671    1.623040    1.124898   -0.004842   -0.459308   -0.003160
    8.000000    0.851575    1.676576    1.048714   -0.022437   -0.483956    0.008856
    8.100000    0.770966    1.665776    1.129892   -0.008489   -0.492618    0.004565
    8.200000    1.124856    1.911194    1.112900    0.026447   -0.584698   -0.011025
    8.300000    1.102000    1.567916    1.053393   -0.004805   -0.345542   -0.003699
    8.400000    1.048895    1.563430    1.031688    0.003714   -0.375934   -0.000129
    8.500000    0.893630    1.517098    0.914630   -0.004806   -0.265042    0.001934
    8.600000    1.046825    1.373776    0.977222   -0.003215   -0.184979    0.003243
    8.700000    1.085556    1.231733    0.909475   -0.004072   -0.244108    0.001897
    8.800000    0.891669    1.363419    0.930604    0.001368   -0.217025    0.006724
    8.900000    0.893152    1.332157    1.037641    0.002315   -0.180725    0.000124
    9.000000    0.897151    1.617051    1.079693    0.006010   -0.102805    0.009873
    9.100000    0.907261    1.417139    0.995387    0.003112   -0.189563    0.004254
    9.200000    0.996408    1.239222    0.908985    0.005086   -0.134680   -0.000490
    9.300000    1.002499    1.549905    1.012453    0.002721   -0.169819    0.002279
    9.400000    0.991511    1.469611    0.996355   -0.001910   -0.260517   -0.005719
    9.500000    1.053624    1.499300    1.165648   -0.001341   -0.264655   -0.000268
    9.600000    1.187717    1.515535    1.228558    0.000577   -0.373508    0.007405
    9.700000    1.262231    1.504776    1.226764   -0.012196   -0.268583   -0.003599
    9.800000    1.342607    1.703276    1.337542    0.005836   -0.286179    0.025945
    9.900000    1.251769    1.707101    1.291178    0.007233   -0.216672    0.005505
   10.000000    1.410806    1.506698    1.289568    0.004651   -0.184231    0.005736
   10.100000    1.540524    1.396759    1.246918   -0.007044   -0.142019    0.004219
   10.200000    1.476619    1.400243    1.267432    0.005425   -0.085999   -0.005773
   10.300000    1.625105    1.538513    1.381678    0.001087   -0.075390   -0.000545
   10.400000    1.803009    1.468537    1.452726   -0.007972   -0.059510    0.000297
   10.500000    1.715748    1.502147    1.463478    0.009446   -0.096105    0.001207
   10.600000    1.656518    1.925289    1.614551   -0.002783   -0.190716    0.002219
   10.700000    1.559698    2.096818    1.509539    0.003981   -0.189850    0.008386
   10.800000    1.395235    1.644237    1.519235    0.005002   -0.091015   -0.000942
   10.900000    1.499477    1.778251    1.546243    0.003195   -0.161269    0.010088
   11.000000    1.440835    1.850479    1.552611    0.003323   -0.263276    0.004753
   11.100000    1.532789    1.806027    1.553247   -0.004473   -0.193462    0.016402
   11.200000    1.465117    1.600782    1.415078    0.008573   -0.196619    0.008312
   11.300000    1.512694    1.658828    1.641516    0.006119   -0.234488    0.000730
   11.400000    1.452923    1.523410    1.563331    0.005551   -0.291958   -0.010165
   11.500000    1.517411    1.618282    1.512901    0.001830   -0.277445   -0.003718
   11.600000    1.502337    1.645004    1.458705   -0.003745   -0.251509    0.003632
   11.700000    1.467613    1.490062    1.472118   -0.009900   -0.245331    0.000483
   12.000000    1.676972    1.781089    1.734928    0.002068   -0.210608   -0.002136
   12.500000    1.783794    1.836438    1.922089    0.006974    0.003282   -0.002031
   13.000000    1.990093    1.922314    1.930961   -0.009525    0.058031    0.014037
   13.500000    2.462981    2.017367    2.264500    0.023729    0.008841   -0.003393
   14.000000    3.056702    2.062236    3.070974    0.005481    0.092056    0.001028
   14.500000    3.019439    2.620168    2.962720   -0.008163    0.326267    0.007427
   15.000000    2.422168    2.475830    2.637948    0.001980    0.108047    0.018750
   15.500000    2.243562    2.409942    2.312746   -0.014400    0.037598    0.016001
   16.000000    2.198377    2.458197    2.069646   -0.015217    0.037265   -0.013420
   16.500000    2.147663    2.206628    1.873360    0.005633   -0.139901   -0.011645
   17.000000    2.018141    2.159806    2.262303   -0.016848   -0.024582   -0.001783
   17.500000    1.737346    1.850444    1.699070   -0.004837   -0.019892   -0.010290
   18.000000    1.448915    1.423904    1.443981   -0.001391   -0.000022   -0.014107
   18.500000    1.179387    1.139035    1.304091    0.007848    0.004538   -0.002861
   19.000000    1.125190    1.082748    1.127812    0.006926   -0.051787   -0.004306
   19.500000    1.053912    1.005466    1.035400   -0.006309   -0.006249    0.001140
   20.000000    0.941209    0.944019    0.942510    0.010821    0.061056    0.005872
   20.500000    0.822264    0.835899    0.859278    0.005346    0.026809   -0.003148
   21.000000    0.717129    0.723327    0.726916   -0.001512    0.021916   -0.010336
   21.500000    0.668674    0.676083    0.651848   -0.002414    0.015523   -0.006473
   22.000000    0.654025    0.683930    0.625352   -0.001968   -0.018710    0.001961
   22.500000    0.596543    0.671862    0.657708   -0.003549   -0.004075   -0.001561
   23.000000    0.571517    0.526858    0.577772    0.004501    0.013707   -0.003079
   23.500000    0.513487    0.512075    0.558034    0.002192    0.023463    0.001093
```

Every transition under 30 eV was moved up by the 1.387 eV that brings the gap to HSE06's, with its dipole kept, and ε₁ was found again. That takes the mean static permittivity from 2.82 to 2.55, with principal values from 2.37 to 2.65.

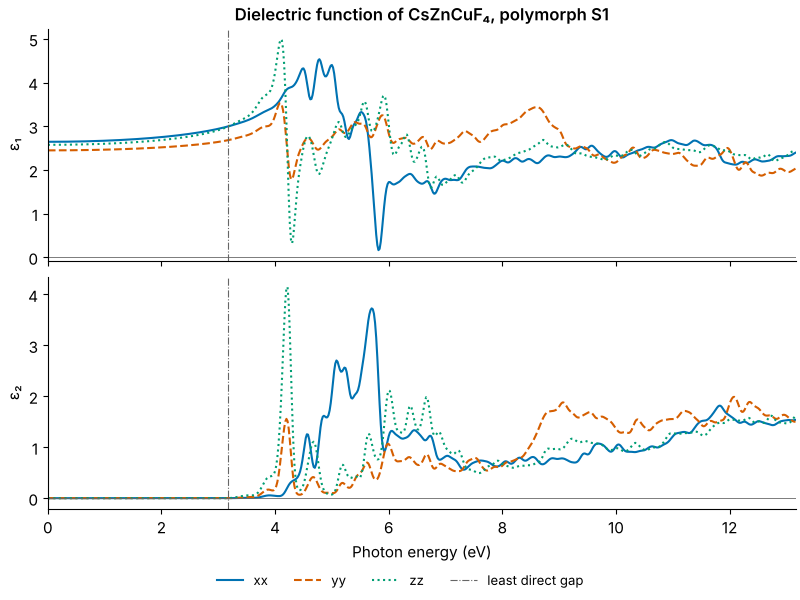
The real (top) and imaginary (bottom) diagonal parts of the dielectric tensor from independent transitions in r²SCAN+rVV10, moved up by 1.39 eV to HSE06's gap, smoothed by 0.05 eV.

The table gives the tensor that results, in the axes above, each value as a mean over 0.02 eV. The complex index is n + ik = √ε, the absorption coefficient is α = 4πk/λ, and the reflectance face on is |(√ε − 1)/(√ε + 1)|². In the table n, k and α are those of the mean of the tensor's diagonal, and R is the mean over its three principal polarisations.

| Energy (eV) | ε₁ xx | ε₁ yy | ε₁ zz | ε₁ xy | ε₁ xz | ε₁ yz | ε₂ xx | ε₂ yy | ε₂ zz | ε₂ xy | ε₂ xz | ε₂ yz | n | k | α (1/µm) | R (%) |
| --- | --- | --- | --- | --- | --- | --- | --- | --- | --- | --- | --- | --- | --- | --- | --- | --- |
| 0.0 | 2.64 | 2.45 | 2.57 | 0.00 | 0.00 | 0.13 | 0.00 | 0.00 | 0.00 | 0.00 | 0.00 | 0.00 | 1.598 | 0.000 | 0.00 | 5.3 |
| 0.5 | 2.65 | 2.45 | 2.58 | 0.00 | 0.00 | 0.13 | 0.00 | 0.00 | 0.00 | 0.00 | 0.00 | 0.00 | 1.600 | 0.000 | 0.00 | 5.3 |
| 1.0 | 2.67 | 2.46 | 2.60 | 0.00 | 0.00 | 0.14 | 0.00 | 0.00 | 0.00 | 0.00 | 0.00 | 0.00 | 1.605 | 0.000 | 0.00 | 5.4 |
| 1.5 | 2.70 | 2.48 | 2.63 | 0.00 | 0.00 | 0.15 | 0.00 | 0.00 | 0.00 | 0.00 | 0.00 | 0.00 | 1.614 | 0.000 | 0.00 | 5.5 |
| 2.0 | 2.75 | 2.52 | 2.68 | 0.00 | 0.00 | 0.17 | 0.00 | 0.00 | 0.00 | 0.00 | 0.00 | 0.00 | 1.628 | 0.000 | 0.00 | 5.7 |
| 2.2 | 2.78 | 2.53 | 2.71 | 0.00 | 0.00 | 0.18 | 0.00 | 0.00 | 0.00 | 0.00 | 0.00 | 0.00 | 1.635 | 0.000 | 0.00 | 5.8 |
| 2.3 | 2.79 | 2.54 | 2.73 | 0.00 | 0.00 | 0.19 | 0.00 | 0.00 | 0.00 | 0.00 | 0.00 | 0.00 | 1.639 | 0.000 | 0.00 | 5.9 |
| 2.4 | 2.81 | 2.55 | 2.75 | 0.00 | 0.00 | 0.19 | 0.00 | 0.00 | 0.00 | 0.00 | 0.00 | 0.00 | 1.644 | 0.000 | 0.00 | 5.9 |
| 2.5 | 2.83 | 2.56 | 2.77 | 0.00 | 0.00 | 0.20 | 0.00 | 0.00 | 0.00 | 0.00 | 0.00 | 0.00 | 1.649 | 0.000 | 0.00 | 6.0 |
| 2.6 | 2.84 | 2.58 | 2.79 | 0.00 | 0.00 | 0.21 | 0.00 | 0.00 | 0.00 | 0.00 | 0.00 | 0.00 | 1.654 | 0.000 | 0.00 | 6.1 |
| 2.7 | 2.87 | 2.59 | 2.81 | 0.00 | 0.00 | 0.22 | 0.00 | 0.00 | 0.00 | 0.00 | 0.00 | 0.00 | 1.660 | 0.000 | 0.00 | 6.2 |
| 2.8 | 2.89 | 2.60 | 2.84 | 0.00 | 0.00 | 0.23 | 0.00 | 0.00 | 0.00 | 0.00 | 0.00 | 0.00 | 1.667 | 0.000 | 0.00 | 6.2 |
| 2.9 | 2.91 | 2.62 | 2.87 | 0.00 | 0.00 | 0.25 | 0.00 | 0.00 | 0.00 | 0.00 | 0.00 | 0.00 | 1.674 | 0.000 | 0.00 | 6.3 |
| 3.0 | 2.94 | 2.64 | 2.91 | 0.00 | 0.00 | 0.26 | 0.00 | 0.00 | 0.00 | 0.00 | 0.00 | 0.00 | 1.682 | 0.000 | 0.00 | 6.5 |
| 3.1 | 2.97 | 2.66 | 2.95 | 0.00 | 0.00 | 0.28 | 0.00 | 0.00 | 0.00 | 0.00 | 0.00 | 0.00 | 1.691 | 0.000 | 0.00 | 6.6 |
| 3.2 | 3.00 | 2.69 | 3.01 | 0.00 | 0.00 | 0.31 | 0.00 | 0.00 | 0.00 | 0.00 | 0.00 | 0.00 | 1.703 | 0.000 | 0.00 | 6.7 |
| 3.3 | 3.04 | 2.72 | 3.07 | 0.00 | 0.00 | 0.34 | 0.00 | 0.00 | 0.01 | 0.00 | 0.00 | 0.00 | 1.716 | 0.002 | 0.06 | 6.9 |
| 3.4 | 3.08 | 2.75 | 3.14 | 0.00 | 0.00 | 0.38 | 0.01 | 0.01 | 0.04 | 0.00 | 0.00 | 0.02 | 1.730 | 0.006 | 0.20 | 7.1 |
| 3.5 | 3.13 | 2.79 | 3.20 | 0.00 | 0.00 | 0.41 | 0.01 | 0.02 | 0.06 | 0.00 | 0.00 | 0.03 | 1.743 | 0.008 | 0.29 | 7.3 |
| 3.6 | 3.18 | 2.83 | 3.31 | 0.00 | 0.00 | 0.47 | 0.01 | 0.02 | 0.05 | 0.00 | 0.00 | 0.03 | 1.763 | 0.007 | 0.27 | 7.6 |
| 3.7 | 3.25 | 2.92 | 3.51 | 0.00 | -0.01 | 0.58 | 0.01 | 0.04 | 0.08 | 0.00 | 0.00 | 0.05 | 1.797 | 0.012 | 0.47 | 8.1 |
| 3.8 | 3.33 | 3.01 | 3.71 | 0.00 | 0.00 | 0.69 | 0.04 | 0.13 | 0.28 | -0.01 | -0.01 | 0.18 | 1.830 | 0.041 | 1.57 | 8.6 |
| 3.9 | 3.38 | 2.99 | 3.73 | 0.00 | 0.00 | 0.67 | 0.06 | 0.18 | 0.45 | 0.00 | 0.01 | 0.26 | 1.835 | 0.062 | 2.46 | 8.7 |
| 4.0 | 3.46 | 3.18 | 4.12 | -0.01 | -0.01 | 0.92 | 0.04 | 0.11 | 0.42 | 0.00 | 0.00 | 0.19 | 1.895 | 0.050 | 2.03 | 9.4 |
| 4.1 | 3.61 | 3.75 | 5.32 | -0.01 | -0.02 | 1.71 | 0.03 | 0.75 | 1.55 | -0.01 | -0.01 | 1.02 | 2.064 | 0.188 | 7.83 | 12.0 |
| 4.2 | 3.89 | 2.85 | 3.93 | 0.00 | -0.01 | 0.59 | 0.19 | 1.94 | 5.23 | -0.03 | -0.04 | 3.05 | 1.985 | 0.618 | 26.29 | 15.4 |
| 4.3 | 3.86 | 1.54 | -0.48 | 0.02 | 0.03 | -1.79 | 0.37 | 0.14 | 0.37 | 0.01 | 0.01 | 0.19 | 1.286 | 0.114 | 4.96 | 30.2 |
| 4.4 | 4.05 | 2.34 | 1.81 | 0.01 | 0.01 | -0.48 | 0.40 | 0.07 | 0.15 | 0.00 | 0.00 | 0.05 | 1.655 | 0.061 | 2.72 | 6.1 |
| 4.5 | 4.52 | 2.63 | 2.54 | 0.00 | 0.00 | -0.05 | 0.69 | 0.06 | 0.13 | 0.00 | 0.01 | 0.05 | 1.799 | 0.081 | 3.68 | 8.1 |
| 4.6 | 3.25 | 2.78 | 2.86 | -0.01 | -0.03 | 0.13 | 1.36 | 0.34 | 0.85 | -0.01 | -0.02 | 0.49 | 1.738 | 0.244 | 11.38 | 8.3 |
| 4.7 | 4.05 | 2.49 | 2.18 | 0.02 | 0.03 | -0.34 | 0.29 | 0.51 | 1.45 | -0.02 | -0.03 | 0.81 | 1.719 | 0.218 | 10.38 | 9.1 |
| 4.8 | 4.84 | 2.49 | 1.90 | 0.01 | 0.02 | -0.45 | 1.82 | 0.14 | 0.30 | 0.02 | 0.04 | 0.13 | 1.766 | 0.213 | 10.35 | 8.0 |
| 4.9 | 4.09 | 2.68 | 2.40 | 0.01 | 0.00 | -0.19 | 1.46 | 0.10 | 0.08 | 0.00 | 0.01 | 0.04 | 1.755 | 0.156 | 7.75 | 7.9 |
| 5.0 | 4.65 | 2.73 | 2.69 | 0.01 | 0.01 | -0.04 | 1.74 | 0.09 | 0.05 | 0.01 | 0.00 | -0.02 | 1.840 | 0.171 | 8.65 | 9.1 |
| 5.1 | 3.04 | 2.94 | 3.14 | 0.01 | 0.01 | 0.23 | 2.93 | 0.11 | 0.16 | 0.00 | -0.02 | 0.04 | 1.769 | 0.302 | 15.59 | 10.1 |
| 5.2 | 3.58 | 2.77 | 2.61 | 0.00 | 0.00 | -0.13 | 2.44 | 0.38 | 0.87 | 0.02 | 0.01 | 0.50 | 1.763 | 0.348 | 18.36 | 9.5 |
| 5.3 | 2.17 | 2.90 | 2.81 | -0.01 | -0.01 | -0.05 | 1.98 | 0.18 | 0.38 | 0.00 | 0.00 | 0.22 | 1.641 | 0.258 | 13.84 | 8.0 |
| 5.4 | 3.19 | 3.23 | 3.07 | 0.00 | 0.01 | -0.03 | 2.49 | 0.37 | 0.53 | 0.01 | 0.01 | 0.19 | 1.805 | 0.312 | 17.10 | 10.1 |
| 5.5 | 3.84 | 3.07 | 3.22 | -0.01 | -0.02 | 0.17 | 2.40 | 0.47 | 0.29 | 0.02 | 0.01 | -0.02 | 1.859 | 0.283 | 15.79 | 10.3 |
| 5.6 | 3.73 | 3.12 | 3.90 | 0.00 | 0.00 | 0.69 | 2.89 | 0.83 | 1.34 | -0.03 | -0.05 | 0.65 | 1.942 | 0.434 | 24.64 | 12.3 |
| 5.7 | 2.01 | 2.64 | 2.66 | -0.01 | 0.00 | -0.15 | 3.68 | 0.41 | 0.95 | 0.01 | -0.01 | 0.55 | 1.643 | 0.511 | 29.51 | 11.1 |
| 5.8 | -0.44 | 3.04 | 3.10 | 0.00 | 0.01 | -0.04 | 3.21 | 0.32 | 0.73 | 0.01 | 0.01 | 0.38 | 1.461 | 0.486 | 28.55 | 14.8 |
| 5.9 | 1.01 | 3.32 | 3.84 | 0.00 | 0.01 | 0.34 | 0.59 | 0.74 | 0.95 | -0.01 | -0.01 | 0.23 | 1.666 | 0.228 | 13.61 | 7.4 |
| 6.0 | 1.90 | 2.73 | 2.94 | 0.01 | 0.01 | 0.06 | 1.30 | 1.13 | 2.38 | 0.01 | 0.02 | 1.09 | 1.660 | 0.482 | 29.34 | 9.6 |
| 6.1 | 1.61 | 2.55 | 2.10 | -0.01 | -0.01 | -0.42 | 1.00 | 0.69 | 1.37 | 0.01 | 0.00 | 0.54 | 1.485 | 0.344 | 21.25 | 6.5 |
| 6.2 | 1.67 | 2.70 | 2.57 | -0.01 | 0.00 | -0.25 | 1.13 | 0.79 | 1.41 | -0.01 | -0.02 | 0.64 | 1.561 | 0.355 | 22.30 | 7.3 |
| 6.3 | 1.86 | 2.76 | 2.93 | 0.00 | 0.01 | -0.01 | 1.24 | 0.74 | 1.07 | 0.00 | 0.01 | 0.20 | 1.617 | 0.315 | 20.14 | 7.2 |
| 6.4 | 2.00 | 2.54 | 2.00 | 0.01 | 0.02 | -0.49 | 1.38 | 0.78 | 1.87 | 0.01 | 0.04 | 0.70 | 1.539 | 0.435 | 28.24 | 8.5 |
| 6.5 | 1.67 | 2.63 | 2.29 | -0.02 | -0.02 | -0.28 | 1.25 | 0.63 | 1.23 | 0.00 | 0.01 | 0.46 | 1.520 | 0.341 | 22.49 | 6.8 |
| 6.6 | 1.57 | 2.81 | 2.72 | 0.00 | -0.01 | -0.13 | 1.15 | 0.64 | 1.39 | 0.00 | 0.00 | 0.57 | 1.575 | 0.337 | 22.53 | 7.3 |
| 6.7 | 1.90 | 2.36 | 1.32 | -0.01 | -0.02 | -0.87 | 1.15 | 0.96 | 2.13 | 0.00 | -0.01 | 0.92 | 1.448 | 0.488 | 33.11 | 9.8 |
| 6.8 | 1.23 | 2.58 | 1.73 | -0.01 | -0.01 | -0.62 | 1.05 | 0.49 | 1.05 | -0.02 | -0.03 | 0.36 | 1.393 | 0.310 | 21.34 | 5.7 |
| 6.9 | 1.76 | 2.62 | 1.60 | 0.00 | 0.00 | -0.73 | 0.75 | 0.75 | 1.47 | 0.00 | -0.01 | 0.62 | 1.453 | 0.341 | 23.82 | 7.0 |
| 7.0 | 1.87 | 2.62 | 1.76 | 0.01 | 0.01 | -0.81 | 0.79 | 0.61 | 0.91 | 0.00 | 0.00 | 0.24 | 1.467 | 0.263 | 18.63 | 5.5 |
| 7.1 | 1.76 | 2.62 | 1.76 | -0.01 | 0.00 | -0.51 | 0.72 | 0.55 | 0.85 | 0.00 | 0.00 | 0.17 | 1.451 | 0.243 | 17.52 | 4.8 |
| 7.2 | 1.76 | 2.75 | 2.01 | 0.01 | 0.02 | -0.48 | 0.76 | 0.51 | 0.94 | -0.02 | -0.02 | 0.36 | 1.495 | 0.248 | 18.07 | 5.5 |
| 7.3 | 1.89 | 2.86 | 1.59 | 0.00 | 0.01 | -0.78 | 0.51 | 0.47 | 0.72 | 0.00 | 0.01 | 0.23 | 1.466 | 0.193 | 14.30 | 4.9 |
| 7.4 | 2.08 | 2.81 | 1.92 | 0.00 | 0.00 | -0.69 | 0.62 | 0.72 | 0.54 | 0.01 | 0.01 | 0.13 | 1.521 | 0.206 | 15.46 | 5.1 |
| 7.5 | 2.07 | 2.79 | 1.97 | -0.01 | 0.00 | -0.72 | 0.71 | 0.73 | 0.54 | 0.00 | 0.00 | 0.05 | 1.523 | 0.217 | 16.50 | 5.2 |
| 7.6 | 2.06 | 2.54 | 2.14 | 0.00 | 0.00 | -0.53 | 0.75 | 0.63 | 0.46 | 0.00 | 0.00 | -0.01 | 1.513 | 0.203 | 15.61 | 4.9 |
| 7.7 | 2.05 | 2.70 | 2.29 | 0.00 | 0.01 | -0.57 | 0.71 | 0.51 | 0.56 | 0.00 | 0.00 | 0.03 | 1.543 | 0.192 | 14.99 | 5.2 |
| 7.8 | 2.01 | 2.87 | 2.23 | -0.01 | 0.00 | -0.63 | 0.68 | 0.60 | 0.66 | 0.00 | 0.01 | 0.07 | 1.554 | 0.208 | 16.45 | 5.5 |
| 7.9 | 2.13 | 2.87 | 2.35 | 0.00 | 0.00 | -0.61 | 0.61 | 0.65 | 0.83 | 0.00 | -0.01 | 0.00 | 1.581 | 0.221 | 17.68 | 5.8 |
| 8.0 | 2.26 | 3.07 | 2.22 | -0.01 | 0.01 | -0.58 | 0.65 | 0.61 | 0.62 | 0.00 | 0.00 | -0.07 | 1.598 | 0.196 | 15.92 | 5.9 |
| 8.1 | 2.10 | 3.01 | 2.24 | 0.00 | 0.00 | -0.59 | 0.70 | 0.72 | 0.63 | -0.01 | 0.01 | -0.05 | 1.580 | 0.216 | 17.77 | 5.7 |
| 8.2 | 2.29 | 3.11 | 2.31 | 0.01 | 0.00 | -0.62 | 0.69 | 0.74 | 0.60 | 0.00 | 0.00 | -0.06 | 1.618 | 0.210 | 17.45 | 6.2 |
| 8.3 | 2.24 | 3.16 | 2.40 | 0.00 | 0.00 | -0.65 | 0.88 | 0.79 | 0.69 | 0.00 | 0.00 | -0.10 | 1.631 | 0.241 | 20.31 | 6.6 |
| 8.4 | 2.23 | 3.34 | 2.46 | 0.00 | 0.01 | -0.69 | 0.70 | 0.86 | 0.61 | 0.00 | 0.00 | -0.16 | 1.651 | 0.219 | 18.64 | 6.6 |
| 8.5 | 2.24 | 3.38 | 2.47 | 0.00 | 0.00 | -0.70 | 0.82 | 1.04 | 0.61 | 0.00 | 0.00 | -0.23 | 1.661 | 0.248 | 21.40 | 6.9 |
| 8.6 | 2.11 | 3.43 | 2.56 | 0.00 | 0.00 | -0.70 | 0.81 | 1.30 | 0.74 | 0.01 | -0.01 | -0.38 | 1.667 | 0.284 | 24.79 | 7.2 |
| 8.7 | 2.25 | 3.35 | 2.74 | 0.00 | 0.00 | -0.73 | 0.64 | 1.58 | 0.72 | -0.01 | 0.01 | -0.52 | 1.693 | 0.290 | 25.58 | 7.5 |
| 8.8 | 2.37 | 3.12 | 2.53 | 0.00 | 0.00 | -0.42 | 0.74 | 1.75 | 1.01 | 0.00 | 0.00 | -0.72 | 1.671 | 0.348 | 31.04 | 7.9 |
| 8.9 | 2.27 | 3.02 | 2.57 | 0.00 | 0.00 | -0.43 | 0.82 | 1.73 | 0.97 | 0.01 | 0.00 | -0.55 | 1.657 | 0.354 | 31.91 | 7.7 |
| 9.0 | 2.33 | 3.00 | 2.48 | 0.00 | 0.00 | -0.37 | 0.78 | 1.76 | 0.96 | 0.00 | -0.01 | -0.66 | 1.651 | 0.354 | 32.27 | 7.7 |
| 9.1 | 2.27 | 2.51 | 2.61 | 0.00 | 0.01 | -0.10 | 0.77 | 1.90 | 1.01 | -0.01 | 0.01 | -0.70 | 1.614 | 0.379 | 34.99 | 7.8 |
| 9.2 | 2.31 | 2.55 | 2.52 | 0.00 | 0.00 | -0.07 | 0.69 | 1.65 | 1.19 | 0.00 | -0.01 | -0.54 | 1.610 | 0.365 | 34.05 | 7.5 |
| 9.3 | 2.40 | 2.43 | 2.34 | -0.01 | 0.00 | -0.09 | 0.68 | 1.56 | 1.12 | 0.00 | 0.00 | -0.48 | 1.586 | 0.353 | 33.30 | 7.1 |
| 9.4 | 2.59 | 2.54 | 2.43 | 0.00 | 0.00 | -0.03 | 0.90 | 1.68 | 1.11 | -0.02 | 0.01 | -0.45 | 1.632 | 0.377 | 35.93 | 7.9 |
| 9.5 | 2.42 | 2.51 | 2.29 | 0.00 | 0.00 | -0.03 | 0.76 | 1.67 | 1.12 | -0.01 | 0.01 | -0.48 | 1.594 | 0.371 | 35.69 | 7.3 |
| 9.6 | 2.55 | 2.22 | 2.31 | -0.01 | 0.00 | 0.13 | 1.08 | 1.68 | 1.08 | 0.01 | -0.01 | -0.47 | 1.588 | 0.402 | 39.13 | 7.7 |
| 9.7 | 2.38 | 2.44 | 2.29 | 0.00 | 0.00 | -0.01 | 1.07 | 1.61 | 1.07 | 0.00 | 0.00 | -0.38 | 1.589 | 0.393 | 38.65 | 7.4 |
| 9.8 | 2.29 | 2.25 | 2.21 | 0.00 | 0.00 | 0.14 | 1.04 | 1.58 | 1.02 | 0.00 | 0.00 | -0.38 | 1.550 | 0.392 | 38.89 | 7.1 |
| 9.9 | 2.32 | 2.21 | 2.30 | 0.00 | 0.00 | 0.12 | 0.88 | 1.53 | 0.92 | 0.00 | 0.00 | -0.26 | 1.551 | 0.357 | 35.83 | 6.7 |
| 10.0 | 2.49 | 2.16 | 2.37 | 0.00 | -0.01 | 0.08 | 1.08 | 1.37 | 1.01 | 0.00 | 0.00 | -0.18 | 1.573 | 0.367 | 37.17 | 7.0 |
| 10.1 | 2.22 | 2.32 | 2.30 | 0.00 | 0.00 | 0.02 | 1.03 | 1.24 | 0.92 | 0.00 | 0.00 | -0.25 | 1.548 | 0.343 | 35.12 | 6.4 |
| 10.2 | 2.36 | 2.28 | 2.42 | 0.00 | 0.00 | 0.09 | 0.90 | 1.32 | 0.92 | 0.00 | 0.00 | -0.21 | 1.570 | 0.333 | 34.46 | 6.6 |
| 10.3 | 2.39 | 2.61 | 2.51 | -0.01 | 0.00 | 0.03 | 0.90 | 1.40 | 1.08 | 0.00 | 0.00 | -0.18 | 1.620 | 0.348 | 36.34 | 7.3 |
| 10.4 | 2.49 | 2.26 | 2.26 | 0.00 | 0.00 | -0.04 | 0.95 | 1.62 | 1.05 | 0.00 | 0.01 | -0.13 | 1.576 | 0.383 | 40.42 | 7.2 |
| 10.5 | 2.51 | 2.30 | 2.37 | 0.00 | 0.00 | 0.00 | 0.93 | 1.42 | 0.98 | 0.00 | 0.00 | -0.20 | 1.586 | 0.349 | 37.15 | 6.9 |
| 10.6 | 2.55 | 2.43 | 2.54 | -0.01 | 0.00 | -0.03 | 1.04 | 1.29 | 0.99 | 0.00 | 0.00 | -0.14 | 1.620 | 0.341 | 36.62 | 7.2 |
| 10.7 | 2.50 | 2.43 | 2.47 | 0.00 | 0.00 | -0.11 | 0.99 | 1.52 | 0.99 | 0.00 | 0.00 | -0.18 | 1.611 | 0.361 | 39.16 | 7.3 |
| 10.8 | 2.63 | 2.44 | 2.61 | 0.00 | 0.00 | -0.09 | 1.04 | 1.54 | 1.05 | 0.00 | 0.00 | -0.27 | 1.642 | 0.368 | 40.33 | 7.8 |
| 10.9 | 2.65 | 2.41 | 2.69 | 0.00 | 0.00 | -0.04 | 1.06 | 1.52 | 1.22 | 0.00 | -0.01 | -0.26 | 1.652 | 0.384 | 42.41 | 8.1 |
| 11.0 | 2.70 | 2.36 | 2.50 | -0.01 | 0.01 | -0.01 | 1.21 | 1.52 | 1.27 | 0.00 | 0.00 | -0.37 | 1.640 | 0.407 | 45.37 | 8.2 |
| 11.1 | 2.59 | 2.44 | 2.48 | 0.01 | 0.00 | 0.07 | 1.26 | 1.53 | 1.24 | -0.01 | 0.00 | -0.28 | 1.635 | 0.412 | 46.30 | 8.1 |
| 11.2 | 2.57 | 2.26 | 2.43 | 0.01 | 0.00 | 0.14 | 1.32 | 1.73 | 1.30 | 0.01 | 0.02 | -0.30 | 1.619 | 0.447 | 50.77 | 8.4 |
| 11.3 | 2.58 | 2.17 | 2.45 | 0.00 | 0.00 | 0.14 | 1.23 | 1.70 | 1.29 | 0.00 | 0.01 | -0.22 | 1.609 | 0.436 | 49.98 | 8.2 |
| 11.4 | 2.67 | 2.09 | 2.46 | -0.01 | -0.01 | 0.12 | 1.43 | 1.49 | 1.31 | 0.00 | 0.01 | -0.20 | 1.612 | 0.438 | 50.56 | 8.2 |
| 11.5 | 2.59 | 2.04 | 2.37 | 0.00 | -0.01 | 0.19 | 1.54 | 1.38 | 1.23 | -0.01 | 0.00 | -0.12 | 1.588 | 0.436 | 50.84 | 7.9 |
| 11.6 | 2.57 | 2.35 | 2.56 | -0.01 | 0.00 | 0.12 | 1.49 | 1.46 | 1.27 | 0.00 | 0.00 | -0.07 | 1.637 | 0.430 | 50.50 | 8.3 |
| 11.7 | 2.58 | 2.20 | 2.57 | 0.01 | 0.00 | 0.09 | 1.65 | 1.53 | 1.42 | 0.00 | 0.00 | -0.09 | 1.634 | 0.470 | 55.69 | 8.7 |
| 11.8 | 2.48 | 2.39 | 2.53 | 0.00 | 0.01 | 0.03 | 1.85 | 1.53 | 1.51 | -0.01 | 0.00 | -0.05 | 1.646 | 0.494 | 59.11 | 9.1 |
| 11.9 | 2.11 | 2.38 | 2.41 | 0.00 | 0.00 | -0.04 | 1.63 | 1.47 | 1.43 | 0.01 | 0.00 | -0.10 | 1.589 | 0.476 | 57.35 | 8.3 |
| 12.0 | 2.12 | 2.46 | 2.38 | 0.00 | 0.00 | 0.06 | 1.62 | 1.90 | 1.59 | 0.00 | 0.00 | -0.15 | 1.612 | 0.528 | 64.23 | 9.2 |
| 12.1 | 2.12 | 2.09 | 2.34 | 0.00 | 0.00 | 0.13 | 1.57 | 2.12 | 1.54 | 0.00 | 0.01 | -0.18 | 1.578 | 0.553 | 67.76 | 9.3 |
| 12.2 | 2.23 | 1.97 | 2.34 | -0.01 | 0.00 | -0.02 | 1.43 | 1.60 | 1.53 | 0.00 | 0.00 | -0.09 | 1.555 | 0.488 | 60.31 | 8.1 |
| 12.3 | 2.11 | 2.29 | 2.39 | -0.01 | 0.00 | -0.15 | 1.48 | 1.83 | 1.56 | 0.00 | 0.01 | -0.21 | 1.589 | 0.511 | 63.64 | 8.7 |
| 12.4 | 2.24 | 1.88 | 2.14 | -0.01 | 0.00 | 0.16 | 1.43 | 1.77 | 1.48 | 0.00 | 0.01 | -0.19 | 1.532 | 0.508 | 63.88 | 8.3 |
| 12.5 | 2.22 | 1.89 | 2.32 | 0.00 | -0.01 | 0.01 | 1.54 | 1.78 | 1.56 | -0.01 | 0.00 | -0.17 | 1.555 | 0.523 | 66.26 | 8.6 |
| 12.6 | 2.19 | 1.87 | 2.30 | 0.01 | 0.00 | 0.02 | 1.48 | 1.58 | 1.44 | 0.00 | 0.01 | -0.21 | 1.536 | 0.488 | 62.36 | 7.9 |
| 12.7 | 2.19 | 1.95 | 2.43 | 0.00 | 0.00 | -0.03 | 1.49 | 1.62 | 1.69 | 0.00 | 0.01 | -0.27 | 1.566 | 0.511 | 65.79 | 8.5 |
| 12.8 | 2.30 | 1.92 | 2.13 | 0.00 | 0.01 | 0.13 | 1.43 | 1.49 | 1.50 | 0.00 | 0.00 | -0.26 | 1.532 | 0.481 | 62.44 | 7.9 |
| 12.9 | 2.31 | 2.06 | 2.28 | 0.01 | 0.01 | 0.14 | 1.52 | 1.61 | 1.51 | 0.01 | 0.00 | -0.28 | 1.568 | 0.494 | 64.65 | 8.4 |
| 13.0 | 2.33 | 1.94 | 2.31 | -0.01 | -0.01 | 0.14 | 1.50 | 1.62 | 1.46 | -0.01 | 0.00 | -0.25 | 1.560 | 0.490 | 64.56 | 8.3 |
| 13.1 | 2.33 | 1.96 | 2.42 | 0.01 | -0.01 | 0.17 | 1.46 | 1.47 | 1.46 | 0.00 | 0.00 | -0.24 | 1.567 | 0.468 | 62.08 | 8.0 |
| 13.5 | 2.36 | 2.07 | 2.38 | 0.00 | -0.01 | 0.35 | 1.83 | 1.84 | 1.76 | 0.00 | -0.02 | -0.11 | 1.608 | 0.563 | 77.06 | 9.8 |
| 14.0 | 2.08 | 1.95 | 2.19 | 0.00 | 0.00 | 0.19 | 1.79 | 1.93 | 1.80 | 0.00 | 0.00 | 0.01 | 1.557 | 0.591 | 83.86 | 9.6 |
| 14.5 | 2.28 | 1.86 | 2.27 | -0.01 | 0.00 | 0.08 | 2.01 | 1.98 | 1.95 | 0.00 | 0.00 | 0.03 | 1.589 | 0.622 | 91.41 | 10.4 |
| 15.0 | 2.62 | 1.84 | 2.65 | 0.00 | -0.02 | 0.23 | 3.08 | 2.00 | 2.39 | 0.01 | -0.01 | 0.11 | 1.704 | 0.731 | 111.09 | 13.1 |
| 15.5 | 1.32 | 2.00 | 1.65 | 0.00 | -0.03 | 0.15 | 2.68 | 2.11 | 3.03 | -0.02 | -0.03 | 0.21 | 1.540 | 0.846 | 132.83 | 14.2 |
| 16.0 | 1.01 | 1.64 | 1.09 | 0.02 | -0.01 | -0.09 | 2.69 | 2.78 | 2.96 | 0.01 | -0.02 | 0.07 | 1.470 | 0.956 | 155.07 | 16.3 |
| 16.5 | 0.69 | 1.01 | 0.41 | -0.01 | -0.01 | -0.12 | 2.37 | 2.57 | 2.66 | 0.00 | 0.01 | 0.10 | 1.291 | 0.982 | 164.14 | 17.0 |
| 17.0 | 0.48 | 0.94 | 0.52 | 0.01 | 0.00 | -0.13 | 2.18 | 2.51 | 2.22 | -0.01 | 0.00 | -0.06 | 1.233 | 0.934 | 160.94 | 16.0 |
| 17.5 | 0.52 | 0.65 | 0.64 | 0.03 | -0.01 | -0.06 | 2.30 | 2.14 | 1.99 | 0.00 | 0.01 | -0.09 | 1.191 | 0.901 | 159.77 | 15.1 |
| 18.0 | 0.26 | 0.31 | 0.52 | -0.01 | 0.02 | 0.20 | 1.95 | 2.30 | 1.95 | 0.03 | 0.00 | -0.11 | 1.109 | 0.932 | 169.98 | 16.6 |
| 18.5 | -0.06 | 0.09 | -0.05 | 0.01 | 0.02 | -0.06 | 1.94 | 2.26 | 2.27 | 0.00 | 0.03 | -0.18 | 1.037 | 1.040 | 195.05 | 20.8 |
| 19.0 | 0.00 | -0.18 | -0.19 | 0.01 | 0.00 | 0.05 | 1.72 | 1.80 | 1.70 | -0.01 | 0.02 | -0.02 | 0.901 | 0.967 | 186.17 | 20.8 |
| 19.5 | -0.16 | -0.25 | -0.16 | 0.00 | 0.00 | 0.03 | 1.41 | 1.38 | 1.40 | -0.01 | 0.01 | -0.07 | 0.780 | 0.893 | 176.44 | 21.3 |
| 20.0 | -0.03 | -0.12 | -0.11 | 0.00 | 0.00 | -0.05 | 1.13 | 1.27 | 1.17 | -0.01 | 0.00 | 0.06 | 0.744 | 0.799 | 162.00 | 19.1 |
| 20.5 | 0.02 | -0.11 | -0.06 | 0.00 | 0.00 | 0.05 | 1.13 | 1.13 | 1.12 | 0.00 | 0.00 | -0.03 | 0.735 | 0.766 | 159.26 | 18.3 |
| 21.0 | 0.03 | -0.07 | 0.04 | 0.00 | 0.01 | 0.07 | 1.00 | 0.93 | 0.99 | 0.00 | 0.00 | 0.04 | 0.697 | 0.699 | 148.76 | 17.4 |
| 21.5 | 0.05 | 0.00 | 0.10 | 0.00 | 0.00 | -0.03 | 0.88 | 0.88 | 0.89 | 0.00 | 0.00 | 0.06 | 0.685 | 0.645 | 140.65 | 15.9 |
| 22.0 | 0.14 | 0.08 | 0.10 | 0.00 | 0.00 | -0.03 | 0.81 | 0.76 | 0.81 | -0.01 | 0.00 | 0.02 | 0.673 | 0.590 | 131.60 | 14.5 |
| 22.5 | 0.11 | 0.11 | 0.07 | 0.00 | 0.00 | -0.02 | 0.69 | 0.65 | 0.68 | 0.00 | 0.00 | -0.04 | 0.625 | 0.540 | 123.22 | 14.8 |
| 23.0 | 0.21 | 0.23 | 0.20 | 0.00 | 0.00 | -0.01 | 0.65 | 0.69 | 0.66 | 0.00 | 0.00 | -0.01 | 0.676 | 0.494 | 115.15 | 11.5 |
| 23.5 | 0.23 | 0.20 | 0.27 | 0.00 | 0.00 | -0.01 | 0.64 | 0.68 | 0.66 | 0.00 | 0.00 | -0.01 | 0.685 | 0.483 | 114.99 | 10.8 |
| 24.0 | 0.24 | 0.21 | 0.24 | 0.00 | 0.00 | 0.01 | 0.55 | 0.60 | 0.64 | 0.00 | 0.00 | -0.01 | 0.661 | 0.453 | 110.10 | 10.8 |
| 24.5 | 0.25 | 0.25 | 0.30 | 0.00 | 0.00 | 0.02 | 0.56 | 0.58 | 0.60 | 0.00 | 0.00 | 0.00 | 0.671 | 0.432 | 107.28 | 9.9 |
| 25.0 | 0.36 | 0.33 | 0.31 | 0.00 | 0.00 | 0.01 | 0.56 | 0.55 | 0.53 | 0.00 | 0.00 | 0.01 | 0.698 | 0.393 | 99.50 | 8.1 |

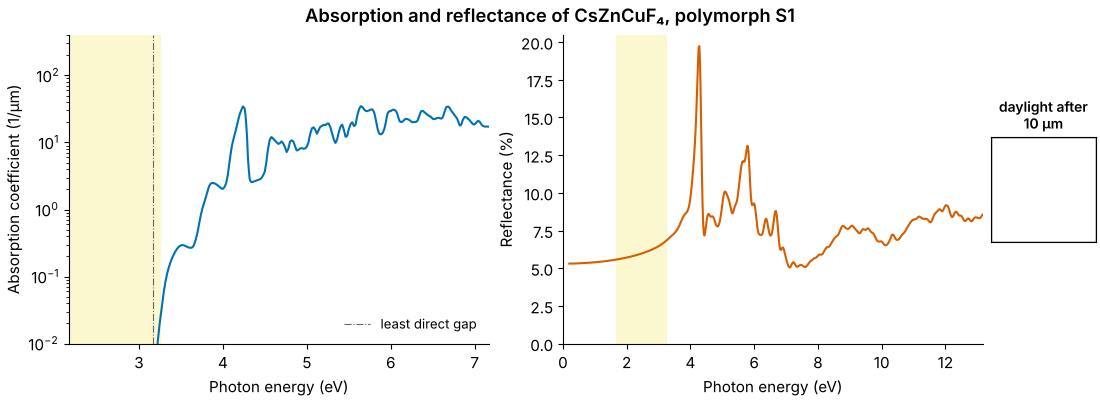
The absorption coefficient of the mean permittivity (left), and the reflectance face on as a mean over polarisations, smoothed by 0.05 eV (middle), moved up by 1.39 eV to HSE06's gap. Yellow marks the visible range. The square is the colour of daylight after 10 µm of the crystal, with no loss to reflection.

Daylight that has passed 10 µm of the crystal has the CIELAB coordinates L* 100, a* 0, b* 0, which is colourless. With no shift it has L* 46, a* 36, b* 79, which is orange. Daylight and the eye are the CIE's standards, D65 and the observer of 1931. Excitons, which are left out, absorb below the gap, and so could colour it.

These are the most prominent peaks of the mean ε₂ between bands below 13 eV, after smoothing by 0.1 eV. The shares are those of the transitions within 0.25 eV of each, by the shells on which they start and end.

| Energy (eV) | ε₂ | Largest shares |
| --- | --- | --- |
| 4.20 | 1.34 | Cu d → Cu d 33%, Cu d → F p 19% and Cu d → Cu s 12% |
| 5.68 | 1.60 | Cu d → Cu p 19%, Cu d → Cu d 19% and Cu d → F p 17% |
| 9.64 | 1.23 | F p → F p 10%, F p → Zn s 9% and F p → Cu d 8% |

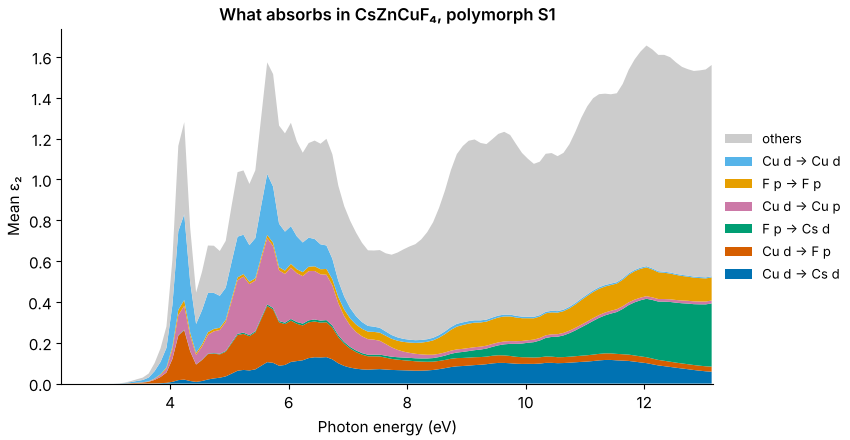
The mean ε₂, moved up by 1.39 eV to HSE06's gap, smoothed by 0.1 eV and split by the shells on which its transitions start and end. The shares are those at the coarser mesh's points, by the states' weights in the atoms' spheres.

#### Energy loss and films

A fast electron loses energy in proportion to −Im(1/ε), which peaks at a plasmon, where ε₁ passes through zero. A peak at which ε₁ stays far from zero comes from transitions between bands, and the main plasmon can lie above the range shown. Local fields, which are left out, move such peaks, and transitions above 30 eV count here only by their static part. The curve is highest near the end of its range, and isn't reliable there, since local fields can damp such a rise strongly and the calculated bands are running out.

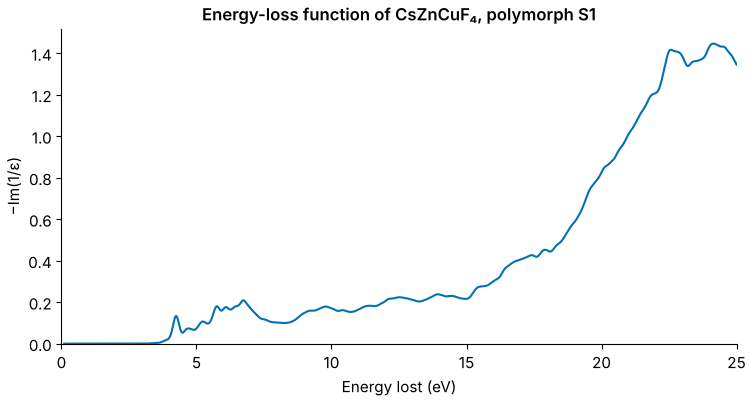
The loss function of the mean permittivity, as fast electrons would see it at small angles, moved up by 1.39 eV to HSE06's gap, smoothed by 0.1 eV.

A free-standing film of thickness d passes the share |(1 − r²) e^(iδ) / (1 − r² e^(2iδ))|² of the light, with r = (√ε − 1)/(√ε + 1) and δ = 2π √ε d/λ. The table gives it in %, for the mean permittivity.

| Wavelength (nm) | 50 nm | 200 nm | 1000 nm |
| --- | --- | --- | --- |
| 193 | 25.4 | 0.4 | 0.0 |
| 248 | 55.5 | 15.3 | 0.0 |
| 355 | 73.6 | 93.2 | 67.2 |
| 405 | 78.1 | 81.7 | 81.6 |
| 486 | 82.7 | 81.7 | 91.1 |
| 589 | 86.8 | 97.2 | 79.7 |
| 656 | 88.9 | 100.0 | 99.4 |
| 1064 | 95.2 | 82.1 | 99.9 |
| 1550 | 97.6 | 81.8 | 98.9 |
| 2500 | 99.1 | 89.0 | 87.6 |

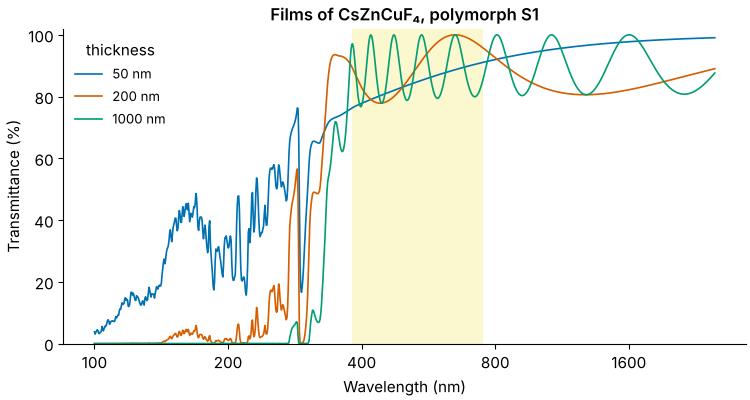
The transmittance of free-standing films of fine grains, with their interference fringes, moved up by 1.39 eV to HSE06's gap. Yellow marks the visible range.

#### Refractive index

Under the gap the principal indices are the roots of the tensor's eigenvalues, and the birefringence is the greatest less the least. The lattice's part, which lowers the index in the infrared, is left out.

| Wavelength (nm) | Least | Middle | Greatest | Mean | Birefringence |
| --- | --- | --- | --- | --- | --- |
| 405 | 1.576 | 1.720 | 1.761 | 1.686 | 0.185 |
| 486 | 1.563 | 1.684 | 1.704 | 1.650 | 0.141 |
| 589 | 1.555 | 1.663 | 1.675 | 1.631 | 0.120 |
| 656 | 1.551 | 1.655 | 1.664 | 1.623 | 0.113 |
| 1064 | 1.543 | 1.636 | 1.641 | 1.607 | 0.098 |
| 1550 | 1.541 | 1.631 | 1.635 | 1.602 | 0.094 |
| 2500 | 1.539 | 1.628 | 1.631 | 1.599 | 0.092 |
| 5000 | 1.539 | 1.626 | 1.630 | 1.598 | 0.091 |

The Abbe number is (n₅₈₉ − 1)/(n₄₈₆ − n₆₅₆) = 0.6306/0.02682 = 24. Infrared phonons and excitons, which are missing, would both lower it.

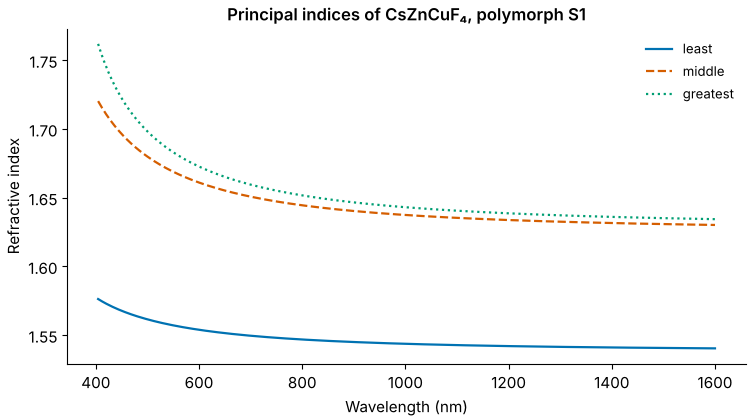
The three principal refractive indices where the crystal doesn't absorb by direct transitions, moved up by 1.39 eV to HSE06's gap. The lattice's part is left out.

Up to 2.37 eV the mean permittivity fits Sellmeier's form n² = 1.9470 + 0.6077 λ²/(λ² − 0.05206), with λ in µm, and misses by 5.5e-05 as a root mean square. From it come the group index, n − λ dn/dλ, and the dispersion of the group velocity, λ³/(2πc²) d²n/dλ². The lattice's part, which turns the dispersion negative in the infrared, is left out.

| Wavelength (nm) | Index | Group index | Dispersion (fs²/mm) |
| --- | --- | --- | --- |
| 589 | 1.632 | 1.709 | 295 |
| 656 | 1.624 | 1.683 | 239 |
| 1064 | 1.607 | 1.627 | 114 |
| 1550 | 1.603 | 1.611 | 73 |
| 2500 | 1.600 | 1.603 | 43 |

#### Excitons

The band structure's run gave the edges' curvatures along x, y and z, as inverse masses in units of the free electron's: 0.126, 0.283, 0.063 for holes and 0.829, 1.386, 0.787 for electrons. Their means are 0.157 and 1.001, so the reduced mass is μ = 1/(0.157 + 1.001) = 0.864. With the electronic permittivity ε = 2.55, the hydrogen model binds an exciton by 13.606 eV × μ/ε² = 1800 meV, at a radius of 0.529 Å × ε/μ = 1.6 Å. That radius is under 8 Å, the least at which the model is trusted here, so the number only says that the exciton is tightly bound.

#### As a solar absorber

A film of thickness d with a mirror behind it absorbs the share 1 − exp(−2αd) of each energy in the standard spectrum AM1.5G (ASTM G173, 1000 W/m²), which gives its short-circuit current J. Its dark current is taken as the emission of a perfect absorber with its gap of 3.1656 eV, without spin–orbit coupling, at 300 K: J₀ = 2πq (kT)³ (x² + 2x + 2) exp(−x)/(h³c²) = 2.76e-47 mA/cm², with q the electron's charge and x the gap over kT. So a weak edge lowers the current, and isn't allowed to raise the open-circuit voltage, V = kT ln(J/J₀ + 1)/q. The efficiency is the greatest power on the diode's curve, J × V × the fill factor, over the sunlight's. All the sunlight above the gap would give 1.2 mA/cm² and 3.0%, which is Shockley and Queisser's limit. Defects, reflection and transport are left out.

| Thickness (nm) | J (mA/cm²) | Share of the light above the gap (%) | V (V) | Fill factor | Efficiency (%) |
| --- | --- | --- | --- | --- | --- |
| 50 | 0.04 | 4 | 2.689 | 0.946 | 0.1 |
| 100 | 0.08 | 7 | 2.705 | 0.946 | 0.2 |
| 200 | 0.14 | 12 | 2.720 | 0.947 | 0.4 |
| 500 | 0.27 | 23 | 2.737 | 0.947 | 0.7 |
| 1000 | 0.40 | 35 | 2.748 | 0.947 | 1.0 |
| 2000 | 0.57 | 49 | 2.757 | 0.947 | 1.5 |
| 5000 | 0.78 | 68 | 2.765 | 0.947 | 2.0 |

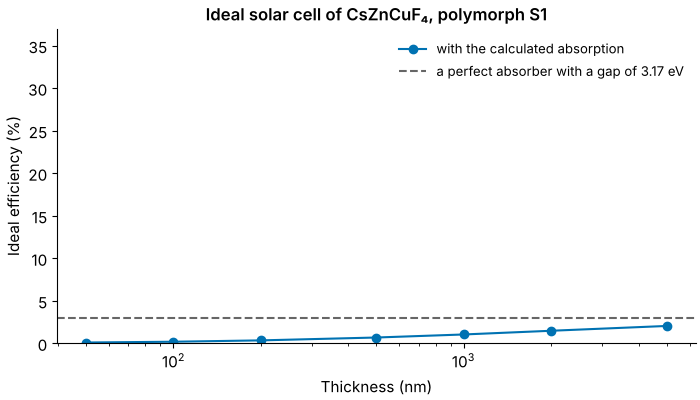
An ideal solar cell's efficiency against the film's thickness, with two passes of the light and a perfect absorber's dark current.

#### Error bars

Each value was found again from the coarser mesh's spectrum, and with the gap raised by its own error bar. Its error bar is the root of the sum of the two changes' squares. That covers the sampling of the Brillouin zone alone. The last column has each value with r²SCAN+rVV10's own gap, and so shows how much it hangs on the functional. Neither covers excitons, local fields or the lattice's motion.

|  | Finer mesh | Coarser mesh | Gap raised by its error bar | ± | With no shift |
| --- | --- | --- | --- | --- | --- |
| Mean electronic permittivity after the shift | 2.555 | 2.555 | 2.554 | 0.001 | 2.825 |
| Least principal permittivity | 2.366 | 2.365 | 2.366 | 0.002 | 2.545 |
| Greatest principal permittivity | 2.654 | 2.654 | 2.653 | 0.001 | 2.985 |
| Mean index at 589 nm | 1.6306 | 1.6311 | 1.6302 | 0.0006 | – |
| Birefringence at 589 nm without local fields | 0.1201 | 0.1207 | 0.1199 | 0.0006 | – |
| Abbe number | 23.5 | 23.3 | 23.6 | 0.2 | – |
| Energy at which absorption first reaches 1 per µm (eV) | 3.752 | 3.702 | 3.758 | 0.051 | 2.415 |
| Absorption 0.5 eV above the least direct gap (1/µm) | 0.32 | 0.71 | 0.32 | 0.39 | 0.19 |
| Absorption 1 eV above the least direct gap (1/µm) | 17.63 | 13.49 | 17.68 | 4.15 | 11.46 |
| Ideal solar efficiency of a 500 nm film (%) | 0.69 | 0.68 | 0.68 | 0.02 | 10.82 |
| Ideal solar efficiency of a 2 µm film (%) | 1.48 | 1.35 | 1.46 | 0.13 | 16.16 |
| Solar limit of a perfect absorber with the same gap (%) | 3.04 | 3.04 | 3.00 | 0.04 | 27.56 |
| Reflectance at 589 nm (%) | 5.76 | 5.76 | 5.75 | 0.01 | 7.87 |

The error bar of HSE06's gaps is the 0.0060 eV between its two meshes, and covers the mesh alone.

#### Limits

The shift rests on HSE06. Another hybrid can give another gap, which the error bars don't cover.

The exciton's radius is too small for the hydrogen model, so its binding is only a rough size.

Local fields differ between the axes, so they can change the birefringence by far more than its error bar here. A self-consistent response to a field includes them, and this spectrum doesn't.



Further known sources of error: the limited number of empty bands.

## Molecular dynamics of CsZnCuF4, polymorph S1

Classical molecular dynamics in a learned interatomic potential, by velocity Verlet with stochastic rescaling of the velocities and of the cell, which sample the constant-temperature, constant-pressure ensemble. It asks whether the structure survives heat, where it melts, and how its atoms move. The nuclei are classical, which overstates the heat capacity and the expansion of light or stiffly bound atoms near room temperature, and understates their motion. The potential has no explicit electrons. The runs last tens of picoseconds in small boxes, so surviving them shows that nothing happens quickly, and says nothing of slow decomposition.

### The box

Relaxed again in the learned potential, the cell has 28 atoms, with a = 6.254, b = 7.255 and c = 10.212 Å, α = 92.1°, β = 90.0° and γ = 90.0°. Its volume is 16.537 Å³ per atom, 2.8% more than in r²SCAN+rVV10. This is the smallest cell with its shortest edges, and all directions below refer to it.

| Atom | Element | x | y | z |
| --- | --- | --- | --- | --- |
| 1 | F | 0.7500 | 0.9484 | 0.6461 |
| 2 | F | 0.5269 | 0.2888 | 0.5876 |
| 3 | F | 0.7500 | 0.4899 | 0.7939 |
| 4 | F | 0.2500 | 0.5101 | 0.2061 |
| 5 | F | 0.9838 | 0.1563 | 0.8424 |
| 6 | F | 0.4838 | 0.8437 | 0.1576 |
| 7 | F | 0.0162 | 0.8437 | 0.1576 |
| 8 | F | 0.5162 | 0.1563 | 0.8424 |
| 9 | F | 0.7500 | 0.1404 | 0.0854 |
| 10 | F | 0.2500 | 0.8596 | 0.9146 |
| 11 | F | 0.9731 | 0.2888 | 0.5876 |
| 12 | F | 0.4731 | 0.7112 | 0.4124 |
| 13 | F | 0.0269 | 0.7112 | 0.4124 |
| 14 | F | 0.2500 | 0.1605 | 0.0684 |
| 15 | F | 0.7500 | 0.8395 | 0.9316 |
| 16 | F | 0.2500 | 0.0516 | 0.3539 |
| 17 | Cu | 0.5000 | 0.5000 | 0.5000 |
| 18 | Cu | 0.0000 | 0.5000 | 0.5000 |
| 19 | Cu | 0.7500 | 0.7214 | 0.7235 |
| 20 | Cu | 0.2500 | 0.2786 | 0.2765 |
| 21 | Zn | 0.5000 | 0.0000 | 0.0000 |
| 22 | Zn | 0.0000 | 0.0000 | 0.0000 |
| 23 | Zn | 0.2500 | 0.7807 | 0.2739 |
| 24 | Zn | 0.7500 | 0.2193 | 0.7261 |
| 25 | Cs | 0.7500 | 0.0353 | 0.3644 |
| 26 | Cs | 0.2500 | 0.9647 | 0.6356 |
| 27 | Cs | 0.2500 | 0.4705 | 0.8826 |
| 28 | Cs | 0.7500 | 0.5295 | 0.1174 |

It was repeated 2×2×2 times, which gives 224 atoms and a box 12.5 Å wide at its narrowest. The time step was 2 fs, set by the lightest atom.

### Heating until it flows

Three independent runs began at 100 K and were heated at 20 K/ps at zero pressure, with the cell free to change size and shape. The first run's table has every element. Each row is a mean over 2 ps. An element's order is the projection of its 20 strongest Bragg amplitudes on those of the crystal at rest, Re Σ F(hkl) F₀(hkl)* / Σ |F₀(hkl)|². Vibration lowers it gently, and melting takes it to 0. Its move is the mean squared shift, in Å², of its atoms' mean positions since two rows before. The order counts as lost from where its mean over the atoms stays under 0.25, which sliding layers or turning groups can bring about too. The box flows from where every element's move stays over 1.5 Å².

| T (K) | Enthalpy (meV/atom) | V (Å³/atom) | F order | Cu order | Zn order | Cs order | Mean order | F move | Cu move | Zn move | Cs move |
| --- | --- | --- | --- | --- | --- | --- | --- | --- | --- | --- | --- |
| 120 | 0.0 | 16.647 | 0.97 | 0.98 | 0.99 | 0.98 | 0.98 | 0.00 | 0.00 | 0.00 | 0.00 |
| 160 | 9.8 | 16.711 | 0.96 | 0.97 | 0.99 | 0.98 | 0.97 | 0.00 | 0.00 | 0.00 | 0.00 |
| 200 | 21.1 | 16.825 | 0.95 | 0.97 | 0.98 | 0.97 | 0.96 | 0.00 | 0.00 | 0.00 | 0.00 |
| 240 | 32.0 | 16.831 | 0.93 | 0.96 | 0.98 | 0.96 | 0.95 | 0.00 | 0.00 | 0.00 | 0.00 |
| 280 | 41.0 | 16.912 | 0.92 | 0.95 | 0.97 | 0.95 | 0.93 | 0.00 | 0.00 | 0.00 | 0.00 |
| 320 | 53.4 | 16.921 | 0.89 | 0.94 | 0.96 | 0.93 | 0.92 | 0.00 | 0.00 | 0.00 | 0.00 |
| 360 | 63.7 | 16.862 | 0.88 | 0.93 | 0.96 | 0.93 | 0.90 | 0.00 | 0.00 | 0.00 | 0.01 |
| 400 | 69.7 | 16.973 | 0.88 | 0.93 | 0.96 | 0.94 | 0.91 | 0.00 | 0.00 | 0.00 | 0.01 |
| 440 | 85.7 | 17.047 | 0.85 | 0.92 | 0.95 | 0.93 | 0.89 | 0.01 | 0.00 | 0.00 | 0.00 |
| 480 | 98.8 | 17.171 | 0.83 | 0.90 | 0.93 | 0.90 | 0.86 | 0.01 | 0.00 | 0.00 | 0.01 |
| 520 | 110.4 | 17.306 | 0.81 | 0.89 | 0.93 | 0.90 | 0.85 | 0.01 | 0.00 | 0.00 | 0.00 |
| 560 | 118.8 | 17.229 | 0.80 | 0.88 | 0.93 | 0.88 | 0.84 | 0.01 | 0.00 | 0.00 | 0.01 |
| 600 | 123.0 | 17.192 | 0.81 | 0.89 | 0.93 | 0.90 | 0.85 | 0.01 | 0.00 | 0.00 | 0.01 |
| 640 | 146.4 | 17.519 | 0.76 | 0.86 | 0.90 | 0.88 | 0.81 | 0.01 | 0.01 | 0.00 | 0.01 |
| 680 | 155.5 | 17.495 | 0.76 | 0.88 | 0.91 | 0.87 | 0.81 | 0.01 | 0.01 | 0.01 | 0.01 |
| 720 | 165.0 | 17.595 | 0.75 | 0.86 | 0.91 | 0.88 | 0.81 | 0.02 | 0.01 | 0.00 | 0.02 |
| 760 | 177.4 | 17.533 | 0.76 | 0.85 | 0.91 | 0.86 | 0.81 | 0.02 | 0.01 | 0.01 | 0.02 |
| 800 | 181.9 | 17.590 | 0.74 | 0.84 | 0.91 | 0.86 | 0.79 | 0.02 | 0.02 | 0.01 | 0.02 |
| 840 | 198.0 | 17.778 | 0.71 | 0.83 | 0.90 | 0.87 | 0.78 | 0.03 | 0.02 | 0.01 | 0.02 |
| 880 | 211.1 | 17.899 | 0.67 | 0.81 | 0.89 | 0.86 | 0.75 | 0.04 | 0.01 | 0.02 | 0.02 |
| 920 | 228.0 | 18.098 | 0.62 | 0.77 | 0.87 | 0.84 | 0.71 | 0.16 | 0.03 | 0.06 | 0.04 |
| 960 | 260.5 | 18.579 | 0.50 | 0.70 | 0.79 | 0.78 | 0.61 | 0.32 | 0.07 | 0.07 | 0.07 |
| 1000 | 266.7 | 18.774 | 0.51 | 0.71 | 0.81 | 0.80 | 0.63 | 0.55 | 0.13 | 0.11 | 0.09 |
| 1040 | 289.1 | 18.940 | 0.42 | 0.68 | 0.78 | 0.74 | 0.55 | 1.65 | 0.13 | 0.16 | 0.14 |
| 1080 | 319.4 | 19.668 | 0.26 | 0.52 | 0.58 | 0.66 | 0.40 | 2.47 | 0.58 | 0.51 | 0.23 |
| 1120 | 348.6 | 20.472 | 0.17 | 0.36 | 0.48 | 0.51 | 0.29 | 4.00 | 2.00 | 0.62 | 0.58 |
| 1160 | 370.6 | 21.667 | 0.08 | 0.14 | 0.40 | 0.33 | 0.17 | 6.30 | 4.27 | 2.33 | 2.44 |
| 1200 | 407.9 | 22.794 | 0.01 | 0.07 | 0.14 | 0.11 | 0.05 | 8.10 | 9.86 | 3.58 | 9.33 |
| 1240 | 421.8 | 23.062 | 0.00 | 0.00 | 0.04 | 0.04 | 0.01 | 11.61 | 13.55 | 6.94 | 12.82 |
| 1280 | 429.1 | 23.797 | 0.01 | 0.00 | 0.00 | 0.04 | 0.01 | 12.67 | 12.67 | 8.09 | 8.68 |
| 1320 | 444.3 | 24.702 | 0.01 | 0.04 | -0.03 | 0.00 | 0.01 | 15.42 | 13.03 | 10.40 | 7.82 |
| 1360 | 474.8 | 25.618 | 0.02 | -0.01 | -0.01 | 0.01 | 0.01 | 15.67 | 14.82 | 9.74 | 11.77 |

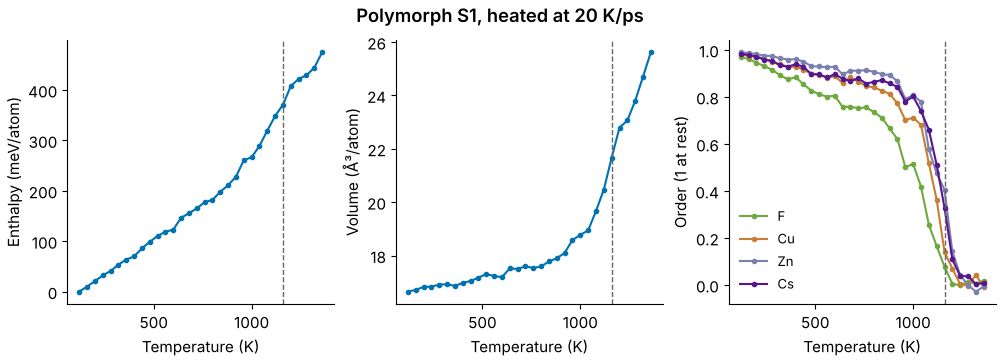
The enthalpy (from the first point), volume and each element's order as polymorph S1 is heated at 20 K/ps in the learned potential. The dashed line, at 1160 K, is where the order's mean over the atoms falls under 0.25 for good.

Heated at 20 K/ps, the crystal lost its order at about 1160 K and flowed from there. A perfect crystal with no surface superheats at this rate, so it would melt below where it flowed.

Another run, with the order's mean over the atoms, and the least move among the elements:

| T (K) | Enthalpy (meV/atom) | V (Å³/atom) | Mean order | Move |
| --- | --- | --- | --- | --- |
| 120 | 0.0 | 16.646 | 0.97 | 0.00 |
| 160 | 9.4 | 16.626 | 0.96 | 0.00 |
| 200 | 21.5 | 16.725 | 0.95 | 0.00 |
| 240 | 33.2 | 16.757 | 0.94 | 0.00 |
| 280 | 42.7 | 16.836 | 0.94 | 0.00 |
| 320 | 49.7 | 16.923 | 0.92 | 0.00 |
| 360 | 62.8 | 16.966 | 0.91 | 0.00 |
| 400 | 73.6 | 17.024 | 0.91 | 0.00 |
| 440 | 88.5 | 17.211 | 0.90 | 0.00 |
| 480 | 92.6 | 17.088 | 0.89 | 0.00 |
| 520 | 107.4 | 17.226 | 0.87 | 0.00 |
| 560 | 115.1 | 17.273 | 0.87 | 0.00 |
| 600 | 129.3 | 17.276 | 0.86 | 0.01 |
| 640 | 144.9 | 17.423 | 0.84 | 0.01 |
| 680 | 156.9 | 17.562 | 0.82 | 0.01 |
| 720 | 163.9 | 17.580 | 0.82 | 0.01 |
| 760 | 173.6 | 17.510 | 0.81 | 0.00 |
| 800 | 195.8 | 17.808 | 0.75 | 0.01 |
| 840 | 208.3 | 17.661 | 0.75 | 0.01 |
| 880 | 213.7 | 17.943 | 0.75 | 0.01 |
| 920 | 237.0 | 18.356 | 0.70 | 0.02 |
| 960 | 252.1 | 18.503 | 0.63 | 0.06 |
| 1000 | 288.9 | 19.372 | 0.45 | 0.10 |
| 1040 | 308.5 | 19.825 | 0.37 | 0.16 |
| 1080 | 339.9 | 20.520 | 0.31 | 0.49 |
| 1120 | 354.7 | 21.538 | 0.20 | 1.35 |
| 1160 | 387.7 | 22.087 | 0.13 | 1.64 |
| 1200 | 401.6 | 22.065 | 0.08 | 3.52 |
| 1240 | 412.5 | 23.037 | 0.02 | 6.04 |
| 1280 | 441.7 | 23.620 | 0.00 | 8.13 |
| 1320 | 441.6 | 24.012 | 0.01 | 10.61 |
| 1360 | 450.7 | 23.842 | 0.00 | 7.32 |

Another run, with the order's mean over the atoms, and the least move among the elements:

| T (K) | Enthalpy (meV/atom) | V (Å³/atom) | Mean order | Move |
| --- | --- | --- | --- | --- |
| 120 | 0.0 | 16.685 | 0.97 | 0.00 |
| 160 | 11.6 | 16.743 | 0.95 | 0.00 |
| 200 | 19.5 | 16.674 | 0.95 | 0.00 |
| 240 | 30.0 | 16.802 | 0.93 | 0.00 |
| 280 | 40.6 | 16.906 | 0.92 | 0.00 |
| 320 | 54.8 | 16.980 | 0.91 | 0.00 |
| 360 | 65.2 | 17.021 | 0.89 | 0.00 |
| 400 | 72.8 | 16.990 | 0.88 | 0.00 |
| 440 | 84.2 | 16.960 | 0.88 | 0.00 |
| 480 | 102.1 | 17.105 | 0.87 | 0.00 |
| 520 | 106.2 | 17.137 | 0.87 | 0.00 |
| 560 | 118.2 | 17.301 | 0.87 | 0.00 |
| 600 | 128.7 | 17.178 | 0.84 | 0.01 |
| 640 | 141.2 | 17.237 | 0.83 | 0.01 |
| 680 | 155.9 | 17.504 | 0.83 | 0.01 |
| 720 | 162.6 | 17.513 | 0.81 | 0.01 |
| 760 | 179.4 | 17.424 | 0.79 | 0.01 |
| 800 | 183.9 | 17.369 | 0.78 | 0.01 |
| 840 | 208.2 | 17.820 | 0.75 | 0.01 |
| 880 | 210.5 | 17.878 | 0.76 | 0.01 |
| 920 | 231.2 | 18.209 | 0.71 | 0.02 |
| 960 | 263.1 | 18.541 | 0.60 | 0.06 |
| 1000 | 278.9 | 18.629 | 0.59 | 0.06 |
| 1040 | 296.6 | 19.338 | 0.50 | 0.15 |
| 1080 | 310.4 | 19.406 | 0.42 | 0.16 |
| 1120 | 339.3 | 20.318 | 0.32 | 0.28 |
| 1160 | 367.8 | 20.617 | 0.25 | 0.57 |
| 1200 | 397.5 | 21.368 | 0.10 | 2.72 |
| 1240 | 425.4 | 22.123 | 0.03 | 4.88 |
| 1280 | 437.7 | 22.593 | 0.02 | 4.76 |
| 1320 | 452.2 | 23.218 | -0.01 | 7.59 |
| 1360 | 462.4 | 22.979 | 0.01 | 7.85 |
| 1400 | 479.9 | 23.216 | 0.00 | 9.50 |

Read in the same way, the runs give:

| Run | Order lost (K) | Flows (K) |
| --- | --- | --- |
| 1 | 1160 | 1160 |
| 2 | 1120 | 1160 |
| 3 | 1160 | 1200 |

Over 3 independent heating runs the order was lost at 1147 ± 20 K. That error is the runs' scatter, and leaves out the potential's own. It is the standard error of the mean, or half the step between rows if that is larger.

### The crystal beside its own melt

A second copy of the box was melted, and cooled to 840 K. That melt and the crystal were each followed there for 8 ps at zero pressure. The enthalpy is from the crystal at rest. Errors are from five blocks, and are doubled, since blocks so short are correlated.

|  | Enthalpy (meV/atom) | V (Å³/atom) |
| --- | --- | --- |
| Crystal | 236.2 ± 2.5 | 17.949 ± 0.117 |
| Melt | 324.9 ± 3.4 | 22.174 ± 0.250 |

So the heat of melting at that temperature is 324.9 − 236.2 = 89 ± 4 meV per atom, and the volume changes by 22.174/17.949 − 1 = 24%. A melt that is thick at that temperature may not have had time to settle, which those errors leave out.

A surface takes away the barrier to melting, so such a melt was stacked on a slab of the crystal 29.4 Å thick, cut across the b axis where that leaves the least dipole. That gave 672 atoms, 48.7 Å long, with two interfaces of 271 Å². Copies settled for 4 ps at each temperature and then ran for 40 ps at zero pressure. Melting takes up heat and freezing gives it out, so the enthalpy shows which side grows. The table has it in meV per atom, from the mean of each run's first three values.

| Time (ps) | 670 K | 760 K | 840 K | 920 K | 1010 K | 1090 K |
| --- | --- | --- | --- | --- | --- | --- |
| 1 | -0.2 | 2.2 | 2.4 | -2.3 | -1.5 | -15.5 |
| 3 | -0.7 | -1.3 | 1.3 | -3.9 | 1.6 | 6.8 |
| 5 | 0.9 | -0.9 | -3.6 | 6.2 | -0.2 | 8.7 |
| 7 | -1.5 | 1.2 | -4.5 | 7.2 | 8.9 | 15.8 |
| 9 | -2.8 | -0.5 | -3.4 | 14.0 | 13.2 | 9.6 |
| 11 | -10.2 | 2.7 | 2.2 | 27.2 | 20.9 | 9.2 |
| 13 | -6.3 | 3.7 | 3.5 | 19.8 | 21.6 | 8.4 |
| 15 | 1.8 | 7.9 | 6.9 | 21.9 | 29.1 | 17.8 |
| 17 | -7.5 | 7.7 | 1.5 | 23.4 | 34.1 | 11.9 |
| 19 | -4.0 | 7.4 | 6.6 | 28.4 | 21.5 | 19.0 |
| 21 | -9.2 | 7.0 | 10.1 | 27.4 | 24.6 | 18.1 |
| 23 | -3.8 | 0.8 | 12.1 | 27.9 | 24.9 | 9.8 |
| 25 | -2.7 | 3.8 | 8.7 | 30.9 | 24.5 | 11.7 |
| 27 | -4.0 | 6.1 | 11.2 | 33.5 | 21.7 | 13.2 |
| 29 | -5.3 | 7.5 | 13.7 | 27.3 | 24.1 | 20.2 |
| 31 | -1.6 | -0.1 | 5.3 | 28.3 | 24.6 | 28.0 |
| 33 | -7.1 | 1.2 | 10.4 | 36.1 | 27.9 | 24.8 |
| 35 | -9.8 | 1.0 | 11.9 | 41.9 | 25.0 | 19.3 |
| 37 | -9.8 | 4.8 | 19.4 | 36.7 | 30.1 | 18.2 |
| 39 | -11.9 | 7.2 | 23.5 | 30.3 | 28.1 | 22.6 |

The mean of the last three values, over the heat of melting of 89 meV per atom, is the run's rise, which is about the share of the box that melted between those times. It misses what melted sooner, so it can be small in a hot run whose slab has gone. Its error is from the scatter between successive values, taken 1.6 times since they are correlated. The table also gives the share of each element's atoms in the slab that ended within 1.5 Å of where they began, and the share of the melt's atoms within 0.7 Å of the crystal's lattice, carried on beyond its faces, at the start and at the end. A run melts if its rise is over 6% and over twice its error. If instead no element kept 30% of its places, its slab counts as gone, by melting while it settled, provided that a colder run melted. Otherwise it has only left its places, as sliding would do too. It grows if half the melt ends on the lattice, or if the enthalpy fell by 6% and the share on the lattice rose by 10 points, since a cold melt also gives out heat by relaxing.

| T (K) | Rise (%) | F kept (%) | Cu kept (%) | Zn kept (%) | Cs kept (%) | Melt on the lattice (%) | Verdict |
| --- | --- | --- | --- | --- | --- | --- | --- |
| 670 | -12 ± 5 | 84 | 81 | 95 | 100 | 6 to 4 | steady |
| 760 | 5 ± 3 | 62 | 89 | 84 | 86 | 6 to 4 | steady |
| 840 | 21 ± 4 | 11 | 27 | 41 | 48 | 4 to 3 | melts |
| 920 | 41 ± 6 | 2 | 5 | 8 | 3 | 5 to 2 | melts |
| 1010 | 31 ± 5 | 0 | 0 | 2 | 5 | 1 to 4 | melts |
| 1090 | 23 ± 7 | 1 | 0 | 0 | 0 | 4 to 3 | melts |

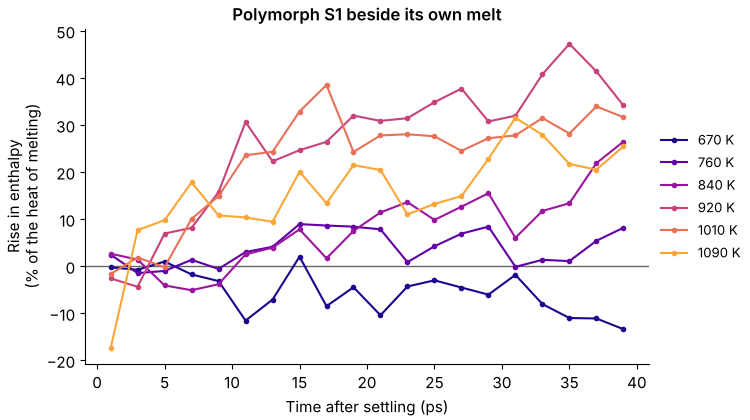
The enthalpy of a box of polymorph S1 and its melt against time, at 6 temperatures, from each run's start and as a share of the heat of melting. A rising line is melting, and a falling one is growth or a relaxing melt. A level line is a slab that neither melts nor grows, or one that has already gone.

Beside its own melt it melted from 840 K, and at 760 K did not clearly melt in 40 ps. It was never seen to grow, so the melting point may be well below 840 K, and below runs in which the slab stood. A complex crystal grows far more slowly than it melts, and a slab this thin can melt a little below the bulk. This is melting to a liquid of the same composition, and a real sample may first split into other compounds, which takes longer than any of these runs.

### Runs at fixed temperatures

Independent runs began from the crystal at rest. Each settled for 10 ps and was measured for 20 ps at zero pressure, and then ran for 20 ps in its mean cell with a weak thermostat, so that the vibrations are undisturbed. The temperatures were chosen from the runs above. The enthalpy is measured from the crystal at rest, and errors are from five blocks.

| T set (K) | T found (K) | Enthalpy (meV/atom) | V (Å³/atom) | a (Å) | b (Å) | c (Å) | α (°) | β (°) | γ (°) |
| --- | --- | --- | --- | --- | --- | --- | --- | --- | --- |
| 300 | 303 | 79.7 ± 0.5 | 16.895 ± 0.026 | 6.312 ± 0.009 | 7.282 ± 0.004 | 10.299 ± 0.015 | 91.68 ± 0.09 | 90.11 ± 0.17 | 89.32 ± 0.28 |
| 425 | 429 | 114.2 ± 1.9 | 17.108 ± 0.020 | 6.351 ± 0.013 | 7.284 ± 0.005 | 10.360 ± 0.023 | 91.45 ± 0.16 | 90.17 ± 0.23 | 90.17 ± 0.20 |
| 550 | 552 | 148.9 ± 0.8 | 17.299 ± 0.014 | 6.384 ± 0.013 | 7.294 ± 0.013 | 10.413 ± 0.016 | 91.40 ± 0.12 | 89.81 ± 0.38 | 90.21 ± 0.86 |
| 650 | 648 | 177.3 ± 1.6 | 17.514 ± 0.046 | 6.429 ± 0.028 | 7.335 ± 0.016 | 10.404 ± 0.023 | 90.75 ± 0.18 | 89.83 ± 0.22 | 90.15 ± 0.24 |
| 775 | 768 | 213.6 ± 1.0 | 17.689 ± 0.041 | 6.492 ± 0.013 | 7.303 ± 0.024 | 10.455 ± 0.033 | 90.74 ± 0.25 | 90.13 ± 0.25 | 91.22 ± 0.49 |

A run that is still changing shows a drift. These are successive tenths of each measured stretch, as the enthalpy in meV per atom and V in Å³ per atom.

| Tenth | 300 K | 425 K | 550 K | 650 K | 775 K |
| --- | --- | --- | --- | --- | --- |
| 1 | 78.6, 16.822 | 116.9, 17.045 | 149.2, 17.359 | 179.6, 17.677 | 222.5, 17.823 |
| 2 | 79.1, 16.803 | 115.4, 17.114 | 152.0, 17.316 | 180.1, 17.685 | 212.9, 17.743 |
| 3 | 79.1, 16.881 | 114.5, 17.112 | 152.0, 17.364 | 183.6, 17.445 | 209.8, 17.753 |
| 4 | 78.5, 16.917 | 115.1, 17.036 | 146.3, 17.138 | 179.1, 17.380 | 216.0, 17.832 |
| 5 | 80.0, 16.982 | 120.9, 17.138 | 148.2, 17.218 | 180.3, 17.617 | 212.5, 17.655 |
| 6 | 81.9, 16.969 | 119.3, 17.172 | 144.0, 17.396 | 175.0, 17.432 | 211.8, 17.633 |
| 7 | 82.3, 16.908 | 111.8, 17.135 | 144.5, 17.269 | 173.4, 17.514 | 214.1, 17.495 |
| 8 | 79.7, 16.847 | 108.0, 17.007 | 151.9, 17.330 | 176.9, 17.470 | 211.4, 17.698 |
| 9 | 79.6, 16.925 | 109.9, 17.099 | 148.9, 17.331 | 173.3, 17.411 | 212.6, 17.548 |
| 10 | 78.7, 16.895 | 110.5, 17.220 | 152.3, 17.270 | 171.8, 17.512 | 212.4, 17.712 |

Straight lines were put through the runs at 300, 425, 550, 650 and 775 K. They take the two coldest runs, and further ones for as long as the framework stands, no element diffuses and the relaxed frame stays within 3 meV per atom of the coldest's (below). A line's slope is Σ (T − T̄) y / Σ (T − T̄)², where T is the temperature found and Σ (T − T̄)² = 132282 K². With y = ln V, the volume's expansion is 13.259/132282 = 100 ± 5 × 10⁻⁶/K. The same for a, b and c gives 59 ± 6, 11 ± 7 and 30 ± 7 × 10⁻⁶/K. With y the enthalpy in meV, the heat capacity is 38057/132282 = 0.2877 meV/K per atom, or 3.34 ± 0.04 k. The errors are from the blocks' errors, or from the points' scatter about the line where that is larger. These are means over that range with classical nuclei, and a classical harmonic crystal has exactly 3 k.

### Whether it survives

The last frame of each run was relaxed at 0 K, cell and all. A crystal that only vibrated returns to its starting energy, one that gathered defects ends above it, and an end below it is a lower structure or distortion that this box can hold. The framework counts as standing if the order's mean over the atoms is over 0.2 and some element's is over 0.3.

| T (K) | F order | Cu order | Zn order | Cs order | Mean order | Relaxed energy (meV/atom) | Relaxed V (Å³/atom) | Atoms off their sites |
| --- | --- | --- | --- | --- | --- | --- | --- | --- |
| 300 | 0.90 | 0.95 | 0.97 | 0.95 | 0.93 | 0.0 | 16.538 | 0 |
| 425 | 0.88 | 0.93 | 0.96 | 0.92 | 0.91 | 0.0 | 16.538 | 0 |
| 550 | 0.82 | 0.90 | 0.94 | 0.90 | 0.86 | 0.0 | 16.538 | 0 |
| 650 | 0.79 | 0.88 | 0.92 | 0.88 | 0.84 | 0.0 | 16.538 | 0 |
| 775 | 0.71 | 0.84 | 0.90 | 0.87 | 0.78 | 0.0 | 16.536 | 0 |

The framework stood for 50 ps at 300, 425, 550, 650 and 775 K. Relaxed at 0 K, the last frame from 300, 425, 550, 650 and 775 K returned to the starting structure. No element's own diffusion was resolved while the framework stood.

### Thermal motion

The atoms' paths were followed over the last 40 ps of each run.

The mean squared displacement of F, in Å²:

| Time (ps) | 300 K | 425 K | 550 K | 650 K | 775 K |
| --- | --- | --- | --- | --- | --- |
| 0.05 | 0.056 | 0.080 | 0.105 | 0.126 | 0.151 |
| 0.10 | 0.098 | 0.141 | 0.191 | 0.233 | 0.287 |
| 0.15 | 0.109 | 0.161 | 0.222 | 0.275 | 0.348 |
| 0.25 | 0.139 | 0.201 | 0.277 | 0.348 | 0.449 |
| 0.45 | 0.142 | 0.204 | 0.295 | 0.371 | 0.516 |
| 0.75 | 0.135 | 0.190 | 0.278 | 0.343 | 0.500 |
| 1.35 | 0.118 | 0.175 | 0.248 | 0.322 | 0.481 |
| 2.30 | 0.127 | 0.183 | 0.264 | 0.327 | 0.472 |
| 4.00 | 0.129 | 0.182 | 0.256 | 0.336 | 0.470 |
| 6.00 | 0.125 | 0.180 | 0.259 | 0.337 | 0.488 |
| 8.00 | 0.121 | 0.189 | 0.264 | 0.356 | 0.478 |
| 10.00 | 0.125 | 0.195 | 0.267 | 0.322 | 0.486 |
| 12.00 | 0.126 | 0.182 | 0.283 | 0.326 | 0.479 |
| 14.00 | 0.128 | 0.193 | 0.307 | 0.337 | 0.481 |
| 16.00 | 0.117 | 0.197 | 0.285 | 0.343 | 0.472 |

The mean squared displacement of Cu, in Å²:

| Time (ps) | 300 K | 425 K | 550 K | 650 K | 775 K |
| --- | --- | --- | --- | --- | --- |
| 0.05 | 0.024 | 0.034 | 0.046 | 0.054 | 0.063 |
| 0.10 | 0.076 | 0.109 | 0.146 | 0.173 | 0.201 |
| 0.15 | 0.126 | 0.182 | 0.245 | 0.293 | 0.340 |
| 0.25 | 0.165 | 0.239 | 0.331 | 0.407 | 0.479 |
| 0.45 | 0.117 | 0.162 | 0.242 | 0.302 | 0.387 |
| 0.75 | 0.116 | 0.161 | 0.244 | 0.295 | 0.373 |
| 1.35 | 0.106 | 0.157 | 0.222 | 0.282 | 0.360 |
| 2.30 | 0.116 | 0.162 | 0.232 | 0.284 | 0.368 |
| 4.00 | 0.120 | 0.171 | 0.240 | 0.285 | 0.356 |
| 6.00 | 0.114 | 0.160 | 0.232 | 0.302 | 0.372 |
| 8.00 | 0.105 | 0.163 | 0.239 | 0.298 | 0.376 |
| 10.00 | 0.124 | 0.168 | 0.233 | 0.292 | 0.356 |
| 12.00 | 0.114 | 0.169 | 0.229 | 0.305 | 0.366 |
| 14.00 | 0.112 | 0.159 | 0.248 | 0.299 | 0.361 |
| 16.00 | 0.106 | 0.170 | 0.229 | 0.290 | 0.365 |

The mean squared displacement of Zn, in Å²:

| Time (ps) | 300 K | 425 K | 550 K | 650 K | 775 K |
| --- | --- | --- | --- | --- | --- |
| 0.05 | 0.022 | 0.030 | 0.040 | 0.047 | 0.056 |
| 0.10 | 0.046 | 0.065 | 0.090 | 0.108 | 0.131 |
| 0.15 | 0.056 | 0.080 | 0.114 | 0.139 | 0.173 |
| 0.25 | 0.062 | 0.089 | 0.128 | 0.161 | 0.209 |
| 0.45 | 0.077 | 0.108 | 0.157 | 0.192 | 0.261 |
| 0.75 | 0.080 | 0.110 | 0.163 | 0.189 | 0.270 |
| 1.35 | 0.060 | 0.089 | 0.130 | 0.158 | 0.237 |
| 2.30 | 0.071 | 0.097 | 0.142 | 0.164 | 0.226 |
| 4.00 | 0.069 | 0.095 | 0.134 | 0.176 | 0.227 |
| 6.00 | 0.067 | 0.096 | 0.134 | 0.173 | 0.232 |
| 8.00 | 0.067 | 0.103 | 0.142 | 0.189 | 0.232 |
| 10.00 | 0.068 | 0.103 | 0.138 | 0.168 | 0.225 |
| 12.00 | 0.066 | 0.102 | 0.148 | 0.173 | 0.220 |
| 14.00 | 0.066 | 0.098 | 0.168 | 0.176 | 0.249 |
| 16.00 | 0.059 | 0.115 | 0.171 | 0.183 | 0.249 |

The mean squared displacement of Cs, in Å²:

| Time (ps) | 300 K | 425 K | 550 K | 650 K | 775 K |
| --- | --- | --- | --- | --- | --- |
| 0.05 | 0.014 | 0.019 | 0.025 | 0.031 | 0.035 |
| 0.10 | 0.049 | 0.068 | 0.090 | 0.109 | 0.124 |
| 0.15 | 0.093 | 0.130 | 0.170 | 0.208 | 0.238 |
| 0.25 | 0.161 | 0.229 | 0.299 | 0.371 | 0.432 |
| 0.45 | 0.175 | 0.251 | 0.324 | 0.398 | 0.495 |
| 0.75 | 0.175 | 0.230 | 0.321 | 0.364 | 0.460 |
| 1.35 | 0.121 | 0.177 | 0.244 | 0.299 | 0.379 |
| 2.30 | 0.132 | 0.183 | 0.265 | 0.298 | 0.384 |
| 4.00 | 0.155 | 0.199 | 0.258 | 0.335 | 0.381 |
| 6.00 | 0.134 | 0.211 | 0.249 | 0.316 | 0.408 |
| 8.00 | 0.135 | 0.194 | 0.264 | 0.329 | 0.408 |
| 10.00 | 0.139 | 0.206 | 0.281 | 0.313 | 0.383 |
| 12.00 | 0.142 | 0.206 | 0.275 | 0.301 | 0.421 |
| 14.00 | 0.149 | 0.211 | 0.270 | 0.317 | 0.371 |
| 16.00 | 0.134 | 0.191 | 0.282 | 0.324 | 0.406 |

U is the variance of an atom's position along one direction, for the atoms that kept to one site, with their mean position over each picosecond within 1 Å of it, and B = 8π²U is the thermal factor that diffraction would measure. Their errors are from the scatter among copies of one site, and from how far the run was off its temperature, and are doubled, since the copies don't move independently. The counts and the furthest move compare an atom's mean position in the last picosecond with that in the first, so they leave out vibration and fast turning. D is a sixth of the slope of the mean squared displacement, between a tenth and four tenths of the run. It is resolved if it's over three times its error, from resampling the atoms, and ten atoms went beyond 2 Å, or if it's over twice its error and five went beyond 6 Å. The element then diffuses if two went beyond 6 Å, and otherwise D is an upper limit. Short of that, it changes place if any atom went beyond 2 Å, and strays if over a quarter of its atoms didn't keep to one site. Otherwise it vibrates, off its site if half its atoms ended over 0.5 Å from any.

| T (K) | Element | Atoms | Kept one site | Median from a site (Å) | U (Å²) | B (Å²) | Over 2 Å | Over 6 Å | Furthest (Å) | D (cm²/s) | Verdict |
| --- | --- | --- | --- | --- | --- | --- | --- | --- | --- | --- | --- |
| 300 | F | 128 | 128 | 0.08 | 0.0208 ± 0.0005 | 1.65 ± 0.04 | 0 | 0 | 0.3 | not resolved | vibrates |
| 300 | Cu | 32 | 32 | 0.04 | 0.0191 ± 0.0006 | 1.51 ± 0.05 | 0 | 0 | 0.1 | not resolved | vibrates |
| 300 | Zn | 32 | 32 | 0.08 | 0.0110 ± 0.0003 | 0.87 ± 0.03 | 0 | 0 | 0.1 | not resolved | vibrates |
| 300 | Cs | 32 | 32 | 0.07 | 0.0232 ± 0.0008 | 1.84 ± 0.07 | 0 | 0 | 0.2 | not resolved | vibrates |
| 425 | F | 128 | 128 | 0.10 | 0.0303 ± 0.0007 | 2.39 ± 0.05 | 0 | 0 | 0.4 | not resolved | vibrates |
| 425 | Cu | 32 | 32 | 0.06 | 0.0273 ± 0.0009 | 2.16 ± 0.07 | 0 | 0 | 0.2 | not resolved | vibrates |
| 425 | Zn | 32 | 32 | 0.09 | 0.0156 ± 0.0004 | 1.23 ± 0.03 | 0 | 0 | 0.2 | not resolved | vibrates |
| 425 | Cs | 32 | 32 | 0.09 | 0.0328 ± 0.0012 | 2.59 ± 0.09 | 0 | 0 | 0.3 | not resolved | vibrates |
| 550 | F | 128 | 128 | 0.09 | 0.0438 ± 0.0006 | 3.46 ± 0.05 | 0 | 0 | 0.4 | not resolved | vibrates |
| 550 | Cu | 32 | 32 | 0.08 | 0.0394 ± 0.0011 | 3.11 ± 0.09 | 0 | 0 | 0.2 | not resolved | vibrates |
| 550 | Zn | 32 | 32 | 0.07 | 0.0228 ± 0.0005 | 1.80 ± 0.04 | 0 | 0 | 0.2 | not resolved | vibrates |
| 550 | Cs | 32 | 32 | 0.10 | 0.0441 ± 0.0014 | 3.48 ± 0.11 | 0 | 0 | 0.4 | not resolved | vibrates |
| 650 | F | 128 | 128 | 0.11 | 0.0552 ± 0.0008 | 4.36 ± 0.06 | 0 | 0 | 0.7 | not resolved | vibrates |
| 650 | Cu | 32 | 32 | 0.08 | 0.0485 ± 0.0011 | 3.83 ± 0.09 | 0 | 0 | 0.3 | not resolved | vibrates |
| 650 | Zn | 32 | 32 | 0.09 | 0.0278 ± 0.0007 | 2.19 ± 0.05 | 0 | 0 | 0.3 | not resolved | vibrates |
| 650 | Cs | 32 | 32 | 0.12 | 0.0531 ± 0.0021 | 4.19 ± 0.17 | 0 | 0 | 0.4 | not resolved | vibrates |
| 775 | F | 128 | 123 | 0.17 | 0.0779 ± 0.0020 | 6.15 ± 0.16 | 0 | 0 | 0.8 | not resolved | vibrates |
| 775 | Cu | 32 | 32 | 0.11 | 0.0611 ± 0.0020 | 4.83 ± 0.16 | 0 | 0 | 0.3 | not resolved | vibrates |
| 775 | Zn | 32 | 32 | 0.12 | 0.0394 ± 0.0010 | 3.11 ± 0.08 | 0 | 0 | 0.4 | not resolved | vibrates |
| 775 | Cs | 32 | 32 | 0.13 | 0.0664 ± 0.0024 | 5.24 ± 0.19 | 0 | 0 | 0.5 | not resolved | vibrates |

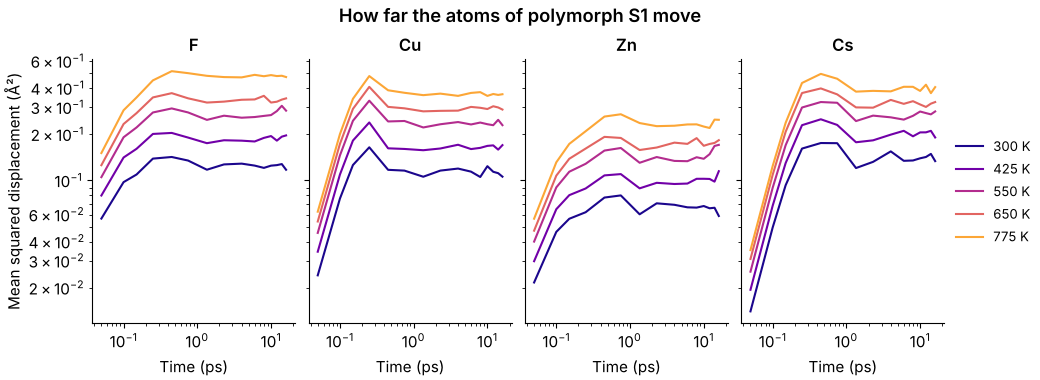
Each element's mean squared displacement against time in polymorph S1, with no defects put in. A level line is bounded motion, such as vibration or a group's turning, and one that keeps rising is hopping, diffusion or the sliding of layers or chains.

### Radial distributions

g(r) is the density of one element's atoms at a distance r from another's, over their mean density. It was gathered in the mean cell in steps of 0.05 Å, and is printed in steps of 0.1 Å from the first that isn't empty.

At 300 K:

| r (Å) | F–F | F–Cu | F–Zn | F–Cs | Cu–Cu | Cu–Zn | Cu–Cs | Zn–Zn | Zn–Cs | Cs–Cs |
| --- | --- | --- | --- | --- | --- | --- | --- | --- | --- | --- |
| 1.75 | 0 | 3.38 | 0 | 0 | 0 | 0 | 0 | 0 | 0 | 0 |
| 1.85 | 0 | 9.10 | 1.42 | 0 | 0 | 0 | 0 | 0 | 0 | 0 |
| 1.95 | 0 | 1.43 | 10.43 | 0 | 0 | 0 | 0 | 0 | 0 | 0 |
| 2.05 | 0 | 0.14 | 13.63 | 0 | 0 | 0 | 0 | 0 | 0 | 0 |
| 2.15 | 0 | 0.46 | 6.40 | 0 | 0 | 0 | 0 | 0 | 0 | 0 |
| 2.25 | 0 | 0.75 | 1.52 | 0 | 0 | 0 | 0 | 0 | 0 | 0 |
| 2.35 | 0 | 0.58 | 0.32 | 0 | 0 | 0 | 0 | 0 | 0 | 0 |
| 2.45 | 0.04 | 0.26 | 0.05 | 0 | 0 | 0 | 0 | 0 | 0 | 0 |
| 2.55 | 0.39 | 0.08 | 0 | 0.01 | 0.05 | 0 | 0 | 0 | 0 | 0 |
| 2.65 | 1.37 | 0.01 | 0 | 0.34 | 0.12 | 0 | 0 | 0 | 0 | 0 |
| 2.75 | 3.07 | 0.01 | 0 | 1.59 | 0.65 | 0 | 0 | 0 | 0 | 0 |
| 2.85 | 4.52 | 0.03 | 0 | 3.33 | 1.67 | 0 | 0 | 0.01 | 0 | 0 |
| 2.95 | 4.03 | 0.05 | 0 | 4.27 | 3.37 | 0 | 0 | 0.20 | 0 | 0 |
| 3.05 | 2.42 | 0.16 | 0 | 3.80 | 4.64 | 0 | 0 | 2.13 | 0 | 0 |
| 3.15 | 1.17 | 0.36 | 0.01 | 2.94 | 5.17 | 0.01 | 0 | 4.47 | 0 | 0 |
| 3.25 | 0.73 | 0.66 | 0.04 | 2.03 | 5.07 | 0.14 | 0.02 | 2.16 | 0 | 0 |
| 3.35 | 0.56 | 1.00 | 0.19 | 1.46 | 3.41 | 1.06 | 0.12 | 0.50 | 0.01 | 0 |
| 3.45 | 0.48 | 1.56 | 0.41 | 0.97 | 2.20 | 2.85 | 0.47 | 0.89 | 0.09 | 0.03 |
| 3.55 | 0.51 | 2.03 | 0.82 | 0.69 | 1.10 | 5.20 | 1.26 | 3.68 | 0.55 | 0.05 |
| 3.65 | 0.64 | 2.23 | 1.09 | 0.56 | 0.33 | 5.00 | 1.99 | 6.05 | 1.82 | 0.22 |
| 3.75 | 0.37 | 2.11 | 1.21 | 0.55 | 0.15 | 3.67 | 2.96 | 3.01 | 3.37 | 0.72 |
| 3.85 | 0.31 | 1.61 | 1.23 | 0.54 | 0.02 | 2.08 | 3.28 | 0.50 | 4.76 | 1.01 |
| 3.95 | 0.61 | 1.08 | 0.86 | 0.55 | 0.02 | 0.88 | 3.57 | 0.05 | 6.02 | 1.62 |
| 4.05 | 0.93 | 0.64 | 0.49 | 0.56 | 0 | 0.29 | 3.44 | 0 | 6.12 | 1.88 |
| 4.15 | 0.88 | 0.38 | 0.25 | 0.59 | 0 | 0.11 | 3.41 | 0 | 4.29 | 2.60 |
| 4.25 | 0.72 | 0.38 | 0.23 | 0.67 | 0 | 0.01 | 3.30 | 0 | 2.82 | 2.93 |
| 4.35 | 0.59 | 0.66 | 0.46 | 0.77 | 0 | 0 | 3.31 | 0 | 1.95 | 3.10 |
| 4.45 | 0.58 | 0.98 | 0.84 | 0.88 | 0 | 0 | 2.92 | 0 | 1.16 | 2.78 |
| 4.55 | 0.59 | 1.29 | 1.07 | 0.89 | 0 | 0 | 1.85 | 0 | 0.73 | 1.97 |
| 4.65 | 0.60 | 1.21 | 1.18 | 0.73 | 0 | 0 | 0.99 | 0 | 0.34 | 1.00 |
| 4.75 | 0.65 | 0.90 | 1.36 | 0.53 | 0 | 0 | 0.42 | 0 | 0.26 | 0.58 |
| 4.85 | 0.80 | 0.55 | 1.56 | 0.54 | 0.01 | 0 | 0.12 | 0 | 0.14 | 0.16 |
| 4.95 | 1.00 | 0.41 | 1.63 | 0.79 | 0.02 | 0 | 0.05 | 0 | 0.09 | 0.02 |
| 5.05 | 1.22 | 0.43 | 1.43 | 1.26 | 0.15 | 0.01 | 0.01 | 0 | 0.03 | 0 |
| 5.15 | 1.37 | 0.55 | 1.18 | 1.72 | 0.38 | 0.03 | 0.01 | 0 | 0.02 | 0 |
| 5.25 | 1.53 | 0.80 | 0.93 | 1.96 | 0.67 | 0.10 | 0 | 0 | 0 | 0 |
| 5.35 | 1.64 | 1.02 | 0.79 | 1.91 | 0.97 | 0.37 | 0.01 | 0 | 0 | 0 |
| 5.45 | 1.66 | 1.17 | 0.70 | 1.68 | 1.10 | 0.80 | 0.05 | 0.12 | 0 | 0 |
| 5.55 | 1.52 | 1.30 | 0.74 | 1.61 | 1.11 | 1.38 | 0.11 | 0.53 | 0.05 | 0 |
| 5.65 | 1.14 | 1.33 | 0.65 | 1.46 | 0.93 | 1.93 | 0.24 | 1.20 | 0.11 | 0 |
| 5.75 | 0.77 | 1.24 | 0.58 | 1.30 | 0.54 | 2.03 | 0.41 | 1.74 | 0.40 | 0.02 |
| 5.85 | 0.53 | 1.09 | 0.49 | 1.05 | 0.36 | 1.97 | 0.70 | 1.36 | 0.86 | 0.08 |
| 5.95 | 0.45 | 0.97 | 0.57 | 0.89 | 0.33 | 1.57 | 1.09 | 0.60 | 1.43 | 0.22 |

At 425 K:

| r (Å) | F–F | F–Cu | F–Zn | F–Cs | Cu–Cu | Cu–Zn | Cu–Cs | Zn–Zn | Zn–Cs | Cs–Cs |
| --- | --- | --- | --- | --- | --- | --- | --- | --- | --- | --- |
| 1.65 | 0 | 0.03 | 0 | 0 | 0 | 0 | 0 | 0 | 0 | 0 |
| 1.75 | 0 | 3.65 | 0.02 | 0 | 0 | 0 | 0 | 0 | 0 | 0 |
| 1.85 | 0 | 8.24 | 2.01 | 0 | 0 | 0 | 0 | 0 | 0 | 0 |
| 1.95 | 0 | 2.07 | 10.22 | 0 | 0 | 0 | 0 | 0 | 0 | 0 |
| 2.05 | 0 | 0.28 | 12.26 | 0 | 0 | 0 | 0 | 0 | 0 | 0 |
| 2.15 | 0 | 0.50 | 6.54 | 0 | 0 | 0 | 0 | 0 | 0 | 0 |
| 2.25 | 0 | 0.59 | 2.18 | 0 | 0 | 0 | 0 | 0 | 0 | 0 |
| 2.35 | 0 | 0.49 | 0.56 | 0 | 0 | 0 | 0 | 0 | 0 | 0 |
| 2.45 | 0.10 | 0.28 | 0.14 | 0 | 0.02 | 0 | 0 | 0 | 0 | 0 |
| 2.55 | 0.59 | 0.14 | 0.03 | 0.06 | 0.13 | 0 | 0 | 0 | 0 | 0 |
| 2.65 | 1.56 | 0.07 | 0.01 | 0.49 | 0.27 | 0 | 0 | 0 | 0 | 0 |
| 2.75 | 2.91 | 0.04 | 0.01 | 1.74 | 0.99 | 0 | 0 | 0 | 0 | 0 |
| 2.85 | 3.98 | 0.05 | 0 | 3.22 | 2.03 | 0 | 0 | 0 | 0 | 0 |
| 2.95 | 3.68 | 0.14 | 0 | 3.87 | 3.16 | 0 | 0 | 0.19 | 0 | 0 |
| 3.05 | 2.52 | 0.22 | 0 | 3.47 | 4.03 | 0.01 | 0 | 1.71 | 0 | 0 |
| 3.15 | 1.46 | 0.36 | 0.03 | 2.76 | 4.11 | 0.06 | 0.01 | 3.71 | 0.01 | 0 |
| 3.25 | 0.85 | 0.66 | 0.08 | 2.18 | 3.78 | 0.29 | 0.06 | 2.99 | 0 | 0 |
| 3.35 | 0.56 | 1.02 | 0.19 | 1.50 | 3.46 | 1.21 | 0.24 | 0.93 | 0.02 | 0 |
| 3.45 | 0.45 | 1.49 | 0.46 | 1.12 | 2.64 | 3.09 | 0.63 | 1.10 | 0.15 | 0.03 |
| 3.55 | 0.58 | 1.85 | 0.72 | 0.81 | 1.69 | 4.36 | 1.12 | 3.46 | 0.56 | 0.09 |
| 3.65 | 0.67 | 1.94 | 1.01 | 0.67 | 0.97 | 4.90 | 1.82 | 5.24 | 1.69 | 0.36 |
| 3.75 | 0.44 | 1.92 | 1.17 | 0.55 | 0.36 | 3.71 | 2.84 | 3.24 | 3.22 | 0.68 |
| 3.85 | 0.41 | 1.56 | 1.09 | 0.56 | 0.15 | 2.16 | 3.13 | 1.00 | 4.61 | 1.02 |
| 3.95 | 0.62 | 1.19 | 0.87 | 0.53 | 0.07 | 0.98 | 3.48 | 0.17 | 5.47 | 1.41 |
| 4.05 | 0.88 | 0.81 | 0.59 | 0.56 | 0.04 | 0.46 | 3.49 | 0.01 | 5.66 | 1.90 |
| 4.15 | 0.83 | 0.54 | 0.36 | 0.60 | 0 | 0.19 | 3.46 | 0 | 4.65 | 2.28 |
| 4.25 | 0.71 | 0.53 | 0.32 | 0.69 | 0 | 0.06 | 3.31 | 0 | 3.34 | 2.93 |
| 4.35 | 0.61 | 0.75 | 0.45 | 0.76 | 0 | 0.01 | 3.04 | 0 | 2.14 | 3.10 |
| 4.45 | 0.56 | 1.03 | 0.80 | 0.87 | 0 | 0 | 2.83 | 0 | 1.27 | 2.53 |
| 4.55 | 0.59 | 1.17 | 0.96 | 0.85 | 0 | 0.01 | 1.92 | 0 | 0.73 | 1.96 |
| 4.65 | 0.64 | 1.17 | 1.17 | 0.74 | 0.01 | 0 | 1.21 | 0 | 0.52 | 1.35 |
| 4.75 | 0.70 | 0.88 | 1.27 | 0.63 | 0.02 | 0 | 0.62 | 0 | 0.27 | 0.58 |
| 4.85 | 0.81 | 0.59 | 1.46 | 0.65 | 0.01 | 0 | 0.29 | 0 | 0.18 | 0.37 |
| 4.95 | 0.99 | 0.47 | 1.57 | 0.85 | 0.09 | 0 | 0.11 | 0 | 0.10 | 0.11 |
| 5.05 | 1.18 | 0.46 | 1.40 | 1.13 | 0.20 | 0.02 | 0.05 | 0 | 0.04 | 0.06 |
| 5.15 | 1.34 | 0.56 | 1.16 | 1.61 | 0.31 | 0.05 | 0.02 | 0 | 0.04 | 0.01 |
| 5.25 | 1.48 | 0.75 | 1.01 | 1.82 | 0.55 | 0.17 | 0.02 | 0 | 0.02 | 0 |
| 5.35 | 1.47 | 0.93 | 0.91 | 1.84 | 0.75 | 0.35 | 0.03 | 0.03 | 0.01 | 0 |
| 5.45 | 1.52 | 1.11 | 0.82 | 1.72 | 0.99 | 0.76 | 0.06 | 0.10 | 0.02 | 0 |
| 5.55 | 1.44 | 1.26 | 0.77 | 1.57 | 0.93 | 1.18 | 0.14 | 0.46 | 0.06 | 0 |
| 5.65 | 1.18 | 1.29 | 0.69 | 1.52 | 0.94 | 1.57 | 0.24 | 1.08 | 0.17 | 0.01 |
| 5.75 | 0.92 | 1.21 | 0.59 | 1.37 | 0.70 | 1.91 | 0.41 | 1.44 | 0.41 | 0.02 |
| 5.85 | 0.68 | 1.08 | 0.55 | 1.10 | 0.59 | 1.91 | 0.68 | 1.38 | 0.75 | 0.07 |
| 5.95 | 0.57 | 1.04 | 0.59 | 0.95 | 0.47 | 1.67 | 0.97 | 0.88 | 1.22 | 0.21 |

At 550 K:

| r (Å) | F–F | F–Cu | F–Zn | F–Cs | Cu–Cu | Cu–Zn | Cu–Cs | Zn–Zn | Zn–Cs | Cs–Cs |
| --- | --- | --- | --- | --- | --- | --- | --- | --- | --- | --- |
| 1.65 | 0 | 0.12 | 0 | 0 | 0 | 0 | 0 | 0 | 0 | 0 |
| 1.75 | 0 | 3.43 | 0.12 | 0 | 0 | 0 | 0 | 0 | 0 | 0 |
| 1.85 | 0 | 7.87 | 2.54 | 0 | 0 | 0 | 0 | 0 | 0 | 0 |
| 1.95 | 0 | 2.47 | 10.20 | 0 | 0 | 0 | 0 | 0 | 0 | 0 |
| 2.05 | 0 | 0.44 | 10.88 | 0 | 0 | 0 | 0 | 0 | 0 | 0 |
| 2.15 | 0 | 0.49 | 6.23 | 0 | 0 | 0 | 0 | 0 | 0 | 0 |
| 2.25 | 0 | 0.55 | 2.66 | 0 | 0 | 0 | 0 | 0 | 0 | 0 |
| 2.35 | 0.02 | 0.44 | 0.98 | 0 | 0 | 0 | 0 | 0 | 0 | 0 |
| 2.45 | 0.19 | 0.29 | 0.28 | 0.01 | 0.12 | 0 | 0 | 0 | 0 | 0 |
| 2.55 | 0.75 | 0.17 | 0.14 | 0.12 | 0.24 | 0 | 0 | 0 | 0 | 0 |
| 2.65 | 1.72 | 0.10 | 0.05 | 0.72 | 0.67 | 0 | 0 | 0 | 0 | 0 |
| 2.75 | 2.79 | 0.09 | 0.02 | 1.85 | 1.37 | 0 | 0 | 0 | 0 | 0 |
| 2.85 | 3.50 | 0.10 | 0.01 | 2.99 | 1.95 | 0 | 0 | 0.03 | 0 | 0 |
| 2.95 | 3.30 | 0.17 | 0.01 | 3.45 | 2.78 | 0 | 0 | 0.41 | 0 | 0 |
| 3.05 | 2.47 | 0.27 | 0.01 | 3.39 | 3.54 | 0.02 | 0.01 | 1.54 | 0 | 0 |
| 3.15 | 1.64 | 0.48 | 0.05 | 2.71 | 3.43 | 0.13 | 0.02 | 3.24 | 0 | 0 |
| 3.25 | 1.01 | 0.75 | 0.12 | 2.12 | 3.61 | 0.36 | 0.11 | 2.70 | 0 | 0 |
| 3.35 | 0.67 | 1.01 | 0.20 | 1.58 | 3.18 | 1.28 | 0.32 | 1.52 | 0.04 | 0.02 |
| 3.45 | 0.51 | 1.41 | 0.46 | 1.16 | 2.55 | 3.02 | 0.63 | 1.52 | 0.25 | 0.03 |
| 3.55 | 0.57 | 1.58 | 0.72 | 0.95 | 1.92 | 4.42 | 1.20 | 3.22 | 0.82 | 0.17 |
| 3.65 | 0.67 | 1.76 | 0.87 | 0.75 | 1.18 | 4.27 | 1.75 | 4.36 | 1.76 | 0.36 |
| 3.75 | 0.52 | 1.69 | 1.06 | 0.61 | 0.71 | 3.40 | 2.55 | 3.34 | 3.06 | 0.68 |
| 3.85 | 0.47 | 1.54 | 1.03 | 0.62 | 0.40 | 2.15 | 3.10 | 1.44 | 3.94 | 0.98 |
| 3.95 | 0.65 | 1.18 | 0.85 | 0.54 | 0.18 | 1.40 | 3.32 | 0.44 | 5.17 | 1.50 |
| 4.05 | 0.82 | 0.92 | 0.69 | 0.58 | 0.10 | 0.62 | 3.42 | 0.08 | 5.50 | 1.85 |
| 4.15 | 0.78 | 0.71 | 0.47 | 0.62 | 0.04 | 0.33 | 3.33 | 0 | 4.63 | 2.31 |
| 4.25 | 0.67 | 0.65 | 0.43 | 0.68 | 0 | 0.12 | 3.42 | 0.01 | 3.38 | 2.71 |
| 4.35 | 0.61 | 0.83 | 0.52 | 0.75 | 0.01 | 0.05 | 3.10 | 0 | 2.44 | 2.77 |
| 4.45 | 0.60 | 1.00 | 0.75 | 0.76 | 0 | 0.01 | 2.51 | 0 | 1.59 | 2.28 |
| 4.55 | 0.61 | 1.16 | 0.92 | 0.81 | 0.01 | 0.01 | 1.96 | 0 | 0.89 | 1.98 |
| 4.65 | 0.66 | 1.08 | 1.11 | 0.80 | 0 | 0.01 | 1.46 | 0 | 0.54 | 1.46 |
| 4.75 | 0.73 | 0.88 | 1.26 | 0.72 | 0.02 | 0 | 0.81 | 0 | 0.35 | 0.88 |
| 4.85 | 0.85 | 0.68 | 1.40 | 0.77 | 0.07 | 0.01 | 0.40 | 0 | 0.20 | 0.46 |
| 4.95 | 1.02 | 0.54 | 1.36 | 0.92 | 0.13 | 0.01 | 0.22 | 0 | 0.12 | 0.26 |
| 5.05 | 1.15 | 0.47 | 1.32 | 1.17 | 0.24 | 0.03 | 0.10 | 0 | 0.08 | 0.10 |
| 5.15 | 1.24 | 0.61 | 1.19 | 1.44 | 0.37 | 0.09 | 0.06 | 0 | 0.05 | 0.03 |
| 5.25 | 1.39 | 0.74 | 1.11 | 1.59 | 0.48 | 0.22 | 0.03 | 0.02 | 0.02 | 0.02 |
| 5.35 | 1.43 | 0.91 | 0.98 | 1.68 | 0.65 | 0.49 | 0.06 | 0.08 | 0.01 | 0.01 |
| 5.45 | 1.42 | 1.08 | 0.87 | 1.71 | 0.78 | 0.69 | 0.08 | 0.18 | 0.04 | 0 |
| 5.55 | 1.36 | 1.16 | 0.79 | 1.63 | 0.89 | 1.02 | 0.15 | 0.47 | 0.11 | 0.01 |
| 5.65 | 1.17 | 1.20 | 0.73 | 1.48 | 0.72 | 1.43 | 0.26 | 0.86 | 0.21 | 0.02 |
| 5.75 | 0.97 | 1.18 | 0.64 | 1.42 | 0.70 | 1.68 | 0.42 | 1.26 | 0.43 | 0.04 |
| 5.85 | 0.80 | 1.12 | 0.59 | 1.21 | 0.70 | 1.76 | 0.64 | 1.19 | 0.72 | 0.11 |
| 5.95 | 0.68 | 1.06 | 0.61 | 1.02 | 0.78 | 1.66 | 0.91 | 0.98 | 1.10 | 0.17 |

At 650 K:

| r (Å) | F–F | F–Cu | F–Zn | F–Cs | Cu–Cu | Cu–Zn | Cu–Cs | Zn–Zn | Zn–Cs | Cs–Cs |
| --- | --- | --- | --- | --- | --- | --- | --- | --- | --- | --- |
| 1.65 | 0 | 0.14 | 0 | 0 | 0 | 0 | 0 | 0 | 0 | 0 |
| 1.75 | 0 | 3.97 | 0.24 | 0 | 0 | 0 | 0 | 0 | 0 | 0 |
| 1.85 | 0 | 7.05 | 3.38 | 0 | 0 | 0 | 0 | 0 | 0 | 0 |
| 1.95 | 0 | 2.77 | 9.80 | 0 | 0 | 0 | 0 | 0 | 0 | 0 |
| 2.05 | 0 | 0.67 | 9.90 | 0 | 0 | 0 | 0 | 0 | 0 | 0 |
| 2.15 | 0 | 0.44 | 5.99 | 0 | 0 | 0 | 0 | 0 | 0 | 0 |
| 2.25 | 0 | 0.44 | 2.75 | 0 | 0 | 0 | 0 | 0 | 0 | 0 |
| 2.35 | 0.04 | 0.40 | 1.15 | 0.01 | 0.06 | 0 | 0 | 0 | 0 | 0 |
| 2.45 | 0.24 | 0.30 | 0.58 | 0.03 | 0.06 | 0 | 0 | 0 | 0 | 0 |
| 2.55 | 0.85 | 0.21 | 0.24 | 0.19 | 0.50 | 0 | 0 | 0 | 0 | 0 |
| 2.65 | 1.70 | 0.18 | 0.13 | 0.85 | 1.06 | 0 | 0 | 0 | 0 | 0 |
| 2.75 | 2.73 | 0.12 | 0.06 | 1.86 | 1.48 | 0 | 0 | 0.03 | 0 | 0 |
| 2.85 | 3.17 | 0.18 | 0.05 | 2.87 | 1.90 | 0 | 0 | 0.04 | 0 | 0 |
| 2.95 | 3.12 | 0.25 | 0.03 | 3.21 | 2.78 | 0.02 | 0 | 0.50 | 0 | 0 |
| 3.05 | 2.51 | 0.31 | 0.04 | 3.12 | 3.11 | 0.04 | 0.01 | 1.12 | 0 | 0 |
| 3.15 | 1.71 | 0.59 | 0.05 | 2.65 | 3.09 | 0.23 | 0.09 | 2.80 | 0 | 0 |
| 3.25 | 1.11 | 0.77 | 0.14 | 2.06 | 2.87 | 0.60 | 0.16 | 2.80 | 0.01 | 0.02 |
| 3.35 | 0.73 | 0.94 | 0.26 | 1.66 | 2.66 | 1.49 | 0.38 | 1.88 | 0.09 | 0.01 |
| 3.45 | 0.57 | 1.35 | 0.47 | 1.25 | 2.59 | 2.73 | 0.76 | 2.12 | 0.25 | 0.12 |
| 3.55 | 0.63 | 1.41 | 0.69 | 0.99 | 2.14 | 3.78 | 1.07 | 3.23 | 0.69 | 0.13 |
| 3.65 | 0.65 | 1.58 | 0.86 | 0.80 | 1.54 | 4.04 | 1.82 | 3.99 | 1.75 | 0.51 |
| 3.75 | 0.59 | 1.57 | 0.99 | 0.70 | 0.93 | 3.29 | 2.50 | 3.45 | 2.85 | 0.62 |
| 3.85 | 0.57 | 1.40 | 0.96 | 0.59 | 0.60 | 2.34 | 2.83 | 1.55 | 4.09 | 0.98 |
| 3.95 | 0.68 | 1.17 | 0.88 | 0.60 | 0.27 | 1.43 | 3.28 | 0.40 | 4.47 | 1.46 |
| 4.05 | 0.75 | 0.97 | 0.68 | 0.61 | 0.19 | 0.84 | 3.48 | 0.08 | 4.90 | 2.00 |
| 4.15 | 0.76 | 0.82 | 0.54 | 0.60 | 0.08 | 0.46 | 3.43 | 0.04 | 4.66 | 2.22 |
| 4.25 | 0.66 | 0.84 | 0.46 | 0.68 | 0.05 | 0.21 | 3.41 | 0 | 3.77 | 2.42 |
| 4.35 | 0.60 | 0.91 | 0.54 | 0.70 | 0.01 | 0.14 | 2.97 | 0 | 2.58 | 2.40 |
| 4.45 | 0.61 | 1.06 | 0.68 | 0.82 | 0.03 | 0.05 | 2.63 | 0 | 1.88 | 2.34 |
| 4.55 | 0.64 | 1.13 | 0.88 | 0.80 | 0 | 0.01 | 1.84 | 0 | 1.04 | 1.86 |
| 4.65 | 0.64 | 1.04 | 1.06 | 0.81 | 0.04 | 0.01 | 1.35 | 0 | 0.73 | 1.48 |
| 4.75 | 0.74 | 0.87 | 1.24 | 0.80 | 0.03 | 0.01 | 0.90 | 0 | 0.39 | 0.96 |
| 4.85 | 0.82 | 0.67 | 1.31 | 0.81 | 0.04 | 0.02 | 0.50 | 0 | 0.29 | 0.69 |
| 4.95 | 0.95 | 0.60 | 1.38 | 0.95 | 0.13 | 0.03 | 0.35 | 0 | 0.14 | 0.41 |
| 5.05 | 1.16 | 0.57 | 1.27 | 1.13 | 0.15 | 0.04 | 0.21 | 0 | 0.12 | 0.19 |
| 5.15 | 1.24 | 0.62 | 1.20 | 1.36 | 0.33 | 0.15 | 0.10 | 0 | 0.07 | 0.08 |
| 5.25 | 1.33 | 0.73 | 1.08 | 1.56 | 0.42 | 0.26 | 0.08 | 0.03 | 0.05 | 0.04 |
| 5.35 | 1.35 | 0.88 | 1.00 | 1.67 | 0.59 | 0.45 | 0.07 | 0.07 | 0.04 | 0.03 |
| 5.45 | 1.37 | 1.02 | 0.94 | 1.66 | 0.78 | 0.72 | 0.17 | 0.23 | 0.07 | 0.01 |
| 5.55 | 1.28 | 1.09 | 0.89 | 1.63 | 0.78 | 1.02 | 0.19 | 0.40 | 0.10 | 0.01 |
| 5.65 | 1.18 | 1.15 | 0.76 | 1.52 | 0.79 | 1.20 | 0.29 | 0.75 | 0.20 | 0.03 |
| 5.75 | 1.03 | 1.13 | 0.68 | 1.41 | 0.73 | 1.47 | 0.44 | 1.12 | 0.41 | 0.07 |
| 5.85 | 0.88 | 1.09 | 0.62 | 1.21 | 0.78 | 1.66 | 0.58 | 1.16 | 0.72 | 0.11 |
| 5.95 | 0.80 | 1.06 | 0.63 | 1.04 | 0.76 | 1.57 | 0.84 | 1.14 | 0.94 | 0.21 |

At 775 K:

| r (Å) | F–F | F–Cu | F–Zn | F–Cs | Cu–Cu | Cu–Zn | Cu–Cs | Zn–Zn | Zn–Cs | Cs–Cs |
| --- | --- | --- | --- | --- | --- | --- | --- | --- | --- | --- |
| 1.65 | 0 | 0.25 | 0 | 0 | 0 | 0 | 0 | 0 | 0 | 0 |
| 1.75 | 0 | 4.05 | 0.39 | 0 | 0 | 0 | 0 | 0 | 0 | 0 |
| 1.85 | 0 | 6.67 | 4.08 | 0 | 0 | 0 | 0 | 0 | 0 | 0 |
| 1.95 | 0 | 2.77 | 9.79 | 0 | 0 | 0 | 0 | 0 | 0 | 0 |
| 2.05 | 0 | 0.91 | 9.18 | 0 | 0 | 0 | 0 | 0 | 0 | 0 |
| 2.15 | 0 | 0.52 | 5.20 | 0 | 0 | 0 | 0 | 0 | 0 | 0 |
| 2.25 | 0.01 | 0.51 | 2.82 | 0 | 0.05 | 0 | 0 | 0 | 0 | 0 |
| 2.35 | 0.09 | 0.41 | 1.34 | 0 | 0.04 | 0 | 0 | 0 | 0 | 0 |
| 2.45 | 0.36 | 0.25 | 0.66 | 0.06 | 0.08 | 0 | 0 | 0 | 0 | 0 |
| 2.55 | 0.92 | 0.22 | 0.35 | 0.34 | 0.55 | 0 | 0 | 0 | 0 | 0 |
| 2.65 | 1.84 | 0.22 | 0.18 | 0.93 | 0.78 | 0 | 0 | 0 | 0 | 0 |
| 2.75 | 2.52 | 0.20 | 0.13 | 1.98 | 1.04 | 0 | 0 | 0.02 | 0 | 0 |
| 2.85 | 2.89 | 0.22 | 0.09 | 2.77 | 2.02 | 0.02 | 0.01 | 0.20 | 0 | 0 |
| 2.95 | 2.80 | 0.33 | 0.08 | 3.07 | 2.29 | 0.04 | 0.01 | 0.61 | 0 | 0 |
| 3.05 | 2.36 | 0.44 | 0.08 | 2.90 | 3.19 | 0.14 | 0 | 1.15 | 0 | 0 |
| 3.15 | 1.78 | 0.56 | 0.13 | 2.54 | 3.35 | 0.33 | 0.04 | 2.15 | 0 | 0 |
| 3.25 | 1.16 | 0.75 | 0.19 | 2.01 | 2.74 | 0.86 | 0.19 | 2.34 | 0.04 | 0.02 |
| 3.35 | 0.80 | 0.96 | 0.29 | 1.63 | 2.72 | 1.63 | 0.44 | 1.86 | 0.08 | 0.03 |
| 3.45 | 0.69 | 1.14 | 0.48 | 1.32 | 2.31 | 2.74 | 0.79 | 2.49 | 0.31 | 0.11 |
| 3.55 | 0.69 | 1.33 | 0.58 | 1.09 | 2.10 | 3.48 | 1.18 | 3.37 | 0.81 | 0.20 |
| 3.65 | 0.74 | 1.41 | 0.71 | 0.82 | 1.66 | 3.83 | 1.66 | 4.19 | 1.68 | 0.48 |
| 3.75 | 0.69 | 1.36 | 0.88 | 0.78 | 1.13 | 3.11 | 2.36 | 2.95 | 2.81 | 0.73 |
| 3.85 | 0.63 | 1.34 | 0.98 | 0.65 | 0.68 | 2.37 | 2.94 | 1.55 | 3.86 | 1.11 |
| 3.95 | 0.70 | 1.22 | 0.87 | 0.61 | 0.34 | 1.47 | 3.15 | 0.84 | 4.53 | 1.50 |
| 4.05 | 0.70 | 1.06 | 0.74 | 0.59 | 0.35 | 0.81 | 3.42 | 0.26 | 4.69 | 1.82 |
| 4.15 | 0.71 | 0.95 | 0.63 | 0.61 | 0.15 | 0.53 | 3.33 | 0.07 | 4.43 | 2.12 |
| 4.25 | 0.64 | 0.90 | 0.58 | 0.65 | 0.07 | 0.30 | 3.22 | 0 | 3.59 | 2.23 |
| 4.35 | 0.64 | 1.03 | 0.63 | 0.72 | 0.05 | 0.15 | 2.92 | 0.01 | 2.79 | 2.23 |
| 4.45 | 0.62 | 1.09 | 0.74 | 0.77 | 0.02 | 0.08 | 2.58 | 0 | 1.87 | 2.20 |
| 4.55 | 0.62 | 1.10 | 0.86 | 0.74 | 0.02 | 0.04 | 2.09 | 0 | 1.26 | 1.99 |
| 4.65 | 0.69 | 1.00 | 1.03 | 0.78 | 0.02 | 0.03 | 1.42 | 0 | 0.89 | 1.34 |
| 4.75 | 0.76 | 0.87 | 1.14 | 0.83 | 0.04 | 0.01 | 0.97 | 0 | 0.51 | 1.04 |
| 4.85 | 0.85 | 0.78 | 1.22 | 0.90 | 0.06 | 0.02 | 0.62 | 0 | 0.31 | 0.91 |
| 4.95 | 0.99 | 0.59 | 1.23 | 1.03 | 0.16 | 0.05 | 0.40 | 0 | 0.22 | 0.48 |
| 5.05 | 1.09 | 0.60 | 1.17 | 1.16 | 0.23 | 0.06 | 0.22 | 0 | 0.14 | 0.26 |
| 5.15 | 1.18 | 0.64 | 1.18 | 1.26 | 0.28 | 0.15 | 0.17 | 0.01 | 0.10 | 0.17 |
| 5.25 | 1.27 | 0.75 | 1.12 | 1.52 | 0.39 | 0.24 | 0.13 | 0.03 | 0.06 | 0.06 |
| 5.35 | 1.27 | 0.85 | 1.08 | 1.57 | 0.46 | 0.44 | 0.11 | 0.08 | 0.05 | 0.02 |
| 5.45 | 1.28 | 0.95 | 1.00 | 1.62 | 0.58 | 0.66 | 0.14 | 0.16 | 0.08 | 0.05 |
| 5.55 | 1.24 | 1.07 | 0.92 | 1.62 | 0.69 | 0.93 | 0.18 | 0.38 | 0.15 | 0.01 |
| 5.65 | 1.14 | 1.10 | 0.85 | 1.52 | 0.71 | 1.14 | 0.31 | 0.71 | 0.21 | 0.03 |
| 5.75 | 1.06 | 1.09 | 0.74 | 1.40 | 0.82 | 1.37 | 0.41 | 0.93 | 0.43 | 0.05 |
| 5.85 | 0.95 | 1.11 | 0.70 | 1.22 | 0.82 | 1.53 | 0.65 | 1.10 | 0.68 | 0.09 |
| 5.95 | 0.87 | 1.04 | 0.68 | 1.10 | 0.89 | 1.71 | 0.87 | 1.11 | 0.92 | 0.16 |

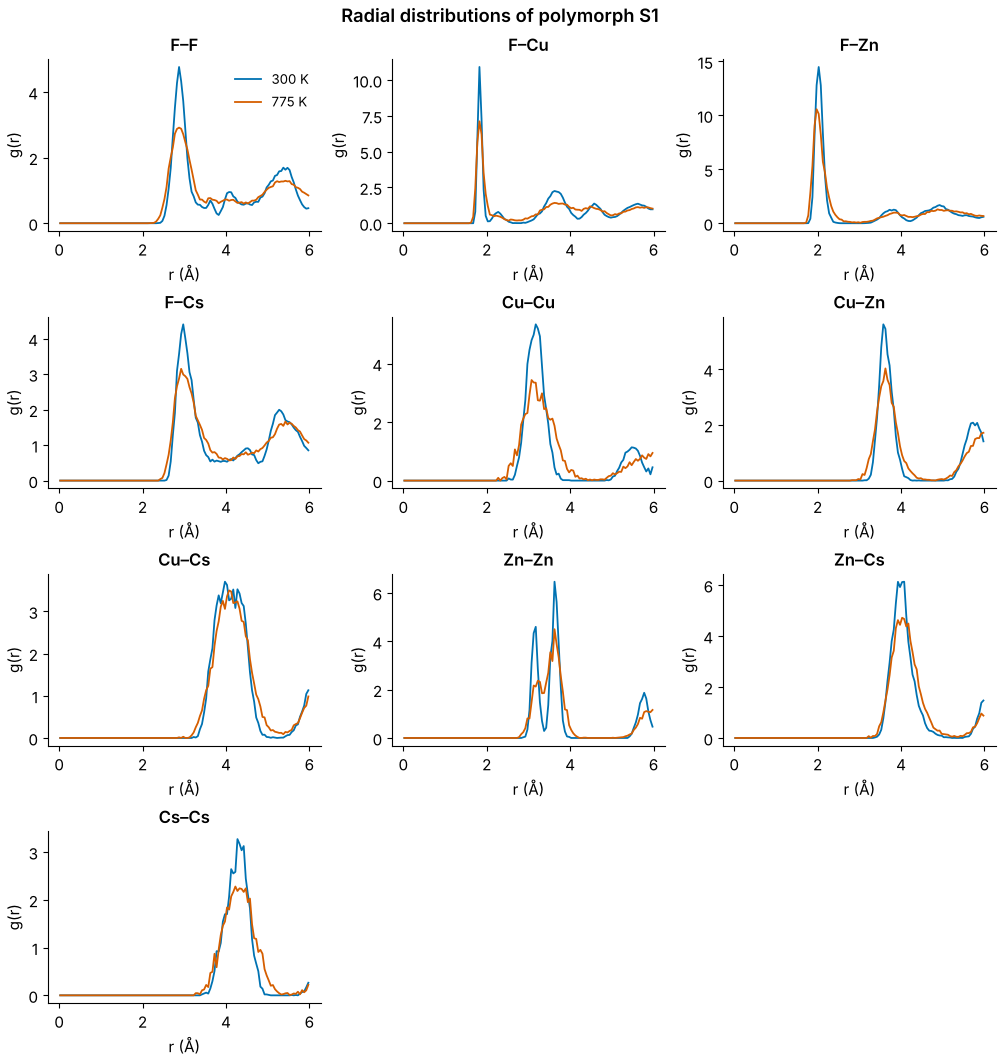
The radial distribution of each pair of elements in polymorph S1, at 300 and 775 K.

The number of neighbours is the integral of 4πr²ρ g(r) out to the minimum after the first peak, on the finer steps. A peak under 0.8 doesn't count, and a pair is left out unless g(r), smoothed, then falls to under 1 and under 0.6 of the peak within the range gathered.

| T (K) | Pair | Peak (Å) | Height | Minimum (Å) | Of the second round the first | Of the first round the second |
| --- | --- | --- | --- | --- | --- | --- |
| 300 | F–F | 2.88 | 4.8 | 3.85 | 7.78 | 7.78 |
| 425 | F–F | 2.88 | 4.1 | 3.85 | 7.78 | 7.78 |
| 550 | F–F | 2.88 | 3.5 | 3.85 | 7.75 | 7.75 |
| 650 | F–F | 2.88 | 3.3 | 3.85 | 7.74 | 7.74 |
| 775 | F–F | 2.88 | 2.9 | 4.45 | 10.53 | 10.53 |
| 300 | F–Cu | 1.83 | 10.9 | 2.75 | 0.62 | 2.50 |
| 425 | F–Cu | 1.83 | 9.7 | 2.80 | 0.63 | 2.51 |
| 550 | F–Cu | 1.83 | 8.6 | 2.80 | 0.63 | 2.52 |
| 650 | F–Cu | 1.83 | 7.8 | 2.80 | 0.63 | 2.53 |
| 775 | F–Cu | 1.83 | 7.1 | 2.75 | 0.64 | 2.55 |
| 300 | F–Zn | 2.02 | 14.5 | 2.70 | 1.50 | 6.00 |
| 425 | F–Zn | 2.02 | 13.2 | 2.95 | 1.50 | 6.00 |
| 550 | F–Zn | 1.98 | 11.9 | 2.95 | 1.50 | 6.00 |
| 650 | F–Zn | 1.98 | 11.1 | 3.05 | 1.50 | 6.01 |
| 775 | F–Zn | 1.98 | 10.6 | 2.95 | 1.48 | 5.93 |
| 300 | F–Cs | 2.98 | 4.4 | 3.95 | 2.43 | 9.72 |
| 425 | F–Cs | 2.98 | 4.0 | 4.00 | 2.45 | 9.79 |
| 550 | F–Cs | 3.03 | 3.5 | 4.00 | 2.44 | 9.74 |
| 650 | F–Cs | 2.98 | 3.4 | 3.95 | 2.35 | 9.41 |
| 775 | F–Cs | 2.93 | 3.1 | 4.10 | 2.49 | 9.96 |
| 300 | Cu–Cu | 3.18 | 5.3 | 4.15 | 3.00 | 3.00 |
| 425 | Cu–Cu | 3.08 | 4.2 | 4.25 | 3.00 | 3.00 |
| 550 | Cu–Cu | 3.18 | 3.8 | 4.50 | 3.00 | 3.00 |
| 650 | Cu–Cu | 3.03 | 3.3 | 4.55 | 3.00 | 3.00 |
| 775 | Cu–Cu | 3.08 | 3.4 | 4.55 | 3.00 | 3.00 |
| 300 | Cu–Zn | 3.58 | 5.6 | 4.60 | 3.00 | 3.00 |
| 425 | Cu–Zn | 3.68 | 5.0 | 4.75 | 3.00 | 3.00 |
| 550 | Cu–Zn | 3.58 | 4.6 | 4.70 | 3.00 | 3.00 |
| 650 | Cu–Zn | 3.68 | 4.2 | 4.80 | 3.00 | 3.00 |
| 775 | Cu–Zn | 3.62 | 4.0 | 4.80 | 3.00 | 3.00 |
| 300 | Cu–Cs | 3.98 | 3.7 | 5.30 | 6.00 | 6.00 |
| 425 | Cu–Cs | 4.03 | 3.7 | 5.30 | 6.00 | 6.00 |
| 550 | Cu–Cs | 4.17 | 3.5 | 5.25 | 6.00 | 6.00 |
| 650 | Cu–Cs | 4.08 | 3.6 | 5.30 | 6.01 | 6.01 |
| 775 | Cu–Cs | 4.08 | 3.5 | 5.40 | 6.03 | 6.03 |
| 300 | Zn–Zn | 3.18 | 4.6 | 3.40 | 1.00 | 1.00 |
| 775 | Zn–Zn | 3.62 | 4.5 | 4.55 | 3.00 | 3.00 |
| 300 | Zn–Cs | 4.08 | 6.1 | 5.40 | 6.00 | 6.00 |
| 425 | Zn–Cs | 4.08 | 5.7 | 5.40 | 6.00 | 6.00 |
| 550 | Zn–Cs | 4.08 | 5.6 | 5.35 | 6.00 | 6.00 |
| 650 | Zn–Cs | 4.12 | 5.0 | 5.40 | 6.00 | 6.00 |
| 775 | Zn–Cs | 4.03 | 4.7 | 5.35 | 6.00 | 6.00 |
| 300 | Cs–Cs | 4.28 | 3.3 | 5.20 | 4.00 | 4.00 |
| 425 | Cs–Cs | 4.33 | 3.1 | 5.35 | 4.00 | 4.00 |
| 550 | Cs–Cs | 4.33 | 3.0 | 5.50 | 4.00 | 4.00 |
| 650 | Cs–Cs | 4.42 | 2.6 | 5.50 | 4.00 | 4.00 |
| 775 | Cs–Cs | 4.23 | 2.3 | 5.60 | 4.01 | 4.01 |

### Vibrational spectra

Each element's spectrum is the power of the Fourier transform of its velocities, in overlapping windows of 4 ps, with the frequencies corrected for the time step. For comparison the 672 harmonic modes of the same box were found at 0 K by finite displacements, up to 18.9 THz, and none is imaginary beyond 0.3i THz. The difference between the two is from expansion and anharmonic motion.

The spectrum of F in 1/THz, smoothed by a Gaussian of σ = 0.15 THz, up to 21.6 THz and without the empty rows:

| THz | Harmonic | 300 K | 425 K | 550 K | 650 K | 775 K |
| --- | --- | --- | --- | --- | --- | --- |
| 0.12 | 0.003 | 0.001 | 0.001 | 0.001 | 0.001 | 0.002 |
| 0.38 | 0.002 | 0.004 | 0.005 | 0.005 | 0.004 | 0.008 |
| 0.62 | 0.009 | 0.011 | 0.010 | 0.013 | 0.012 | 0.018 |
| 0.88 | 0.012 | 0.017 | 0.016 | 0.022 | 0.023 | 0.029 |
| 1.12 | 0.018 | 0.026 | 0.027 | 0.034 | 0.036 | 0.042 |
| 1.38 | 0.034 | 0.042 | 0.045 | 0.048 | 0.049 | 0.051 |
| 1.62 | 0.057 | 0.053 | 0.056 | 0.056 | 0.055 | 0.055 |
| 1.88 | 0.058 | 0.050 | 0.051 | 0.053 | 0.056 | 0.056 |
| 2.12 | 0.043 | 0.043 | 0.047 | 0.051 | 0.055 | 0.056 |
| 2.38 | 0.046 | 0.041 | 0.052 | 0.053 | 0.055 | 0.059 |
| 2.62 | 0.039 | 0.043 | 0.054 | 0.055 | 0.058 | 0.061 |
| 2.88 | 0.040 | 0.048 | 0.055 | 0.060 | 0.062 | 0.064 |
| 3.12 | 0.055 | 0.056 | 0.060 | 0.066 | 0.066 | 0.068 |
| 3.38 | 0.057 | 0.065 | 0.066 | 0.069 | 0.070 | 0.072 |
| 3.62 | 0.069 | 0.066 | 0.070 | 0.071 | 0.075 | 0.079 |
| 3.88 | 0.063 | 0.066 | 0.075 | 0.076 | 0.082 | 0.088 |
| 4.12 | 0.048 | 0.076 | 0.085 | 0.087 | 0.091 | 0.094 |
| 4.38 | 0.103 | 0.085 | 0.093 | 0.097 | 0.100 | 0.097 |
| 4.62 | 0.096 | 0.089 | 0.094 | 0.101 | 0.109 | 0.099 |
| 4.88 | 0.084 | 0.100 | 0.098 | 0.105 | 0.112 | 0.101 |
| 5.12 | 0.093 | 0.112 | 0.105 | 0.111 | 0.112 | 0.105 |
| 5.38 | 0.108 | 0.124 | 0.113 | 0.117 | 0.115 | 0.109 |
| 5.62 | 0.094 | 0.134 | 0.123 | 0.120 | 0.115 | 0.108 |
| 5.88 | 0.167 | 0.127 | 0.127 | 0.121 | 0.110 | 0.105 |
| 6.12 | 0.148 | 0.110 | 0.114 | 0.113 | 0.104 | 0.102 |
| 6.38 | 0.081 | 0.096 | 0.103 | 0.102 | 0.098 | 0.098 |
| 6.62 | 0.068 | 0.096 | 0.101 | 0.098 | 0.093 | 0.093 |
| 6.88 | 0.070 | 0.106 | 0.101 | 0.098 | 0.094 | 0.093 |
| 7.12 | 0.110 | 0.109 | 0.102 | 0.096 | 0.094 | 0.092 |
| 7.38 | 0.136 | 0.102 | 0.100 | 0.093 | 0.089 | 0.087 |
| 7.62 | 0.120 | 0.095 | 0.097 | 0.088 | 0.083 | 0.083 |
| 7.88 | 0.074 | 0.098 | 0.092 | 0.083 | 0.078 | 0.080 |
| 8.12 | 0.091 | 0.097 | 0.085 | 0.079 | 0.075 | 0.077 |
| 8.38 | 0.113 | 0.085 | 0.079 | 0.076 | 0.072 | 0.073 |
| 8.62 | 0.079 | 0.075 | 0.077 | 0.074 | 0.069 | 0.067 |
| 8.88 | 0.073 | 0.075 | 0.077 | 0.070 | 0.067 | 0.062 |
| 9.12 | 0.068 | 0.077 | 0.071 | 0.066 | 0.063 | 0.057 |
| 9.38 | 0.088 | 0.070 | 0.062 | 0.060 | 0.058 | 0.053 |
| 9.62 | 0.078 | 0.061 | 0.053 | 0.054 | 0.055 | 0.052 |
| 9.88 | 0.077 | 0.054 | 0.046 | 0.049 | 0.049 | 0.050 |
| 10.12 | 0.027 | 0.048 | 0.044 | 0.045 | 0.045 | 0.046 |
| 10.38 | 0.037 | 0.041 | 0.044 | 0.042 | 0.043 | 0.043 |
| 10.62 | 0.048 | 0.037 | 0.040 | 0.040 | 0.040 | 0.041 |
| 10.88 | 0.031 | 0.036 | 0.036 | 0.037 | 0.037 | 0.038 |
| 11.12 | 0.073 | 0.034 | 0.032 | 0.034 | 0.036 | 0.036 |
| 11.38 | 0.047 | 0.028 | 0.027 | 0.031 | 0.035 | 0.036 |
| 11.62 | 0.006 | 0.022 | 0.025 | 0.030 | 0.034 | 0.036 |
| 11.88 | 0.000 | 0.021 | 0.024 | 0.031 | 0.034 | 0.036 |
| 12.12 | 0.000 | 0.024 | 0.027 | 0.032 | 0.033 | 0.037 |
| 12.38 | 0.001 | 0.030 | 0.032 | 0.036 | 0.035 | 0.038 |
| 12.62 | 0.016 | 0.037 | 0.037 | 0.039 | 0.040 | 0.040 |
| 12.88 | 0.048 | 0.044 | 0.041 | 0.040 | 0.044 | 0.043 |
| 13.12 | 0.042 | 0.050 | 0.045 | 0.043 | 0.047 | 0.045 |
| 13.38 | 0.059 | 0.052 | 0.047 | 0.047 | 0.047 | 0.044 |
| 13.62 | 0.089 | 0.053 | 0.048 | 0.047 | 0.046 | 0.043 |
| 13.88 | 0.049 | 0.050 | 0.048 | 0.044 | 0.044 | 0.042 |
| 14.12 | 0.045 | 0.046 | 0.047 | 0.040 | 0.041 | 0.041 |
| 14.38 | 0.053 | 0.044 | 0.043 | 0.036 | 0.037 | 0.040 |
| 14.62 | 0.073 | 0.040 | 0.037 | 0.035 | 0.035 | 0.037 |
| 14.88 | 0.049 | 0.034 | 0.033 | 0.034 | 0.034 | 0.034 |
| 15.12 | 0.012 | 0.030 | 0.031 | 0.032 | 0.032 | 0.034 |
| 15.38 | 0.024 | 0.029 | 0.030 | 0.031 | 0.031 | 0.033 |
| 15.62 | 0.033 | 0.032 | 0.032 | 0.031 | 0.029 | 0.029 |
| 15.88 | 0.022 | 0.032 | 0.032 | 0.029 | 0.026 | 0.025 |
| 16.12 | 0.050 | 0.028 | 0.028 | 0.025 | 0.022 | 0.023 |
| 16.38 | 0.040 | 0.021 | 0.022 | 0.022 | 0.021 | 0.022 |
| 16.62 | 0.015 | 0.015 | 0.018 | 0.020 | 0.020 | 0.022 |
| 16.88 | 0.008 | 0.013 | 0.016 | 0.020 | 0.019 | 0.021 |
| 17.12 | 0.009 | 0.015 | 0.018 | 0.020 | 0.019 | 0.018 |
| 17.38 | 0.006 | 0.018 | 0.022 | 0.020 | 0.017 | 0.016 |
| 17.62 | 0.019 | 0.022 | 0.020 | 0.017 | 0.015 | 0.014 |
| 17.88 | 0.018 | 0.021 | 0.016 | 0.012 | 0.013 | 0.012 |
| 18.12 | 0.034 | 0.015 | 0.013 | 0.009 | 0.010 | 0.010 |
| 18.38 | 0.021 | 0.010 | 0.009 | 0.007 | 0.008 | 0.008 |
| 18.62 | 0.008 | 0.007 | 0.006 | 0.005 | 0.006 | 0.007 |
| 18.88 | 0.010 | 0.004 | 0.004 | 0.004 | 0.005 | 0.005 |
| 19.12 | 0.002 | 0.003 | 0.003 | 0.003 | 0.004 | 0.004 |
| 19.38 | 0.000 | 0.002 | 0.003 | 0.003 | 0.004 | 0.004 |
| 19.62 | 0.000 | 0.002 | 0.002 | 0.002 | 0.003 | 0.003 |
| 19.88 | 0.000 | 0.001 | 0.002 | 0.002 | 0.003 | 0.003 |
| 20.12 | 0.000 | 0.001 | 0.001 | 0.002 | 0.002 | 0.003 |
| 20.38 | 0.000 | 0.001 | 0.001 | 0.002 | 0.002 | 0.002 |
| 20.62 | 0.000 | 0.001 | 0.001 | 0.002 | 0.002 | 0.002 |
| 20.88 | 0.000 | 0.001 | 0.001 | 0.001 | 0.002 | 0.002 |
| 21.12 | 0.000 | 0.001 | 0.001 | 0.001 | 0.002 | 0.002 |
| 21.38 | 0.000 | 0.001 | 0.001 | 0.001 | 0.001 | 0.002 |
| 21.62 | 0.000 | 0.001 | 0.001 | 0.001 | 0.001 | 0.002 |

The spectrum of Cu in 1/THz, smoothed by a Gaussian of σ = 0.15 THz, up to 21.6 THz and without the empty rows:

| THz | Harmonic | 300 K | 425 K | 550 K | 650 K | 775 K |
| --- | --- | --- | --- | --- | --- | --- |
| 0.12 | 0.012 | 0.001 | 0.001 | 0.001 | 0.001 | 0.003 |
| 0.38 | 0.002 | 0.005 | 0.004 | 0.008 | 0.007 | 0.012 |
| 0.62 | 0.016 | 0.023 | 0.018 | 0.032 | 0.026 | 0.036 |
| 0.88 | 0.034 | 0.051 | 0.044 | 0.065 | 0.063 | 0.076 |
| 1.12 | 0.071 | 0.099 | 0.095 | 0.113 | 0.127 | 0.142 |
| 1.38 | 0.173 | 0.190 | 0.185 | 0.193 | 0.215 | 0.216 |
| 1.62 | 0.313 | 0.275 | 0.281 | 0.277 | 0.309 | 0.288 |
| 1.88 | 0.341 | 0.315 | 0.328 | 0.336 | 0.371 | 0.353 |
| 2.12 | 0.348 | 0.356 | 0.373 | 0.394 | 0.396 | 0.386 |
| 2.38 | 0.393 | 0.361 | 0.408 | 0.410 | 0.380 | 0.365 |
| 2.62 | 0.277 | 0.320 | 0.360 | 0.327 | 0.309 | 0.297 |
| 2.88 | 0.244 | 0.272 | 0.271 | 0.235 | 0.229 | 0.229 |
| 3.12 | 0.226 | 0.218 | 0.197 | 0.189 | 0.180 | 0.181 |
| 3.38 | 0.167 | 0.186 | 0.165 | 0.165 | 0.153 | 0.149 |
| 3.62 | 0.182 | 0.154 | 0.141 | 0.138 | 0.123 | 0.124 |
| 3.88 | 0.135 | 0.109 | 0.106 | 0.103 | 0.098 | 0.103 |
| 4.12 | 0.067 | 0.079 | 0.082 | 0.080 | 0.082 | 0.085 |
| 4.38 | 0.065 | 0.066 | 0.069 | 0.069 | 0.069 | 0.069 |
| 4.62 | 0.067 | 0.058 | 0.056 | 0.057 | 0.061 | 0.056 |
| 4.88 | 0.057 | 0.053 | 0.046 | 0.048 | 0.053 | 0.048 |
| 5.12 | 0.046 | 0.052 | 0.043 | 0.044 | 0.045 | 0.042 |
| 5.38 | 0.049 | 0.051 | 0.043 | 0.039 | 0.040 | 0.039 |
| 5.62 | 0.042 | 0.045 | 0.040 | 0.034 | 0.034 | 0.034 |
| 5.88 | 0.047 | 0.034 | 0.033 | 0.030 | 0.028 | 0.029 |
| 6.12 | 0.030 | 0.025 | 0.026 | 0.025 | 0.023 | 0.026 |
| 6.38 | 0.014 | 0.019 | 0.021 | 0.021 | 0.019 | 0.022 |
| 6.62 | 0.009 | 0.019 | 0.018 | 0.019 | 0.016 | 0.018 |
| 6.88 | 0.014 | 0.019 | 0.016 | 0.015 | 0.014 | 0.015 |
| 7.12 | 0.019 | 0.015 | 0.013 | 0.012 | 0.012 | 0.013 |
| 7.38 | 0.017 | 0.011 | 0.010 | 0.009 | 0.010 | 0.011 |
| 7.62 | 0.011 | 0.008 | 0.008 | 0.008 | 0.009 | 0.010 |
| 7.88 | 0.005 | 0.008 | 0.007 | 0.007 | 0.008 | 0.009 |
| 8.12 | 0.005 | 0.008 | 0.007 | 0.007 | 0.007 | 0.008 |
| 8.38 | 0.006 | 0.007 | 0.007 | 0.007 | 0.006 | 0.007 |
| 8.62 | 0.006 | 0.007 | 0.007 | 0.006 | 0.006 | 0.007 |
| 8.88 | 0.008 | 0.007 | 0.007 | 0.006 | 0.006 | 0.007 |
| 9.12 | 0.009 | 0.007 | 0.006 | 0.005 | 0.006 | 0.006 |
| 9.38 | 0.009 | 0.006 | 0.005 | 0.005 | 0.005 | 0.006 |
| 9.62 | 0.005 | 0.005 | 0.005 | 0.005 | 0.005 | 0.006 |
| 9.88 | 0.006 | 0.004 | 0.004 | 0.005 | 0.005 | 0.006 |
| 10.12 | 0.002 | 0.003 | 0.003 | 0.004 | 0.004 | 0.005 |
| 10.38 | 0.002 | 0.003 | 0.003 | 0.004 | 0.004 | 0.005 |
| 10.62 | 0.002 | 0.002 | 0.003 | 0.003 | 0.004 | 0.004 |
| 10.88 | 0.000 | 0.002 | 0.003 | 0.003 | 0.004 | 0.004 |
| 11.12 | 0.001 | 0.002 | 0.002 | 0.003 | 0.004 | 0.004 |
| 11.38 | 0.001 | 0.002 | 0.002 | 0.003 | 0.004 | 0.004 |
| 11.62 | 0.000 | 0.002 | 0.002 | 0.003 | 0.004 | 0.005 |
| 11.88 | 0.000 | 0.002 | 0.002 | 0.003 | 0.004 | 0.005 |
| 12.12 | 0.000 | 0.002 | 0.003 | 0.004 | 0.005 | 0.006 |
| 12.38 | 0.000 | 0.003 | 0.003 | 0.004 | 0.005 | 0.006 |
| 12.62 | 0.000 | 0.003 | 0.004 | 0.005 | 0.006 | 0.007 |
| 12.88 | 0.001 | 0.004 | 0.005 | 0.005 | 0.006 | 0.007 |
| 13.12 | 0.002 | 0.005 | 0.005 | 0.006 | 0.007 | 0.008 |
| 13.38 | 0.003 | 0.006 | 0.006 | 0.006 | 0.008 | 0.008 |
| 13.62 | 0.005 | 0.006 | 0.006 | 0.007 | 0.008 | 0.009 |
| 13.88 | 0.005 | 0.006 | 0.007 | 0.008 | 0.009 | 0.010 |
| 14.12 | 0.004 | 0.007 | 0.008 | 0.009 | 0.010 | 0.011 |
| 14.38 | 0.004 | 0.008 | 0.009 | 0.010 | 0.012 | 0.013 |
| 14.62 | 0.007 | 0.008 | 0.010 | 0.012 | 0.013 | 0.014 |
| 14.88 | 0.009 | 0.010 | 0.012 | 0.015 | 0.015 | 0.017 |
| 15.12 | 0.002 | 0.013 | 0.016 | 0.019 | 0.019 | 0.019 |
| 15.38 | 0.005 | 0.019 | 0.021 | 0.023 | 0.021 | 0.021 |
| 15.62 | 0.008 | 0.030 | 0.027 | 0.024 | 0.021 | 0.020 |
| 15.88 | 0.032 | 0.034 | 0.029 | 0.023 | 0.020 | 0.019 |
| 16.12 | 0.072 | 0.027 | 0.025 | 0.022 | 0.019 | 0.019 |
| 16.38 | 0.041 | 0.020 | 0.020 | 0.022 | 0.019 | 0.021 |
| 16.62 | 0.018 | 0.015 | 0.018 | 0.022 | 0.021 | 0.024 |
| 16.88 | 0.006 | 0.016 | 0.018 | 0.024 | 0.022 | 0.024 |
| 17.12 | 0.007 | 0.022 | 0.025 | 0.027 | 0.023 | 0.021 |
| 17.38 | 0.010 | 0.029 | 0.031 | 0.027 | 0.022 | 0.019 |
| 17.62 | 0.038 | 0.034 | 0.028 | 0.022 | 0.019 | 0.017 |
| 17.88 | 0.032 | 0.032 | 0.021 | 0.016 | 0.015 | 0.014 |
| 18.12 | 0.058 | 0.023 | 0.017 | 0.011 | 0.011 | 0.011 |
| 18.38 | 0.034 | 0.013 | 0.012 | 0.008 | 0.008 | 0.009 |
| 18.62 | 0.013 | 0.009 | 0.007 | 0.006 | 0.006 | 0.006 |
| 18.88 | 0.015 | 0.005 | 0.004 | 0.004 | 0.005 | 0.005 |
| 19.12 | 0.003 | 0.003 | 0.003 | 0.003 | 0.004 | 0.004 |
| 19.38 | 0.000 | 0.002 | 0.002 | 0.002 | 0.003 | 0.003 |
| 19.62 | 0.000 | 0.001 | 0.002 | 0.002 | 0.002 | 0.002 |
| 19.88 | 0.000 | 0.001 | 0.001 | 0.001 | 0.002 | 0.002 |
| 20.12 | 0.000 | 0.001 | 0.001 | 0.001 | 0.001 | 0.002 |
| 20.38 | 0.000 | 0.001 | 0.001 | 0.001 | 0.001 | 0.001 |
| 20.62 | 0.000 | 0.000 | 0.001 | 0.001 | 0.001 | 0.001 |
| 20.88 | 0.000 | 0.000 | 0.001 | 0.001 | 0.001 | 0.001 |
| 21.12 | 0.000 | 0.000 | 0.000 | 0.001 | 0.001 | 0.001 |
| 21.38 | 0.000 | 0.000 | 0.000 | 0.001 | 0.001 | 0.001 |
| 21.62 | 0.000 | 0.000 | 0.000 | 0.001 | 0.001 | 0.001 |

The spectrum of Zn in 1/THz, smoothed by a Gaussian of σ = 0.15 THz, up to 21.6 THz and without the empty rows:

| THz | Harmonic | 300 K | 425 K | 550 K | 650 K | 775 K |
| --- | --- | --- | --- | --- | --- | --- |
| 0.12 | 0.012 | 0.002 | 0.002 | 0.002 | 0.002 | 0.004 |
| 0.38 | 0.007 | 0.014 | 0.014 | 0.013 | 0.011 | 0.017 |
| 0.62 | 0.030 | 0.030 | 0.029 | 0.029 | 0.030 | 0.036 |
| 0.88 | 0.030 | 0.038 | 0.035 | 0.042 | 0.046 | 0.053 |
| 1.12 | 0.038 | 0.046 | 0.048 | 0.057 | 0.061 | 0.072 |
| 1.38 | 0.063 | 0.063 | 0.066 | 0.071 | 0.076 | 0.084 |
| 1.62 | 0.069 | 0.074 | 0.075 | 0.084 | 0.087 | 0.089 |
| 1.88 | 0.079 | 0.076 | 0.076 | 0.092 | 0.094 | 0.093 |
| 2.12 | 0.075 | 0.074 | 0.083 | 0.097 | 0.097 | 0.093 |
| 2.38 | 0.084 | 0.069 | 0.089 | 0.096 | 0.094 | 0.099 |
| 2.62 | 0.080 | 0.064 | 0.085 | 0.094 | 0.100 | 0.114 |
| 2.88 | 0.056 | 0.070 | 0.091 | 0.108 | 0.119 | 0.134 |
| 3.12 | 0.083 | 0.104 | 0.124 | 0.141 | 0.148 | 0.152 |
| 3.38 | 0.107 | 0.168 | 0.167 | 0.180 | 0.173 | 0.166 |
| 3.62 | 0.200 | 0.211 | 0.193 | 0.197 | 0.176 | 0.175 |
| 3.88 | 0.228 | 0.203 | 0.196 | 0.191 | 0.173 | 0.176 |
| 4.12 | 0.149 | 0.183 | 0.196 | 0.180 | 0.175 | 0.170 |
| 4.38 | 0.198 | 0.169 | 0.189 | 0.167 | 0.169 | 0.158 |
| 4.62 | 0.178 | 0.155 | 0.164 | 0.152 | 0.163 | 0.147 |
| 4.88 | 0.153 | 0.146 | 0.138 | 0.138 | 0.154 | 0.138 |
| 5.12 | 0.121 | 0.140 | 0.125 | 0.130 | 0.137 | 0.129 |
| 5.38 | 0.126 | 0.138 | 0.125 | 0.120 | 0.125 | 0.118 |
| 5.62 | 0.118 | 0.138 | 0.125 | 0.112 | 0.115 | 0.109 |
| 5.88 | 0.152 | 0.121 | 0.111 | 0.107 | 0.103 | 0.105 |
| 6.12 | 0.100 | 0.092 | 0.088 | 0.096 | 0.092 | 0.102 |
| 6.38 | 0.064 | 0.074 | 0.076 | 0.089 | 0.083 | 0.095 |
| 6.62 | 0.054 | 0.075 | 0.077 | 0.087 | 0.078 | 0.086 |
| 6.88 | 0.050 | 0.086 | 0.080 | 0.087 | 0.076 | 0.080 |
| 7.12 | 0.073 | 0.097 | 0.088 | 0.083 | 0.078 | 0.075 |
| 7.38 | 0.111 | 0.096 | 0.088 | 0.075 | 0.072 | 0.065 |
| 7.62 | 0.140 | 0.078 | 0.075 | 0.068 | 0.062 | 0.057 |
| 7.88 | 0.044 | 0.069 | 0.065 | 0.064 | 0.056 | 0.054 |
| 8.12 | 0.031 | 0.071 | 0.062 | 0.061 | 0.055 | 0.053 |
| 8.38 | 0.071 | 0.064 | 0.058 | 0.058 | 0.055 | 0.049 |
| 8.62 | 0.089 | 0.056 | 0.060 | 0.054 | 0.054 | 0.047 |
| 8.88 | 0.066 | 0.056 | 0.064 | 0.051 | 0.053 | 0.045 |
| 9.12 | 0.037 | 0.061 | 0.062 | 0.050 | 0.048 | 0.042 |
| 9.38 | 0.076 | 0.063 | 0.056 | 0.047 | 0.044 | 0.039 |
| 9.62 | 0.091 | 0.060 | 0.049 | 0.043 | 0.041 | 0.036 |
| 9.88 | 0.110 | 0.052 | 0.042 | 0.038 | 0.036 | 0.034 |
| 10.12 | 0.039 | 0.042 | 0.039 | 0.032 | 0.031 | 0.032 |
| 10.38 | 0.040 | 0.033 | 0.034 | 0.026 | 0.028 | 0.029 |
| 10.62 | 0.053 | 0.025 | 0.026 | 0.022 | 0.024 | 0.025 |
| 10.88 | 0.018 | 0.020 | 0.020 | 0.020 | 0.022 | 0.021 |
| 11.12 | 0.030 | 0.017 | 0.017 | 0.018 | 0.021 | 0.020 |
| 11.38 | 0.022 | 0.014 | 0.015 | 0.017 | 0.020 | 0.020 |
| 11.62 | 0.003 | 0.012 | 0.013 | 0.016 | 0.018 | 0.019 |
| 11.88 | 0.000 | 0.011 | 0.012 | 0.015 | 0.016 | 0.017 |
| 12.12 | 0.000 | 0.010 | 0.012 | 0.014 | 0.015 | 0.016 |
| 12.38 | 0.000 | 0.011 | 0.013 | 0.013 | 0.014 | 0.016 |
| 12.62 | 0.006 | 0.012 | 0.014 | 0.013 | 0.013 | 0.015 |
| 12.88 | 0.014 | 0.013 | 0.013 | 0.012 | 0.014 | 0.014 |
| 13.12 | 0.012 | 0.014 | 0.013 | 0.012 | 0.014 | 0.014 |
| 13.38 | 0.014 | 0.014 | 0.012 | 0.012 | 0.013 | 0.013 |
| 13.62 | 0.016 | 0.013 | 0.012 | 0.011 | 0.012 | 0.012 |
| 13.88 | 0.012 | 0.012 | 0.012 | 0.010 | 0.011 | 0.012 |
| 14.12 | 0.015 | 0.011 | 0.011 | 0.009 | 0.010 | 0.011 |
| 14.38 | 0.015 | 0.010 | 0.010 | 0.008 | 0.009 | 0.010 |
| 14.62 | 0.017 | 0.008 | 0.008 | 0.007 | 0.008 | 0.009 |
| 14.88 | 0.009 | 0.007 | 0.007 | 0.006 | 0.007 | 0.008 |
| 15.12 | 0.002 | 0.005 | 0.006 | 0.005 | 0.006 | 0.007 |
| 15.38 | 0.002 | 0.004 | 0.004 | 0.005 | 0.005 | 0.006 |
| 15.62 | 0.003 | 0.003 | 0.004 | 0.004 | 0.005 | 0.005 |
| 15.88 | 0.000 | 0.003 | 0.003 | 0.004 | 0.004 | 0.005 |
| 16.12 | 0.001 | 0.002 | 0.003 | 0.003 | 0.004 | 0.004 |
| 16.38 | 0.001 | 0.002 | 0.002 | 0.003 | 0.003 | 0.004 |
| 16.62 | 0.000 | 0.002 | 0.002 | 0.002 | 0.003 | 0.003 |
| 16.88 | 0.000 | 0.001 | 0.002 | 0.002 | 0.002 | 0.003 |
| 17.12 | 0.000 | 0.001 | 0.002 | 0.002 | 0.002 | 0.003 |
| 17.38 | 0.000 | 0.001 | 0.002 | 0.002 | 0.002 | 0.002 |
| 17.62 | 0.000 | 0.001 | 0.001 | 0.002 | 0.002 | 0.002 |
| 17.88 | 0.000 | 0.001 | 0.001 | 0.001 | 0.002 | 0.002 |
| 18.12 | 0.000 | 0.001 | 0.001 | 0.001 | 0.001 | 0.002 |
| 18.38 | 0.000 | 0.001 | 0.001 | 0.001 | 0.001 | 0.002 |
| 18.62 | 0.000 | 0.001 | 0.001 | 0.001 | 0.001 | 0.002 |
| 18.88 | 0.000 | 0.001 | 0.001 | 0.001 | 0.001 | 0.001 |
| 19.12 | 0.000 | 0.001 | 0.001 | 0.001 | 0.001 | 0.001 |
| 19.38 | 0.000 | 0.001 | 0.001 | 0.001 | 0.001 | 0.001 |
| 19.62 | 0.000 | 0.000 | 0.001 | 0.001 | 0.001 | 0.001 |
| 19.88 | 0.000 | 0.000 | 0.001 | 0.001 | 0.001 | 0.001 |
| 20.12 | 0.000 | 0.000 | 0.001 | 0.001 | 0.001 | 0.001 |
| 20.38 | 0.000 | 0.000 | 0.000 | 0.001 | 0.001 | 0.001 |
| 20.62 | 0.000 | 0.000 | 0.000 | 0.001 | 0.001 | 0.001 |
| 20.88 | 0.000 | 0.000 | 0.000 | 0.001 | 0.001 | 0.001 |
| 21.12 | 0.000 | 0.000 | 0.000 | 0.000 | 0.001 | 0.001 |
| 21.38 | 0.000 | 0.000 | 0.000 | 0.000 | 0.001 | 0.001 |
| 21.62 | 0.000 | 0.000 | 0.000 | 0.000 | 0.001 | 0.001 |

The spectrum of Cs in 1/THz, smoothed by a Gaussian of σ = 0.15 THz, up to 21.6 THz and without the empty rows:

| THz | Harmonic | 300 K | 425 K | 550 K | 650 K | 775 K |
| --- | --- | --- | --- | --- | --- | --- |
| 0.12 | 0.024 | 0.005 | 0.006 | 0.007 | 0.006 | 0.009 |
| 0.38 | 0.022 | 0.043 | 0.041 | 0.047 | 0.035 | 0.050 |
| 0.62 | 0.198 | 0.176 | 0.159 | 0.156 | 0.144 | 0.164 |
| 0.88 | 0.299 | 0.301 | 0.291 | 0.283 | 0.297 | 0.294 |
| 1.12 | 0.273 | 0.319 | 0.365 | 0.355 | 0.393 | 0.384 |
| 1.38 | 0.338 | 0.336 | 0.404 | 0.385 | 0.440 | 0.445 |
| 1.62 | 0.305 | 0.429 | 0.450 | 0.463 | 0.518 | 0.521 |
| 1.88 | 0.449 | 0.577 | 0.531 | 0.586 | 0.583 | 0.561 |
| 2.12 | 0.622 | 0.596 | 0.540 | 0.557 | 0.504 | 0.466 |
| 2.38 | 0.552 | 0.423 | 0.410 | 0.378 | 0.339 | 0.315 |
| 2.62 | 0.335 | 0.239 | 0.240 | 0.213 | 0.202 | 0.199 |
| 2.88 | 0.147 | 0.123 | 0.125 | 0.118 | 0.118 | 0.127 |
| 3.12 | 0.071 | 0.075 | 0.078 | 0.084 | 0.081 | 0.090 |
| 3.38 | 0.051 | 0.065 | 0.063 | 0.068 | 0.062 | 0.068 |
| 3.62 | 0.062 | 0.057 | 0.056 | 0.056 | 0.048 | 0.054 |
| 3.88 | 0.050 | 0.046 | 0.046 | 0.045 | 0.039 | 0.045 |
| 4.12 | 0.031 | 0.037 | 0.039 | 0.038 | 0.034 | 0.037 |
| 4.38 | 0.042 | 0.030 | 0.032 | 0.031 | 0.028 | 0.029 |
| 4.62 | 0.025 | 0.023 | 0.023 | 0.023 | 0.022 | 0.021 |
| 4.88 | 0.016 | 0.016 | 0.015 | 0.016 | 0.017 | 0.016 |
| 5.12 | 0.013 | 0.013 | 0.012 | 0.013 | 0.013 | 0.013 |
| 5.38 | 0.010 | 0.011 | 0.009 | 0.010 | 0.010 | 0.011 |
| 5.62 | 0.006 | 0.009 | 0.008 | 0.008 | 0.009 | 0.009 |
| 5.88 | 0.006 | 0.006 | 0.007 | 0.007 | 0.007 | 0.008 |
| 6.12 | 0.005 | 0.005 | 0.006 | 0.006 | 0.005 | 0.007 |
| 6.38 | 0.002 | 0.004 | 0.004 | 0.004 | 0.004 | 0.005 |
| 6.62 | 0.002 | 0.003 | 0.003 | 0.004 | 0.004 | 0.005 |
| 6.88 | 0.002 | 0.003 | 0.003 | 0.003 | 0.003 | 0.004 |
| 7.12 | 0.002 | 0.003 | 0.003 | 0.003 | 0.003 | 0.004 |
| 7.38 | 0.003 | 0.002 | 0.003 | 0.003 | 0.003 | 0.003 |
| 7.62 | 0.002 | 0.002 | 0.002 | 0.003 | 0.002 | 0.003 |
| 7.88 | 0.001 | 0.002 | 0.002 | 0.002 | 0.002 | 0.003 |
| 8.12 | 0.001 | 0.002 | 0.002 | 0.002 | 0.002 | 0.002 |
| 8.38 | 0.002 | 0.002 | 0.002 | 0.002 | 0.002 | 0.002 |
| 8.62 | 0.001 | 0.001 | 0.001 | 0.002 | 0.002 | 0.002 |
| 8.88 | 0.001 | 0.001 | 0.001 | 0.001 | 0.001 | 0.002 |
| 9.12 | 0.001 | 0.001 | 0.001 | 0.001 | 0.001 | 0.001 |
| 9.38 | 0.000 | 0.001 | 0.001 | 0.001 | 0.001 | 0.001 |
| 9.62 | 0.000 | 0.001 | 0.001 | 0.001 | 0.001 | 0.001 |
| 9.88 | 0.000 | 0.001 | 0.001 | 0.001 | 0.001 | 0.001 |
| 10.12 | 0.000 | 0.001 | 0.001 | 0.001 | 0.001 | 0.001 |
| 10.38 | 0.001 | 0.001 | 0.001 | 0.001 | 0.001 | 0.001 |
| 10.62 | 0.001 | 0.000 | 0.001 | 0.001 | 0.001 | 0.001 |
| 10.88 | 0.000 | 0.000 | 0.000 | 0.000 | 0.001 | 0.001 |
| 11.12 | 0.000 | 0.000 | 0.000 | 0.000 | 0.000 | 0.001 |

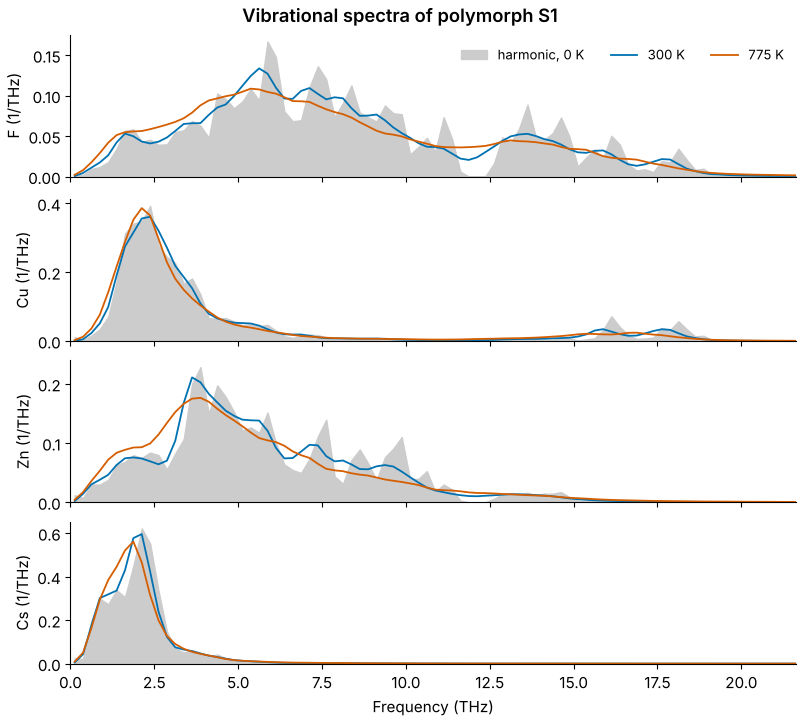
Each element's vibrational spectrum in polymorph S1, from its velocities at 300 and 775 K, over the harmonic spectrum of the same box at 0 K (grey). Each curve has an area of 1.

Each element's mean frequency is the first moment of its spectrum before smoothing, from 0.2 THz to a quarter above the highest harmonic mode. Broad tails count in it, so it can rise while the peaks fall. The table has it in THz, with the error from the scatter between parts of the run, and its change from the harmonic one.

| Element | Harmonic | 300 K | 425 K | 550 K | 650 K | 775 K |
| --- | --- | --- | --- | --- | --- | --- |
| F | 8.25 | 8.07 ± 0.05 (−2.1%) | 7.98 ± 0.06 (−3.2%) | 7.88 ± 0.06 (−4.4%) | 7.86 ± 0.04 (−4.6%) | 7.86 ± 0.08 (−4.7%) |
| Cu | 4.49 | 4.41 ± 0.13 (−1.7%) | 4.32 ± 0.05 (−3.6%) | 4.26 ± 0.09 (−5.0%) | 4.19 ± 0.05 (−6.7%) | 4.24 ± 0.02 (−5.4%) |
| Zn | 5.79 | 5.70 ± 0.06 (−1.5%) | 5.62 ± 0.10 (−2.9%) | 5.48 ± 0.03 (−5.4%) | 5.50 ± 0.05 (−5.0%) | 5.45 ± 0.04 (−5.8%) |
| Cs | 2.05 | 2.02 ± 0.02 (−1.2%) | 2.01 ± 0.01 (−1.7%) | 2.02 ± 0.03 (−1.4%) | 1.98 ± 0.02 (−3.2%) | 1.99 ± 0.01 (−2.5%) |

## NMR shieldings of CsZnCuF4, polymorph S1

A magnetic field drives currents in the electrons, whose own field at a nucleus is −σB. The shielding tensor σ has principal values σ₁₁ ≤ σ₂₂ ≤ σ₃₃. Their mean is the isotropic shielding, which places a line under fast spinning. The span σ₃₃ − σ₁₁ and the skew, 3(mean − σ₂₂)/span, give the shape of a powder's line at rest. A spectrum shows shifts and not shieldings, δ = σ(reference) − σ, so each reference here is calculated too.

VASP finds the currents by linear response with gauge-including projectors (GIPAW), at a cutoff of 600 eV and with scalar relativity. It has that response neither for hybrids nor with the kinetic-energy density, so the functional is r²SCAN-L, the form of r²SCAN that takes the density's Laplacian in its place, on the structures as r²SCAN+rVV10 relaxed them. Its gaps are too narrow, which tends to stretch the differences between sites. The k-meshes are moved off Γ, which makes them converge faster, and each crystal is run on two. Their difference is the error bar, which leaves out the functional's error, vibrations and spin–orbit coupling.

VASP lists each atom's tensor without and with the field of the sample's own magnetisation. The first is used here, and that field is added for a sphere from the valence electrons' susceptibility, since spherical cores add nothing to another nucleus's isotropic shielding. VASP has two approximations to that susceptibility, and this is the one called vGv, whereas its own second column takes pGv. The tensors are then averaged over the crystal's symmetry, of which VASP may use only a part.

Polymorph S1 has the space group P-1 and 28 atoms in its cell. Taken as metals: Cu. Within 0.1 Å S1 has the symmetry P21/m, so small splittings between sites which that makes alike may be left over from the relaxation.

For reference, CsZnF3, CsCu2F5, ZnF2 and Cu are relaxed in the same way and put through the same calculation. They made up the lowest mixture of competing phases at 0 K in the learned potential of the structure search. DFT may favour another mixture, so a sample that split could hold other phases, with other spectra.

### CsZnCuF4, polymorph S1

Within 0.02 Å its space group is P-1, and its cell of 28 atoms has these vectors in Å, which fix x, y and z: a₁ = (6.1882, 0.0000, 0.0000); a₂ = (0.0066, -7.2437, 0.0000); a₃ = (0.0119, 0.6690, -10.0490). Each atom's number in VASP's tables for this cell (a supercell has its own), its site and its fractional coordinates are:

```
  1 F1    0.74862 0.06195 0.35933
  2 F2    0.51970 0.71110 0.41180
  3 F3    0.75169 0.51221 0.20736
  4 F3    0.24831 0.48779 0.79264
  5 F4    0.98455 0.84432 0.15750
  6 F5    0.48430 0.15647 0.84310
  7 F4    0.01545 0.15568 0.84250
  8 F5    0.51570 0.84353 0.15690
  9 F6    0.75042 0.85920 0.91207
 10 F6    0.24958 0.14080 0.08793
 11 F7    0.97703 0.71229 0.41352
 12 F2    0.48030 0.28890 0.58820
 13 F7    0.02297 0.28771 0.58648
 14 F8    0.25037 0.83618 0.92376
 15 F8    0.74963 0.16382 0.07624
 16 F1    0.25138 0.93805 0.64067
 17 Cu1   0.50000 0.50000 0.50000
 18 Cu2   0.00000 0.50000 0.50000
 19 Cu3   0.74986 0.29283 0.29026
 20 Cu3   0.25014 0.70716 0.70974
 21 Zn1   0.50000 0.00000 0.00000
 22 Zn2   0.00000 0.00000 0.00000
 23 Zn3   0.25028 0.21484 0.72341
 24 Zn3   0.74972 0.78516 0.27659
 25 Cs1   0.75047 0.95461 0.63590
 26 Cs1   0.24953 0.04539 0.36410
 27 Cs2   0.24992 0.52663 0.12118
 28 Cs2   0.75008 0.47337 0.87882
```

| Site | Atoms in the cell | Neighbours (within 1.2 times either atom's nearest, as they are or scaled by covalent radii, with no atom but hydrogen between; a cation among anions lists only those) |
| --- | --- | --- |
| F1 | 2 | 1 Cu at 1.85 Å; 1 Zn at 2.12 Å; 3 Cs at 2.94–3.10 Å |
| F2 | 2 | 1 Cu at 1.82 Å; 1 Zn at 2.06 Å; 2 Cs at 3.01–3.12 Å |
| F3 | 2 | 1 Cu at 1.84 Å; 1 Zn at 2.05 Å; 3 Cs at 3.21–3.30 Å |
| F4 | 2 | 2 Zn at 1.95–2.01 Å; 2 Cs at 2.83–2.96 Å |
| F5 | 2 | 2 Zn at 1.95–2.01 Å; 2 Cs at 2.83–2.96 Å |
| F6 | 2 | 2 Zn at 2.02 Å; 2 Cs at 2.79–2.91 Å |
| F7 | 2 | 1 Cu at 1.82 Å; 1 Zn at 2.06 Å; 2 Cs at 3.01–3.09 Å |
| F8 | 2 | 2 Zn at 2.07 Å; 1 Cu at 2.29 Å; 1 Cs at 3.09 Å |
| Cu1 | 1 | 2 F at 1.82 Å |
| Cu2 | 1 | 2 F at 1.82 Å |
| Cu3 | 2 | 2 F at 1.84–1.85 Å; 1 F at 2.29 Å |
| Zn1 | 1 | 6 F at 2.01–2.07 Å |
| Zn2 | 1 | 6 F at 2.01–2.07 Å |
| Zn3 | 2 | 6 F at 1.95–2.12 Å |
| Cs1 | 2 | 10 F at 2.91–3.12 Å |
| Cs2 | 2 | 7 F at 2.79–3.30 Å |

The main mesh makes the crystal repeat after at least 20.1 Å, with 24 k-points. On it r²SCAN-L's least direct gap is 1.89 eV. VASP's susceptibility, in 10⁻⁶ cm³ per mole of cells, and its tensors, in ppm, are:

```
Approximate magnetic susceptibility, vGv (10^-6 cm^3/mole)
     1       -241.574384         -0.263625          0.142391
     2          0.253520       -243.319108         -2.612890
     3          0.335593         -2.229109       -243.425185

CSA tensor (J. Mason, Solid State Nucl. Magn. Reson. 2, 285 (1993))
  for chemical shielding  (including the isotropic core contribution)
  BDIR labels direction of applied magnetic field (i.e. B0)
  For BDIR==1, B0 along x-axis, etc.
  Induced field listed along cartesian directions for each BDIR
 ------------------------------------------------------------------------------------------
                 EXCLUDING G=0 CONTRIBUTION              INCLUDING G=0 CONTRIBUTION
 ------------------------------------------------------------------------------------------
  ion  BDIR            X           Y           Z                X           Y           Z
          (   iso_shield        span        skew ) (   iso_shield        span        skew )
 ------------------------------------------------------------------------------------------
    1     1     447.4211      0.5508     -0.2316         457.2434      0.5575     -0.2331
          2       0.7461    323.7068     36.3732           0.7388    333.7667     36.4349
          3      -0.2909     23.9480    400.9606          -0.2950     24.0160    410.8625
          (     390.6962    134.1018     -0.4618 ) (     400.6242    133.9211     -0.4632 )
    2     1     454.8275      3.7562     -5.0376         464.6499      3.7629     -5.0391
          2      17.0878    350.3044     63.7829          17.0805    360.3643     63.8446
          3     -11.8010     52.0097    422.4649         -11.8051     52.0777    432.3668
          (     409.1989    140.8543     -0.9316 ) (     419.1270    140.7660     -0.9324 )
    3     1     458.0167      1.0128      0.0790         467.8391      1.0194      0.0776
          2       0.5152    346.1618     42.5586           0.5079    356.2216     42.6203
          3       0.1670     79.7055    431.9027           0.1629     79.7735    441.8046
          (     412.0271    149.3718     -0.9230 ) (     421.9551    149.3861     -0.9208 )
    4     1     458.0167      1.0128      0.0790         467.8391      1.0194      0.0776
          2       0.5152    346.1618     42.5586           0.5079    356.2216     42.6203
          3       0.1670     79.7055    431.9027           0.1629     79.7735    441.8046
          (     412.0271    149.3718     -0.9230 ) (     421.9551    149.3861     -0.9208 )
    5     1     302.4339     21.9624     -9.0263         312.2563     21.9690     -9.0278
          2      19.2846    306.8453      3.2129          19.2773    316.9052      3.2746
          3      -6.3027      5.4935    294.2541          -6.3067      5.5614    304.1561
          (     301.1778     46.4910      0.1391 ) (     311.1058     46.5558      0.1369 )
    6     1     303.1129    -22.3176      8.5429         312.9352    -22.3110      8.5415
          2     -19.6317    306.9668      2.7750         -19.6390    317.0267      2.8367
          3       5.9482      5.0632    294.5389           5.9442      5.1312    304.4408
          (     301.5395     46.5760      0.1812 ) (     311.4676     46.6339      0.1792 )
    7     1     302.4339     21.9624     -9.0263         312.2563     21.9690     -9.0278
          2      19.2846    306.8453      3.2129          19.2773    316.9052      3.2746
          3      -6.3027      5.4935    294.2541          -6.3067      5.5614    304.1561
          (     301.1778     46.4910      0.1391 ) (     311.1058     46.5558      0.1369 )
    8     1     303.1129    -22.3176      8.5429         312.9352    -22.3110      8.5415
          2     -19.6317    306.9668      2.7750         -19.6390    317.0267      2.8367
          3       5.9482      5.0632    294.5389           5.9442      5.1312    304.4408
          (     301.5395     46.5760      0.1812 ) (     311.4676     46.6339      0.1792 )
    9     1     241.5478     -0.1505      0.0284         251.3701     -0.1438      0.0270
          2      -0.0914    308.4102     10.5608          -0.0987    318.4701     10.6225
          3      -0.0159     10.5455    274.6449          -0.0200     10.6135    284.5469
          (     274.8677     69.8898      0.1395 ) (     284.7957     70.1497      0.1410 )
   10     1     241.5478     -0.1505      0.0284         251.3701     -0.1438      0.0270
          2      -0.0914    308.4102     10.5608          -0.0987    318.4701     10.6225
          3      -0.0159     10.5455    274.6449          -0.0200     10.6135    284.5469
          (     274.8677     69.8898      0.1395 ) (     284.7957     70.1497      0.1410 )
   11     1     452.8481     -4.7890      6.2127         462.6705     -4.7823      6.2112
          2     -17.6566    348.2593     63.9833         -17.6639    358.3192     64.0450
          3      12.7091     51.4369    423.1661          12.7050     51.5049    433.0681
          (     408.0912    141.9646     -0.9171 ) (     418.0193    141.8957     -0.9173 )
   12     1     454.8275      3.7562     -5.0376         464.6499      3.7629     -5.0391
          2      17.0878    350.3044     63.7829          17.0805    360.3643     63.8446
          3     -11.8010     52.0097    422.4649         -11.8051     52.0777    432.3668
          (     409.1989    140.8543     -0.9316 ) (     419.1270    140.7660     -0.9324 )
   13     1     452.8481     -4.7890      6.2127         462.6705     -4.7823      6.2112
          2     -17.6566    348.2593     63.9833         -17.6639    358.3192     64.0450
          3      12.7091     51.4369    423.1661          12.7050     51.5049    433.0681
          (     408.0912    141.9646     -0.9171 ) (     418.0193    141.8957     -0.9173 )
   14     1     292.7514     -0.0137     -0.0846         302.5738     -0.0071     -0.0861
          2      -0.0744    311.1904     15.8385          -0.0817    321.2502     15.9002
          3      -0.1476     17.7614    318.7130          -0.1517     17.8294    328.6150
          (     307.5516     39.4172      0.7470 ) (     317.4797     39.6220      0.7427 )
   15     1     292.7514     -0.0137     -0.0846         302.5738     -0.0071     -0.0861
          2      -0.0744    311.1904     15.8385          -0.0817    321.2502     15.9002
          3      -0.1476     17.7614    318.7130          -0.1517     17.8294    328.6150
          (     307.5516     39.4172      0.7470 ) (     317.4797     39.6220      0.7427 )
   16     1     447.4211      0.5508     -0.2316         457.2434      0.5575     -0.2331
          2       0.7461    323.7068     36.3732           0.7388    333.7667     36.4349
          3      -0.2909     23.9480    400.9606          -0.2950     24.0160    410.8625
          (     390.6962    134.1018     -0.4618 ) (     400.6242    133.9211     -0.4632 )
   17     1   -1456.4948   -154.8379    309.5745       -1446.6724   -154.8312    309.5731
          2    -162.0486   1047.3758  -1516.5172        -162.0559   1057.4356  -1516.4555
          3     295.1217  -1499.0857   -738.3367         295.1176  -1499.0177   -728.4347
          (    -382.4852   3663.3161      0.7896 ) (    -372.5572   3663.3483      0.7897 )
   18     1   -1437.4722    185.8252   -323.2048       -1427.6498    185.8319   -323.2063
          2     191.5123   1074.6353  -1495.6072         191.5050   1084.6951  -1495.5455
          3    -307.9402  -1476.6675   -760.9291        -307.9443  -1476.5995   -751.0271
          (    -374.5887   3655.3051      0.7890 ) (    -364.6606   3655.3450      0.7890 )
   19     1   -1412.5257    -14.6264      7.5423       -1402.7033    -14.6198      7.5409
          2     -14.8543   1340.0932  -1149.4365         -14.8616   1350.1531  -1149.3748
          3       7.1801  -1171.1072   -765.8782           7.1760  -1171.0392   -755.9762
          (    -279.4369   3266.6505      0.9186 ) (    -269.5088   3266.8140      0.9186 )
   20     1   -1412.5257    -14.6264      7.5423       -1402.7033    -14.6198      7.5409
          2     -14.8543   1340.0932  -1149.4365         -14.8616   1350.1531  -1149.3748
          3       7.1801  -1171.1072   -765.8782           7.1760  -1171.0392   -755.9762
          (    -279.4369   3266.6505      0.9186 ) (    -269.5088   3266.8140      0.9186 )
   21     1    1856.1822      3.8947      8.4178        1866.0045      3.9014      8.4163
          2       4.6663   1798.7468    -11.5545           4.6590   1808.8066    -11.4928
          3      11.8631    -11.6296   1805.6286          11.8590    -11.5616   1815.5305
          (    1820.1858     69.4767      0.2839 ) (    1830.1139     69.2445      0.2860 )
   22     1    1857.0939     -3.8023     -9.0854        1866.9163     -3.7957     -9.0869
          2      -4.5615   1798.4685    -10.7704          -4.5688   1808.5283    -10.7087
          3     -12.5395    -10.8242   1806.2081         -12.5436    -10.7562   1816.1101
          (    1820.5902     69.9025      0.3278 ) (    1830.5182     69.6715      0.3302 )
   23     1    1841.8150     -0.0780     -0.1301        1851.6373     -0.0713     -0.1316
          2      -0.1984   1782.4299    -25.1227          -0.2057   1792.4897    -25.0610
          3      -0.1925    -21.9285   1805.5362          -0.1966    -21.8605   1815.4381
          (    1809.9270     74.0425     -0.4159 ) (    1819.8551     73.7911     -0.4157 )
   24     1    1841.8150     -0.0780     -0.1301        1851.6373     -0.0713     -0.1316
          2      -0.1984   1782.4299    -25.1227          -0.2057   1792.4897    -25.0610
          3      -0.1925    -21.9285   1805.5362          -0.1966    -21.8605   1815.4381
          (    1809.9270     74.0425     -0.4159 ) (    1819.8551     73.7911     -0.4157 )
   25     1    5536.0908      0.8601      0.0385        5545.9132      0.8668      0.0370
          2       0.8002   5492.2277     32.5356           0.7929   5502.2875     32.5973
          3       0.1935     25.1285   5524.7431           0.1894     25.1965   5534.6451
          (    5517.6872     66.2555     -0.8314 ) (    5527.6153     66.2895     -0.8263 )
   26     1    5536.0908      0.8601      0.0385        5545.9132      0.8668      0.0370
          2       0.8002   5492.2277     32.5356           0.7929   5502.2875     32.5973
          3       0.1935     25.1285   5524.7431           0.1894     25.1965   5534.6451
          (    5517.6872     66.2555     -0.8314 ) (    5527.6153     66.2895     -0.8263 )
   27     1    5583.6694     -0.1954      0.3531        5593.4917     -0.1887      0.3516
          2      -0.1263   5675.6850     19.1564          -0.1336   5685.7448     19.2181
          3       0.3666     25.2739   5541.6484           0.3625     25.3418   5551.5503
          (    5600.3342    141.2118      0.3540 ) (    5610.2623    141.4025      0.3557 )
   28     1    5583.6694     -0.1954      0.3531        5593.4917     -0.1887      0.3516
          2      -0.1263   5675.6850     19.1564          -0.1336   5685.7448     19.2181
          3       0.3666     25.2739   5541.6484           0.3625     25.3418   5551.5503
          (    5600.3342    141.2118      0.3540 ) (    5610.2623    141.4025      0.3557 )
```

The susceptibility's mean is -242.8. For a cell of 450.4 Å³ that is -0.895×10⁻⁶ by volume, so the sample's own field adds −(8π/3) × (-0.895) = 7.50 ppm. Atom 1's tensor without that term has the diagonal 447.42, 323.71, 400.96, whose mean is 390.70. With the term, and averaged over like atoms, F1 has 398.19 ppm. Like atoms differ by at most 0.00 ppm before they are averaged.

| Site | σ₁₁ | σ₂₂ | σ₃₃ | Isotropic |
| --- | --- | --- | --- | --- |
| F1 | 320.8 | 418.9 | 454.9 | 398.2 |
| F2 | 324.4 | 460.5 | 465.3 | 416.7 |
| F3 | 321.8 | 465.4 | 471.3 | 419.5 |
| F4 | 286.5 | 306.6 | 333.0 | 308.7 |
| F5 | 287.1 | 306.3 | 333.7 | 309.0 |
| F6 | 249.0 | 279.1 | 319.0 | 282.4 |
| F7 | 322.9 | 459.0 | 464.9 | 415.6 |
| F8 | 300.2 | 305.2 | 339.8 | 315.0 |
| Cu1 | -1724.5 | -1339.2 | 1938.7 | -375.0 |
| Cu2 | -1714.1 | -1328.4 | 1941.2 | -367.1 |
| Cu3 | -1405.2 | -1272.2 | 1861.5 | -271.9 |
| Zn1 | 1796.3 | 1821.1 | 1865.7 | 1827.7 |
| Zn2 | 1797.0 | 1820.4 | 1866.8 | 1828.1 |
| Zn3 | 1775.4 | 1827.6 | 1849.3 | 1817.4 |
| Cs1 | 5482.8 | 5543.5 | 5549.2 | 5525.2 |
| Cs2 | 5545.6 | 5591.1 | 5686.8 | 5607.8 |

The coarser mesh makes the crystal repeat after at least 14.5 Å, with 12 k-points. On it r²SCAN-L's least direct gap is 2.05 eV. VASP's susceptibility, in 10⁻⁶ cm³ per mole of cells, and its tensors, in ppm, are:

```
Approximate magnetic susceptibility, vGv (10^-6 cm^3/mole)
     1       -242.080627         -0.024106          0.097064
     2         -0.869166       -244.396362         -4.102899
     3         -1.187611         -4.560849       -246.033612

CSA tensor (J. Mason, Solid State Nucl. Magn. Reson. 2, 285 (1993))
  for chemical shielding  (including the isotropic core contribution)
  BDIR labels direction of applied magnetic field (i.e. B0)
  For BDIR==1, B0 along x-axis, etc.
  Induced field listed along cartesian directions for each BDIR
 ------------------------------------------------------------------------------------------
                 EXCLUDING G=0 CONTRIBUTION              INCLUDING G=0 CONTRIBUTION
 ------------------------------------------------------------------------------------------
  ion  BDIR            X           Y           Z                X           Y           Z
          (   iso_shield        span        skew ) (   iso_shield        span        skew )
 ------------------------------------------------------------------------------------------
    1     1     448.9878      0.5522     -0.2481         458.7719      0.5508     -0.2413
          2       0.7535    323.6882     36.2250           0.7843    333.7326     36.2900
          3      -0.2831     24.2071    401.3520          -0.2443     24.2984    411.2493
          (     391.3426    135.6780     -0.4506 ) (     401.2513    135.4814     -0.4524 )
    2     1     455.5783      3.7424     -4.9627         465.3625      3.7410     -4.9560
          2      17.0416    350.0810     63.6386          17.0724    360.1255     63.7035
          3     -11.5664     50.3984    421.7296         -11.5276     50.4897    431.6270
          (     409.1297    140.5364     -0.9194 ) (     419.0383    140.3919     -0.9220 )
    3     1     458.3317      1.0089      0.0928         468.1159      1.0075      0.0995
          2       0.4675    346.2919     42.4591           0.4984    356.3364     42.5241
          3       0.2071     79.9905    433.3291           0.2459     80.0818    443.2264
          (     412.6509    150.2671     -0.9114 ) (     422.5596    150.3122     -0.9086 )
    4     1     458.3317      1.0089      0.0928         468.1159      1.0075      0.0995
          2       0.4675    346.2919     42.4591           0.4984    356.3364     42.5241
          3       0.2071     79.9905    433.3291           0.2459     80.0818    443.2264
          (     412.6509    150.2671     -0.9114 ) (     422.5596    150.3122     -0.9086 )
    5     1     303.7097     22.0345     -8.6479         313.4939     22.0331     -8.6412
          2      19.2968    306.9484      3.2326          19.3276    316.9929      3.2976
          3      -6.4619      5.5975    295.8844          -6.4231      5.6888    305.7817
          (     302.1808     46.1973      0.1173 ) (     312.0895     46.2663      0.1150 )
    6     1     304.3926    -22.4024      8.1787         314.1768    -22.4038      8.1855
          2     -19.6467    307.0881      2.7879         -19.6159    317.1326      2.8529
          3       6.1129      5.1511    296.1883           6.1517      5.2424    306.0856
          (     302.5563     46.3291      0.1584 ) (     312.4650     46.3738      0.1542 )
    7     1     303.7097     22.0345     -8.6479         313.4939     22.0331     -8.6412
          2      19.2968    306.9484      3.2326          19.3276    316.9929      3.2976
          3      -6.4619      5.5975    295.8844          -6.4231      5.6888    305.7817
          (     302.1808     46.1973      0.1173 ) (     312.0895     46.2663      0.1150 )
    8     1     304.3926    -22.4024      8.1787         314.1768    -22.4038      8.1855
          2     -19.6467    307.0881      2.7879         -19.6159    317.1326      2.8529
          3       6.1129      5.1511    296.1883           6.1517      5.2424    306.0856
          (     302.5563     46.3291      0.1584 ) (     312.4650     46.3738      0.1542 )
    9     1     241.9825     -0.1517      0.0366         251.7667     -0.1531      0.0434
          2      -0.0933    308.4007     10.5705          -0.0625    318.4452     10.6354
          3      -0.0087     10.5876    276.1117           0.0301     10.6789    286.0090
          (     275.4983     69.5760      0.1097 ) (     285.4069     69.8670      0.1110 )
   10     1     241.9825     -0.1517      0.0366         251.7667     -0.1531      0.0434
          2      -0.0933    308.4007     10.5705          -0.0625    318.4452     10.6354
          3      -0.0087     10.5876    276.1117           0.0301     10.6789    286.0090
          (     275.4983     69.5760      0.1097 ) (     285.4069     69.8670      0.1110 )
   11     1     453.6980     -4.8081      6.1213         463.4822     -4.8095      6.1280
          2     -17.6468    348.0493     63.8440         -17.6160    358.0938     63.9090
          3      12.5012     49.8447    422.4299          12.5400     49.9360    432.3272
          (     408.0591    141.3586     -0.9149 ) (     417.9677    141.2873     -0.9154 )
   12     1     455.5783      3.7424     -4.9627         465.3625      3.7410     -4.9560
          2      17.0416    350.0810     63.6386          17.0724    360.1255     63.7035
          3     -11.5664     50.3984    421.7296         -11.5276     50.4897    431.6270
          (     409.1297    140.5364     -0.9194 ) (     419.0383    140.3919     -0.9220 )
   13     1     453.6980     -4.8081      6.1213         463.4822     -4.8095      6.1280
          2     -17.6468    348.0493     63.8440         -17.6160    358.0938     63.9090
          3      12.5012     49.8447    422.4299          12.5400     49.9360    432.3272
          (     408.0591    141.3586     -0.9149 ) (     417.9677    141.2873     -0.9154 )
   14     1     295.0006     -0.0109     -0.0790         304.7848     -0.0123     -0.0723
          2      -0.0654    311.2420     15.9007          -0.0346    321.2865     15.9657
          3      -0.1454     17.5829    320.4593          -0.1066     17.6742    330.3566
          (     308.9006     38.2156      0.8175 ) (     318.8093     38.4581      0.8119 )
   15     1     295.0006     -0.0109     -0.0790         304.7848     -0.0123     -0.0723
          2      -0.0654    311.2420     15.9007          -0.0346    321.2865     15.9657
          3      -0.1454     17.5829    320.4593          -0.1066     17.6742    330.3566
          (     308.9006     38.2156      0.8175 ) (     318.8093     38.4581      0.8119 )
   16     1     448.9878      0.5522     -0.2481         458.7719      0.5508     -0.2413
          2       0.7535    323.6882     36.2250           0.7843    333.7326     36.2900
          3      -0.2831     24.2071    401.3520          -0.2443     24.2984    411.2493
          (     391.3426    135.6780     -0.4506 ) (     401.2513    135.4814     -0.4524 )
   17     1   -1453.5510   -153.6456    311.2024       -1443.7668   -153.6470    311.2091
          2    -161.5725   1047.3952  -1516.8202        -161.5416   1057.4397  -1516.7553
          3     296.6256  -1497.6073   -737.7652         296.6644  -1497.5160   -727.8679
          (    -381.3070   3663.0589      0.7875 ) (    -371.3983   3663.1053      0.7875 )
   18     1   -1434.9572    184.7065   -324.7442       -1425.1730    184.7052   -324.7374
          2     191.2429   1074.8324  -1496.0118         191.2738   1084.8769  -1495.9469
          3    -309.3105  -1475.3300   -760.1230        -309.2717  -1475.2387   -750.2256
          (    -373.4159   3655.2695      0.7871 ) (    -363.5073   3655.2676      0.7871 )
   19     1   -1420.5490    -14.6413      7.6185       -1410.7648    -14.6427      7.6253
          2     -14.5535   1339.4793  -1148.8581         -14.5227   1349.5238  -1148.7931
          3       7.0940  -1171.1935   -769.5299           7.1328  -1171.1022   -759.6326
          (    -283.5332   3273.3776      0.9157 ) (    -273.6245   3273.5562      0.9156 )
   20     1   -1420.5490    -14.6413      7.6185       -1410.7648    -14.6427      7.6253
          2     -14.5535   1339.4793  -1148.8581         -14.5227   1349.5238  -1148.7931
          3       7.0940  -1171.1935   -769.5299           7.1328  -1171.1022   -759.6326
          (    -283.5332   3273.3776      0.9157 ) (    -273.6245   3273.5562      0.9156 )
   21     1    1856.7061      3.4461      8.3655        1866.4903      3.4447      8.3722
          2       4.6900   1798.6919    -11.6413           4.7208   1808.7364    -11.5764
          3      11.9678    -11.2197   1805.9625          12.0065    -11.1284   1815.8598
          (    1820.4535     69.6925      0.2949 ) (    1830.3622     69.4388      0.2974 )
   22     1    1857.6125     -3.3430     -9.0269        1867.3967     -3.3444     -9.0202
          2      -4.5767   1798.4171    -10.8536          -4.5458   1808.4615    -10.7886
          3     -12.6340    -10.4284   1806.5293         -12.5952    -10.3371   1816.4267
          (    1820.8530     70.1208      0.3382 ) (    1830.7616     69.8329      0.3409 )
   23     1    1841.3296     -0.0615     -0.1633        1851.1138     -0.0629     -0.1566
          2      -0.2045   1782.8921    -25.3219          -0.1737   1792.9366    -25.2570
          3      -0.2171    -21.7260   1805.7645          -0.1783    -21.6347   1815.6618
          (    1809.9954     73.1595     -0.4301 ) (    1819.9041     72.8700     -0.4302 )
   24     1    1841.3296     -0.0615     -0.1633        1851.1138     -0.0629     -0.1566
          2      -0.2045   1782.8921    -25.3219          -0.1737   1792.9366    -25.2570
          3      -0.2171    -21.7260   1805.7645          -0.1783    -21.6347   1815.6618
          (    1809.9954     73.1595     -0.4301 ) (    1819.9041     72.8700     -0.4302 )
   25     1    5538.4800      0.8452     -0.0159        5548.2642      0.8438     -0.0091
          2       0.7765   5491.4318     32.5861           0.8074   5501.4763     32.6510
          3       0.2471     22.0280   5522.4930           0.2859     22.1192   5532.3904
          (    5517.4683     63.4010     -0.9678 ) (    5527.3770     63.3832     -0.9660 )
   26     1    5538.4800      0.8452     -0.0159        5548.2642      0.8438     -0.0091
          2       0.7765   5491.4318     32.5861           0.8074   5501.4763     32.6510
          3       0.2471     22.0280   5522.4930           0.2859     22.1192   5532.3904
          (    5517.4683     63.4010     -0.9678 ) (    5527.3770     63.3832     -0.9660 )
   27     1    5586.3708     -0.1507      0.3538        5596.1550     -0.1521      0.3605
          2      -0.1034   5675.8248     19.2241          -0.0726   5685.8693     19.2890
          3       0.4166     24.4555   5545.5433           0.4554     24.5468   5555.4407
          (    5602.5797    137.4124      0.3538 ) (    5612.4883    137.6020      0.3560 )
   28     1    5586.3708     -0.1507      0.3538        5596.1550     -0.1521      0.3605
          2      -0.1034   5675.8248     19.2241          -0.0726   5685.8693     19.2890
          3       0.4166     24.4555   5545.5433           0.4554     24.5468   5555.4407
          (    5602.5797    137.4124      0.3538 ) (    5612.4883    137.6020      0.3560 )
```

The susceptibility's mean is -244.2. For a cell of 450.4 Å³ that is -0.900×10⁻⁶ by volume, so the sample's own field adds −(8π/3) × (-0.900) = 7.54 ppm. Atom 1's tensor without that term has the diagonal 448.99, 323.69, 401.35, whose mean is 391.34. With the term, and averaged over like atoms, F1 has 398.88 ppm. Like atoms differ by at most 0.00 ppm before they are averaged.

| Site | σ₁₁ | σ₂₂ | σ₃₃ | Isotropic |
| --- | --- | --- | --- | --- |
| F1 | 320.8 | 419.4 | 456.5 | 398.9 |
| F2 | 324.8 | 459.9 | 465.4 | 416.7 |
| F3 | 322.1 | 465.8 | 472.7 | 420.2 |
| F4 | 287.4 | 308.0 | 333.7 | 309.7 |
| F5 | 288.1 | 307.8 | 334.4 | 310.1 |
| F6 | 249.5 | 280.5 | 319.2 | 283.0 |
| F7 | 323.3 | 458.8 | 464.8 | 415.6 |
| F8 | 302.5 | 305.9 | 340.9 | 316.4 |
| Cu1 | -1724.5 | -1335.2 | 1938.4 | -373.8 |
| Cu2 | -1713.9 | -1324.9 | 1941.2 | -365.9 |
| Cu3 | -1413.2 | -1275.0 | 1860.2 | -276.0 |
| Zn1 | 1796.7 | 1821.0 | 1866.2 | 1828.0 |
| Zn2 | 1797.4 | 1820.4 | 1867.3 | 1828.4 |
| Zn3 | 1775.9 | 1827.9 | 1848.8 | 1817.5 |
| Cs1 | 5483.0 | 5545.5 | 5546.6 | 5525.0 |
| Cs2 | 5549.5 | 5593.9 | 5687.0 | 5610.1 |

| Site | Atoms | Isotropic shielding (ppm) | Span (ppm) | Skew |
| --- | --- | --- | --- | --- |
| F1 | 2 | 398.2 ± 0.7 | 134.1 ± 1.6 | -0.46 |
| F2 | 2 | 416.7 ± <0.1 | 140.9 ± 0.3 | -0.93 |
| F3 | 2 | 419.5 ± 0.7 | 149.5 ± 1.0 | -0.92 |
| F4 | 2 | 308.7 ± 1.0 | 46.5 ± 0.3 | +0.13 |
| F5 | 2 | 309.0 ± 1.1 | 46.6 ± 0.2 | +0.18 |
| F6 | 2 | 282.4 ± 0.7 | 70.0 ± 0.3 | +0.14 |
| F7 | 2 | 415.6 ± <0.1 | 142.0 ± 0.5 | -0.92 |
| F8 | 2 | 315.0 ± 1.4 | 39.5 ± 1.1 | +0.75 |
| Cu1 | 1 | -375.0 ± 1.2 | 3663.2 ± 0.3 | +0.79 |
| Cu2 | 1 | -367.1 ± 1.2 | 3655.2 ± 0.2 | +0.79 |
| Cu3 | 2 | -271.9 ± 4.1 | 3266.6 ± 6.7 | +0.92 |
| Zn1 | 1 | 1827.7 ± 0.3 | 69.4 ± 0.1 | +0.29 |
| Zn2 | 1 | 1828.1 ± 0.3 | 69.8 ± 0.1 | +0.33 |
| Zn3 | 2 | 1817.4 ± 0.1 | 73.9 ± 1.0 | -0.41 |
| Cs1 | 2 | 5525.2 ± 0.2 | 66.4 ± 2.8 | -0.83 |
| Cs2 | 2 | 5607.8 ± 2.3 | 141.3 ± 3.8 | +0.35 |

### CsZnF3, a competing phase

Within 0.02 Å its space group is R-3m, and its cell of 15 atoms has these vectors in Å, which fix x, y and z: a₁ = (-6.1364, 0.0000, 0.0000); a₂ = (3.0682, -5.3143, 0.0000); a₃ = (3.0682, 1.7714, 7.4407). Each atom's number in VASP's tables for this cell (a supercell has its own), its site and its fractional coordinates are:

```
  1 F1    0.50000 0.00000 0.00000
  2 F1    0.50000 0.50000 0.00000
  3 F1    0.00000 0.50000 0.00000
  4 F2    0.02555 0.72973 0.32137
  5 F2    0.02555 0.29582 0.32137
  6 F2    0.59164 0.29582 0.32137
  7 F2    0.40836 0.70418 0.67863
  8 F2    0.97445 0.70418 0.67863
  9 F2    0.97445 0.27027 0.67863
 10 Zn1   0.00000 0.50000 0.50000
 11 Zn2   0.24424 0.62212 0.86635
 12 Zn2   0.75576 0.37788 0.13365
 13 Cs1   0.00000 0.00000 0.00000
 14 Cs2   0.57313 0.78657 0.35970
 15 Cs2   0.42687 0.21343 0.64030
```

| Site | Atoms in the cell | Neighbours (within 1.2 times either atom's nearest, as they are or scaled by covalent radii, with no atom but hydrogen between; a cation among anions lists only those) |
| --- | --- | --- |
| F1 | 3 | 2 Zn at 2.03 Å; 4 Cs at 3.07–3.21 Å |
| F2 | 6 | 2 Zn at 2.03–2.08 Å; 4 Cs at 3.09–3.12 Å |
| Zn1 | 1 | 6 F at 2.03 Å |
| Zn2 | 2 | 6 F at 2.03–2.08 Å |
| Cs1 | 1 | 12 F at 3.07–3.12 Å |
| Cs2 | 2 | 12 F at 3.09–3.21 Å |

The main mesh makes the crystal repeat after at least 30.7 Å, with 150 k-points. On it r²SCAN-L's least direct gap is 5.24 eV. VASP's susceptibility, in 10⁻⁶ cm³ per mole of cells, and its tensors, in ppm, are:

```
Approximate magnetic susceptibility, vGv (10^-6 cm^3/mole)
     1       -158.079618         -0.000000         -0.000000
     2         -0.000000       -157.944056          0.141394
     3         -0.000000          0.125737       -154.845366

CSA tensor (J. Mason, Solid State Nucl. Magn. Reson. 2, 285 (1993))
  for chemical shielding  (including the isotropic core contribution)
  BDIR labels direction of applied magnetic field (i.e. B0)
  For BDIR==1, B0 along x-axis, etc.
  Induced field listed along cartesian directions for each BDIR
 ------------------------------------------------------------------------------------------
                 EXCLUDING G=0 CONTRIBUTION              INCLUDING G=0 CONTRIBUTION
 ------------------------------------------------------------------------------------------
  ion  BDIR            X           Y           Z                X           Y           Z
          (   iso_shield        span        skew ) (   iso_shield        span        skew )
 ------------------------------------------------------------------------------------------
    1     1     314.2657      0.0000      0.0000         326.0606      0.0000      0.0000
          2       0.0000    308.5589     -3.4416           0.0000    320.3425     -3.4538
          3       0.0000     -1.2103    298.1856           0.0000     -1.2261    309.8027
          (     307.0034     16.5778     -0.3716 ) (     318.7353     16.7541     -0.3766 )
    2     1     309.9738      2.4767     -2.9876         321.7687      2.4767     -2.9876
          2       2.4590    312.8112      1.7290           2.4590    324.5948      1.7167
          3      -1.0515      0.6072    298.1451          -1.0515      0.5913    309.7622
          (     306.9767     16.5933     -0.3740 ) (     318.7086     16.7523     -0.3794 )
    3     1     309.9738     -2.4767      2.9876         321.7687     -2.4767      2.9876
          2      -2.4590    312.8112      1.7290          -2.4590    324.5948      1.7167
          3       1.0515      0.6072    298.1451           1.0515      0.5913    309.7622
          (     306.9767     16.5933     -0.3740 ) (     318.7086     16.7523     -0.3794 )
    4     1     260.7054     -0.0000     -0.0000         272.5003     -0.0000     -0.0000
          2      -0.0000    284.2231     -4.6285          -0.0000    296.0068     -4.6407
          3      -0.0000     -2.8947    271.2541          -0.0000     -2.9106    282.8712
          (     272.0609     24.5298      0.2224 ) (     283.7928     24.5144      0.2361 )
    5     1     278.3339    -10.1814     -4.0051         290.1289    -10.1814     -4.0051
          2     -10.1822    266.5693      2.3064         -10.1822    278.3530      2.2942
          3      -2.5062      1.4458    271.2377          -2.5062      1.4300    282.8548
          (     272.0470     24.5275      0.2225 ) (     283.7789     24.5180      0.2348 )
    6     1     278.3339     10.1814      4.0051         290.1289     10.1814      4.0051
          2      10.1822    266.5693      2.3064          10.1822    278.3530      2.2942
          3       2.5062      1.4458    271.2377           2.5062      1.4300    282.8548
          (     272.0470     24.5275      0.2225 ) (     283.7789     24.5180      0.2348 )
    7     1     278.3339     10.1814      4.0051         290.1289     10.1814      4.0051
          2      10.1822    266.5693      2.3064          10.1822    278.3530      2.2942
          3       2.5062      1.4458    271.2377           2.5062      1.4300    282.8548
          (     272.0470     24.5275      0.2225 ) (     283.7789     24.5180      0.2348 )
    8     1     278.3339    -10.1814     -4.0051         290.1289    -10.1814     -4.0051
          2     -10.1822    266.5693      2.3064         -10.1822    278.3530      2.2942
          3      -2.5062      1.4458    271.2377          -2.5062      1.4300    282.8548
          (     272.0470     24.5275      0.2225 ) (     283.7789     24.5180      0.2348 )
    9     1     260.7054     -0.0000     -0.0000         272.5003     -0.0000     -0.0000
          2      -0.0000    284.2231     -4.6285          -0.0000    296.0068     -4.6407
          3      -0.0000     -2.8947    271.2541          -0.0000     -2.9106    282.8712
          (     272.0609     24.5298      0.2224 ) (     283.7928     24.5144      0.2361 )
   10     1    1720.9908     -0.0000     -0.0000        1732.7857     -0.0000     -0.0000
          2      -0.0000   1721.0333      0.0078          -0.0000   1732.8169     -0.0044
          3      -0.0000     -0.0065   1857.6548          -0.0000     -0.0224   1869.2719
          (    1766.5596    136.6640      0.9994 ) (    1778.2915    136.4861      0.9995 )
   11     1    1836.4221     -0.0000     -0.0000        1848.2170     -0.0000     -0.0000
          2      -0.0000   1836.4313      0.0058          -0.0000   1848.2149     -0.0064
          3      -0.0000      0.0063   1851.5920          -0.0000     -0.0095   1863.2091
          (    1841.4818     15.1699      0.9988 ) (    1853.2136     14.9942      0.9997 )
   12     1    1836.4221     -0.0000     -0.0000        1848.2170     -0.0000     -0.0000
          2      -0.0000   1836.4313      0.0058          -0.0000   1848.2149     -0.0064
          3      -0.0000      0.0063   1851.5920          -0.0000     -0.0095   1863.2091
          (    1841.4818     15.1699      0.9988 ) (    1853.2136     14.9942      0.9997 )
   13     1    5616.3047     -0.0000     -0.0000        5628.0996     -0.0000     -0.0000
          2      -0.0000   5616.2552      0.0331          -0.0000   5628.0389      0.0208
          3      -0.0000      0.0614   5537.4637          -0.0000      0.0456   5549.0808
          (    5590.0079     78.8410     -0.9987 ) (    5601.7397     79.0188     -0.9985 )
   14     1    5606.4487     -0.0000     -0.0000        5618.2436     -0.0000     -0.0000
          2      -0.0000   5606.3621     -0.0068          -0.0000   5618.1457     -0.0190
          3      -0.0000     -0.0317   5573.3312          -0.0000     -0.0476   5584.9483
          (    5595.3806     33.1175     -0.9948 ) (    5607.1125     33.2953     -0.9941 )
   15     1    5606.4487     -0.0000     -0.0000        5618.2436     -0.0000     -0.0000
          2      -0.0000   5606.3621     -0.0068          -0.0000   5618.1457     -0.0190
          3      -0.0000     -0.0317   5573.3312          -0.0000     -0.0476   5584.9483
          (    5595.3806     33.1175     -0.9948 ) (    5607.1125     33.2953     -0.9941 )
```

The susceptibility's mean is -157.0. For a cell of 242.6 Å³ that is -1.074×10⁻⁶ by volume, so the sample's own field adds −(8π/3) × (-1.074) = 9.00 ppm. Atom 1's tensor without that term has the diagonal 314.27, 308.56, 298.19, whose mean is 307.00. With the term, and averaged over like atoms, F1 has 315.98 ppm. Like atoms differ by at most 0.03 ppm before they are averaged.

| Site | σ₁₁ | σ₂₂ | σ₃₃ | Isotropic |
| --- | --- | --- | --- | --- |
| F1 | 306.5 | 318.1 | 323.3 | 316.0 |
| F2 | 269.8 | 279.1 | 294.3 | 281.1 |
| Zn1 | 1730.1 | 1730.1 | 1866.5 | 1775.6 |
| Zn2 | 1845.5 | 1845.5 | 1860.5 | 1850.5 |
| Cs1 | 5546.3 | 5625.3 | 5625.3 | 5599.0 |
| Cs2 | 5582.2 | 5615.5 | 5615.5 | 5604.4 |

The coarser mesh makes the crystal repeat after at least 22.3 Å, with 48 k-points. On it r²SCAN-L's least direct gap is 5.37 eV. VASP's susceptibility, in 10⁻⁶ cm³ per mole of cells, and its tensors, in ppm, are:

```
Approximate magnetic susceptibility, vGv (10^-6 cm^3/mole)
     1       -163.611448          0.000000         -0.000000
     2          0.000000       -162.267223         -0.060920
     3         -0.000000          0.263431       -159.350046

CSA tensor (J. Mason, Solid State Nucl. Magn. Reson. 2, 285 (1993))
  for chemical shielding  (including the isotropic core contribution)
  BDIR labels direction of applied magnetic field (i.e. B0)
  For BDIR==1, B0 along x-axis, etc.
  Induced field listed along cartesian directions for each BDIR
 ------------------------------------------------------------------------------------------
                 EXCLUDING G=0 CONTRIBUTION              INCLUDING G=0 CONTRIBUTION
 ------------------------------------------------------------------------------------------
  ion  BDIR            X           Y           Z                X           Y           Z
          (   iso_shield        span        skew ) (   iso_shield        span        skew )
 ------------------------------------------------------------------------------------------
    1     1     314.3119      0.0000     -0.0000         326.3023     -0.0000     -0.0000
          2       0.0000    308.6033     -3.4100           0.0000    320.5803     -3.4073
          3       0.0000     -1.1979    298.2098           0.0000     -1.2321    310.0391
          (     307.0417     16.5899     -0.3706 ) (     318.9739     16.7511     -0.3751 )
    2     1     310.0354      2.4714     -2.9839         322.0258      2.4714     -2.9839
          2       2.4657    312.8508      1.7327           2.4657    324.8278      1.7355
          3      -1.0594      0.5786    298.2058          -1.0594      0.5444    310.0351
          (     307.0306     16.5768     -0.3743 ) (     318.9629     16.7181     -0.3792 )
    3     1     310.0354     -2.4714      2.9839         322.0258     -2.4714      2.9839
          2      -2.4657    312.8508      1.7327          -2.4657    324.8278      1.7355
          3       1.0594      0.5786    298.2058           1.0594      0.5444    310.0351
          (     307.0306     16.5768     -0.3743 ) (     318.9629     16.7181     -0.3792 )
    4     1     260.7536     -0.0000     -0.0000         272.7441     -0.0000     -0.0000
          2       0.0000    284.2346     -4.6494           0.0000    296.2116     -4.6466
          3      -0.0000     -2.9005    271.2747          -0.0000     -2.9346    283.1039
          (     272.0876     24.5003      0.2244 ) (     284.0199     24.4848      0.2369 )
    5     1     278.3836    -10.1813     -4.0045         290.3740    -10.1813     -4.0045
          2     -10.1935    266.6051      2.3158         -10.1935    278.5821      2.3186
          3      -2.5047      1.4479    271.2736          -2.5047      1.4138    283.1028
          (     272.0874     24.5441      0.2229 ) (     284.0197     24.5364      0.2338 )
    6     1     278.3836     10.1813      4.0045         290.3740     10.1813      4.0045
          2      10.1935    266.6051      2.3158          10.1935    278.5821      2.3186
          3       2.5047      1.4479    271.2736           2.5047      1.4138    283.1028
          (     272.0874     24.5441      0.2229 ) (     284.0197     24.5364      0.2338 )
    7     1     278.3836     10.1813      4.0045         290.3740     10.1813      4.0045
          2      10.1935    266.6051      2.3158          10.1935    278.5821      2.3186
          3       2.5047      1.4479    271.2736           2.5047      1.4138    283.1028
          (     272.0874     24.5441      0.2229 ) (     284.0197     24.5364      0.2338 )
    8     1     278.3836    -10.1813     -4.0045         290.3740    -10.1813     -4.0045
          2     -10.1935    266.6051      2.3158         -10.1935    278.5821      2.3186
          3      -2.5047      1.4479    271.2736          -2.5047      1.4138    283.1028
          (     272.0874     24.5441      0.2229 ) (     284.0197     24.5364      0.2338 )
    9     1     260.7536     -0.0000     -0.0000         272.7441     -0.0000     -0.0000
          2       0.0000    284.2346     -4.6494           0.0000    296.2116     -4.6466
          3      -0.0000     -2.9005    271.2747          -0.0000     -2.9346    283.1039
          (     272.0876     24.5003      0.2244 ) (     284.0199     24.4848      0.2369 )
   10     1    1721.0255      0.0000     -0.0000        1733.0159     -0.0000     -0.0000
          2       0.0000   1721.0862      0.0092           0.0000   1733.0633      0.0120
          3      -0.0000      0.0084   1857.6748          -0.0000     -0.0257   1869.5040
          (    1766.5955    136.6493      0.9991 ) (    1778.5277    136.4881      0.9993 )
   11     1    1836.4432     -0.0000     -0.0000        1848.4336     -0.0000     -0.0000
          2       0.0000   1836.4471      0.0018           0.0000   1848.4241      0.0046
          3      -0.0000      0.0204   1851.6153          -0.0000     -0.0137   1863.4445
          (    1841.5019     15.1721      0.9995 ) (    1853.4341     15.0204      0.9987 )
   12     1    1836.4432     -0.0000     -0.0000        1848.4336     -0.0000     -0.0000
          2       0.0000   1836.4471      0.0018           0.0000   1848.4241      0.0046
          3      -0.0000      0.0204   1851.6153          -0.0000     -0.0137   1863.4445
          (    1841.5019     15.1721      0.9995 ) (    1853.4341     15.0204      0.9987 )
   13     1    5616.5794      0.0000     -0.0000        5628.5698     -0.0000     -0.0000
          2       0.0000   5616.5529      0.2206           0.0000   5628.5300      0.2233
          3      -0.0000      0.1991   5537.6498          -0.0000      0.1650   5549.4790
          (    5590.2607     78.9302     -0.9993 ) (    5602.1929     79.0913     -0.9990 )
   14     1    5606.7507      0.0000     -0.0000        5618.7412      0.0000     -0.0000
          2       0.0000   5606.5922     -0.0929           0.0000   5618.5693     -0.0901
          3      -0.0000     -0.1262   5573.3923          -0.0000     -0.1603   5585.2215
          (    5595.5784     33.3588     -0.9905 ) (    5607.5106     33.5201     -0.9898 )
   15     1    5606.7507      0.0000     -0.0000        5618.7412      0.0000     -0.0000
          2       0.0000   5606.5922     -0.0929           0.0000   5618.5693     -0.0901
          3      -0.0000     -0.1262   5573.3923          -0.0000     -0.1603   5585.2215
          (    5595.5784     33.3588     -0.9905 ) (    5607.5106     33.5201     -0.9898 )
```

The susceptibility's mean is -161.7. For a cell of 242.6 Å³ that is -1.107×10⁻⁶ by volume, so the sample's own field adds −(8π/3) × (-1.107) = 9.27 ppm. Atom 1's tensor without that term has the diagonal 314.31, 308.60, 298.21, whose mean is 307.04. With the term, and averaged over like atoms, F1 has 316.31 ppm. Like atoms differ by at most 0.01 ppm before they are averaged.

| Site | σ₁₁ | σ₂₂ | σ₃₃ | Isotropic |
| --- | --- | --- | --- | --- |
| F1 | 306.9 | 318.4 | 323.6 | 316.3 |
| F2 | 270.1 | 279.4 | 294.6 | 281.4 |
| Zn1 | 1730.4 | 1730.4 | 1866.8 | 1775.9 |
| Zn2 | 1845.8 | 1845.8 | 1860.8 | 1850.8 |
| Cs1 | 5546.8 | 5625.9 | 5625.9 | 5599.5 |
| Cs2 | 5582.5 | 5616.0 | 5616.0 | 5604.9 |

| Site | Atoms | Isotropic shielding (ppm) | Span (ppm) | Skew |
| --- | --- | --- | --- | --- |
| F1 | 3 | 316.0 ± 0.3 | 16.8 ± <0.1 | -0.38 |
| F2 | 6 | 281.1 ± 0.3 | 24.5 ± <0.1 | +0.24 |
| Zn1 | 1 | 1775.6 ± 0.3 | 136.5 ± <0.1 | +1.00 |
| Zn2 | 2 | 1850.5 ± 0.3 | 15.0 ± <0.1 | +1.00 |
| Cs1 | 1 | 5599.0 ± 0.5 | 79.0 ± 0.1 | -1.00 |
| Cs2 | 2 | 5604.4 ± 0.5 | 33.3 ± 0.2 | -1.00 |

### CsCu2F5, a competing phase

It has no shieldings, since it has unpaired electrons, whose field at a nucleus outweighs the orbital shielding.

### ZnF2, a competing phase

Within 0.02 Å its space group is P42/mnm, and its cell of 6 atoms has these vectors in Å, which fix x, y and z: a₁ = (0.0000, 0.0000, 3.1253); a₂ = (4.6867, 0.0000, 0.0000); a₃ = (0.0000, 4.6867, 0.0000). Each atom's number in VASP's tables for this cell (a supercell has its own), its site and its fractional coordinates are:

```
  1 F1    0.00000 0.19696 0.19696
  2 F1    0.50000 0.30304 0.69696
  3 F1    0.00000 0.80304 0.80304
  4 F1    0.50000 0.69696 0.30304
  5 Zn1   0.50000 0.00000 0.00000
  6 Zn1   0.00000 0.50000 0.50000
```

| Site | Atoms in the cell | Neighbours (within 1.2 times either atom's nearest, as they are or scaled by covalent radii, with no atom but hydrogen between; a cation among anions lists only those) |
| --- | --- | --- |
| F1 | 4 | 3 Zn at 2.01–2.04 Å |
| Zn1 | 2 | 6 F at 2.01–2.04 Å |

The main mesh makes the crystal repeat after at least 31.3 Å, with 490 k-points. On it r²SCAN-L's least direct gap is 4.14 eV. VASP's susceptibility, in 10⁻⁶ cm³ per mole of cells, and its tensors, in ppm, are:

```
Approximate magnetic susceptibility, vGv (10^-6 cm^3/mole)
     1        -38.961786         -0.000000          0.000000
     2         -0.000000        -38.961786          0.000000
     3          0.000000          0.000000        -38.082615

CSA tensor (J. Mason, Solid State Nucl. Magn. Reson. 2, 285 (1993))
  for chemical shielding  (including the isotropic core contribution)
  BDIR labels direction of applied magnetic field (i.e. B0)
  For BDIR==1, B0 along x-axis, etc.
  Induced field listed along cartesian directions for each BDIR
 ------------------------------------------------------------------------------------------
                 EXCLUDING G=0 CONTRIBUTION              INCLUDING G=0 CONTRIBUTION
 ------------------------------------------------------------------------------------------
  ion  BDIR            X           Y           Z                X           Y           Z
          (   iso_shield        span        skew ) (   iso_shield        span        skew )
 ------------------------------------------------------------------------------------------
    1     1     354.2576     24.3074      0.0000         363.4288     24.3074      0.0000
          2      24.3074    354.2576      0.0000          24.3074    363.4288      0.0000
          3      -0.0000     -0.0000    358.6551          -0.0000     -0.0000    367.7539
          (     355.7234     48.6149     -0.1809 ) (     364.8705     48.6149     -0.1779 )
    2     1     354.2576    -24.3074      0.0000         363.4288    -24.3074      0.0000
          2     -24.3074    354.2576      0.0000         -24.3074    363.4288      0.0000
          3       0.0000      0.0000    358.6551           0.0000      0.0000    367.7539
          (     355.7234     48.6149     -0.1809 ) (     364.8705     48.6149     -0.1779 )
    3     1     354.2576     24.3074      0.0000         363.4288     24.3074      0.0000
          2      24.3074    354.2576      0.0000          24.3074    363.4288      0.0000
          3      -0.0000     -0.0000    358.6551          -0.0000     -0.0000    367.7539
          (     355.7234     48.6149     -0.1809 ) (     364.8705     48.6149     -0.1779 )
    4     1     354.2576    -24.3074      0.0000         363.4288    -24.3074      0.0000
          2     -24.3074    354.2576      0.0000         -24.3074    363.4288      0.0000
          3       0.0000      0.0000    358.6551           0.0000      0.0000    367.7539
          (     355.7234     48.6149     -0.1809 ) (     364.8705     48.6149     -0.1779 )
    5     1    1823.4424    -15.4659      0.0000        1832.6136    -15.4659      0.0000
          2     -15.4659   1823.4424      0.0000         -15.4659   1832.6136      0.0000
          3       0.0000      0.0000   1888.1324           0.0000      0.0000   1897.2312
          (    1845.0057     80.1559      0.2282 ) (    1854.1528     80.0835      0.2275 )
    6     1    1823.4424     15.4659      0.0000        1832.6136     15.4659      0.0000
          2      15.4659   1823.4424      0.0000          15.4659   1832.6136      0.0000
          3       0.0000      0.0000   1888.1324           0.0000      0.0000   1897.2312
          (    1845.0057     80.1559      0.2282 ) (    1854.1528     80.0835      0.2275 )
```

The susceptibility's mean is -38.7. For a cell of 68.6 Å³ that is -0.935×10⁻⁶ by volume, so the sample's own field adds −(8π/3) × (-0.935) = 7.84 ppm. Atom 1's tensor without that term has the diagonal 354.26, 354.26, 358.66, whose mean is 355.72. With the term, and averaged over like atoms, F1 has 363.56 ppm. Like atoms differ by at most 0.00 ppm before they are averaged.

| Site | σ₁₁ | σ₂₂ | σ₃₃ | Isotropic |
| --- | --- | --- | --- | --- |
| F1 | 337.8 | 366.4 | 386.5 | 363.6 |
| Zn1 | 1815.9 | 1846.8 | 1895.8 | 1852.8 |

The coarser mesh makes the crystal repeat after at least 21.9 Å, with 175 k-points. On it r²SCAN-L's least direct gap is 4.38 eV. VASP's susceptibility, in 10⁻⁶ cm³ per mole of cells, and its tensors, in ppm, are:

```
Approximate magnetic susceptibility, vGv (10^-6 cm^3/mole)
     1        -37.941357          0.000000          0.000000
     2          0.000000        -37.941357          0.000000
     3          0.000000          0.000000        -36.981776

CSA tensor (J. Mason, Solid State Nucl. Magn. Reson. 2, 285 (1993))
  for chemical shielding  (including the isotropic core contribution)
  BDIR labels direction of applied magnetic field (i.e. B0)
  For BDIR==1, B0 along x-axis, etc.
  Induced field listed along cartesian directions for each BDIR
 ------------------------------------------------------------------------------------------
                 EXCLUDING G=0 CONTRIBUTION              INCLUDING G=0 CONTRIBUTION
 ------------------------------------------------------------------------------------------
  ion  BDIR            X           Y           Z                X           Y           Z
          (   iso_shield        span        skew ) (   iso_shield        span        skew )
 ------------------------------------------------------------------------------------------
    1     1     354.3101     24.3382      0.0000         363.5061     24.3382      0.0000
          2      24.3382    354.3101      0.0000          24.3382    363.5061      0.0000
          3       0.0000      0.0000    358.6428           0.0000      0.0000    367.6992
          (     355.7543     48.6763     -0.1780 ) (     364.9038     48.6763     -0.1723 )
    2     1     354.3101    -24.3382      0.0000         363.5061    -24.3382      0.0000
          2     -24.3382    354.3101     -0.0000         -24.3382    363.5061     -0.0000
          3       0.0000     -0.0000    358.6428           0.0000     -0.0000    367.6992
          (     355.7543     48.6763     -0.1780 ) (     364.9038     48.6763     -0.1723 )
    3     1     354.3101     24.3382      0.0000         363.5061     24.3382      0.0000
          2      24.3382    354.3101     -0.0000          24.3382    363.5061     -0.0000
          3       0.0000      0.0000    358.6428           0.0000      0.0000    367.6992
          (     355.7543     48.6763     -0.1780 ) (     364.9038     48.6763     -0.1723 )
    4     1     354.3101    -24.3382      0.0000         363.5061    -24.3382      0.0000
          2     -24.3382    354.3101     -0.0000         -24.3382    363.5061     -0.0000
          3       0.0000     -0.0000    358.6428           0.0000     -0.0000    367.6992
          (     355.7543     48.6763     -0.1780 ) (     364.9038     48.6763     -0.1723 )
    5     1    1823.4602    -15.4730      0.0000        1832.6562    -15.4730      0.0000
          2     -15.4730   1823.4602      0.0000         -15.4730   1832.6562      0.0000
          3       0.0000      0.0000   1888.1035           0.0000      0.0000   1897.1598
          (    1845.0079     80.1163      0.2275 ) (    1854.1574     79.9766      0.2261 )
    6     1    1823.4602     15.4730      0.0000        1832.6562     15.4730      0.0000
          2      15.4730   1823.4602      0.0000          15.4730   1832.6562      0.0000
          3       0.0000      0.0000   1888.1035           0.0000      0.0000   1897.1598
          (    1845.0079     80.1163      0.2275 ) (    1854.1574     79.9766      0.2261 )
```

The susceptibility's mean is -37.6. For a cell of 68.6 Å³ that is -0.910×10⁻⁶ by volume, so the sample's own field adds −(8π/3) × (-0.910) = 7.62 ppm. Atom 1's tensor without that term has the diagonal 354.31, 354.31, 358.64, whose mean is 355.75. With the term, and averaged over like atoms, F1 has 363.38 ppm. Like atoms differ by at most 0.00 ppm before they are averaged.

| Site | σ₁₁ | σ₂₂ | σ₃₃ | Isotropic |
| --- | --- | --- | --- | --- |
| F1 | 337.7 | 366.1 | 386.3 | 363.4 |
| Zn1 | 1815.7 | 1846.6 | 1895.6 | 1852.6 |

| Site | Atoms | Isotropic shielding (ppm) | Span (ppm) | Skew |
| --- | --- | --- | --- | --- |
| F1 | 4 | 363.6 ± 0.2 | 48.6 ± 0.1 | -0.17 |
| Zn1 | 2 | 1852.8 ± 0.2 | 80.0 ± 0.1 | +0.23 |

### Cu, a competing phase

It has no shieldings, since it has next to no gap in r²SCAN.

### Shifts

F's mean shielding in CsZnF3 is 292.7 ppm, so F1 has a shift of 292.7 − (398.2) = -105.5 ppm. The others follow in the same way.

| Element | Reference | Its mean shielding (ppm) |
| --- | --- | --- |
| F | CsZnF3 | 292.7 |
| Zn | CsZnF3 | 1825.5 |
| Cs | CsZnF3 | 5602.6 |

| Phase | Site | Reference | Shift (ppm) |
| --- | --- | --- | --- |
| S1 | F1 | CsZnF3 | -105.5 ± 0.4 |
| S1 | F2 | CsZnF3 | -124.0 ± 0.3 |
| S1 | F3 | CsZnF3 | -126.8 ± 0.4 |
| S1 | F4 | CsZnF3 | -16.0 ± 0.7 |
| S1 | F5 | CsZnF3 | -16.3 ± 0.7 |
| S1 | F6 | CsZnF3 | +10.3 ± 0.4 |
| S1 | F7 | CsZnF3 | -122.9 ± 0.3 |
| S1 | F8 | CsZnF3 | -22.4 ± 1.1 |
| CsZnF3 | F1 | CsZnF3 | -23.3 ± <0.1 |
| CsZnF3 | F2 | CsZnF3 | +11.6 ± <0.1 |
| ZnF2 | F1 | CsZnF3 | -70.9 ± 0.5 |
| S1 | Zn1 | CsZnF3 | -2.2 ± <0.1 |
| S1 | Zn2 | CsZnF3 | -2.6 ± <0.1 |
| S1 | Zn3 | CsZnF3 | +8.1 ± 0.2 |
| CsZnF3 | Zn1 | CsZnF3 | +49.9 ± <0.1 |
| CsZnF3 | Zn2 | CsZnF3 | -25.0 ± <0.1 |
| ZnF2 | Zn1 | CsZnF3 | -27.3 ± 0.5 |
| S1 | Cs1 | CsZnF3 | +77.4 ± 0.7 |
| S1 | Cs2 | CsZnF3 | -5.2 ± 1.8 |
| CsZnF3 | Cs1 | CsZnF3 | +3.6 ± <0.1 |
| CsZnF3 | Cs2 | CsZnF3 | -1.8 ± <0.1 |

### Pictures

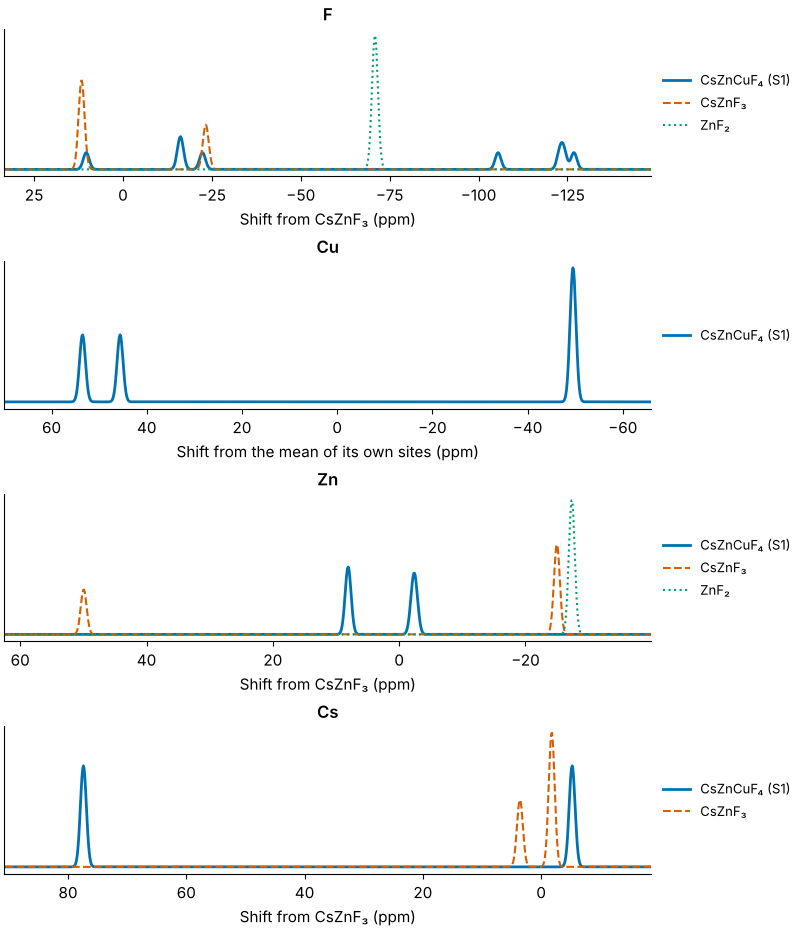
The isotropic NMR lines of CsZnCuF4 (S1) and of its competing phases, as fast spinning would leave them, in r²SCAN-L. Areas follow the numbers of atoms. The widths are only for drawing, and quadrupolar shifts and broadening are left out.

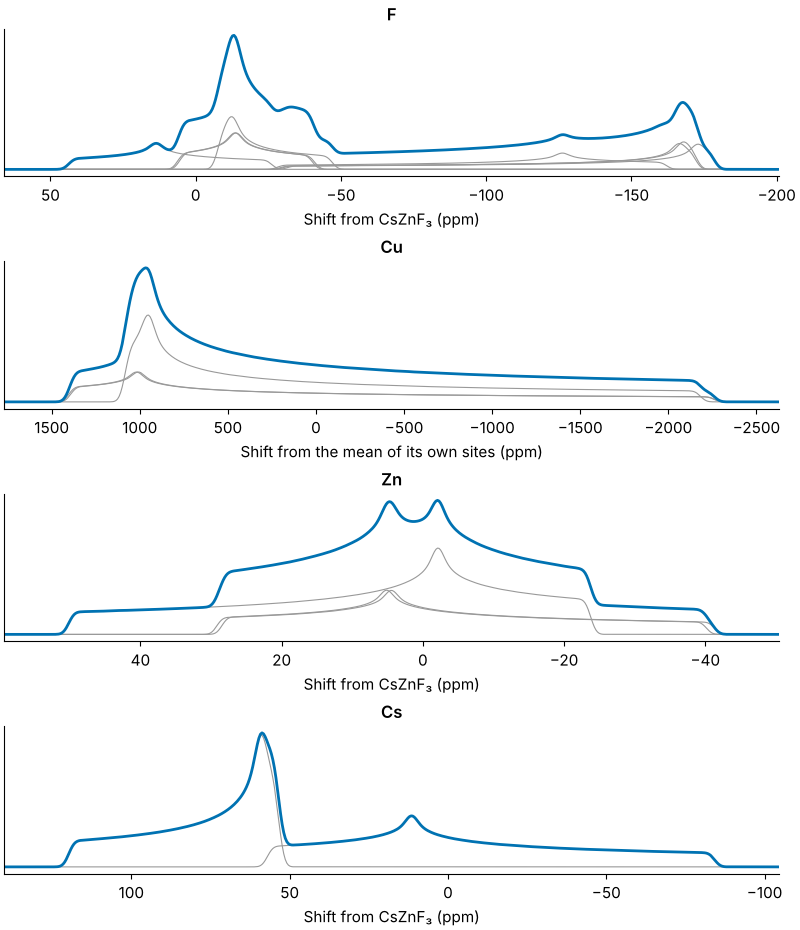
The lines of a powder of CsZnCuF4 (S1) at rest, from the shieldings' anisotropy alone. Thick lines are the sums, and thin ones single sites. Quadrupolar and dipolar broadening are left out.


Each is the whole time from the start to the converged result. Like runs can differ several times over from one machine to another.

```
```

## Valence photoemission of CsZnCuF4, polymorph S1

An X-ray ejects a valence electron from close to a nucleus, where its orbital is much as in the free atom. So the spectrum is the density of filled states, with each element's s, p, d and f parts weighted by that atomic shell's cross-section: I(E) = Σ (σ/s) × D(E), with s the share that is explained below. The weights fall at different rates as the photons harden, so two photon energies tell the orbitals apart.

The states are from r²SCAN, at a cutoff of 500 eV, on the structure that r²SCAN+rVV10 relaxed, and are repeated in LAK, a meta-GGA of another design, for an error bar. Their energies are Kohn–Sham levels, which put localised bands at too small a binding energy. Spin–orbit splitting, satellites, lifetimes and the angle of emission are left out. Spectra are broadened to 0.6 eV at half height.

A cross-section is for a whole electron, while D(E) counts only the part of each state that lies inside the atoms' spheres. So each cross-section is divided by the share of the free atom's orbital that lies inside the same sphere. That is rough where the share is small, as for a cation's empty outer shells.

Nothing bound by more than 34 eV is shown.

Polymorph S1 has the space group P-1 and 28 atoms in its cell. Taken as metals: Cu. Within 0.1 Å S1 has the symmetry P21/m, so small splittings between sites which that makes alike may be left over from the relaxation.

Spins in CsCu2F5 are parallel (ferromagnetic), as relaxed, which need not be the lowest order. No phase here has a Hubbard U.

For reference, CsZnF3, CsCu2F5, ZnF2 and Cu are relaxed in the same way and put through the same calculation. They made up the lowest mixture of competing phases at 0 K in the learned potential of the structure search. DFT may favour another mixture, so a sample that split could hold other phases, with other spectra.

The cross-sections are calculated for free atoms in their ground configurations, in the Hartree–Fock–Slater model, without relativity. For each electron of a shell l they are σ = (4π²αω/3)[l R(l − 1)² + (l + 1) R(l + 1)²]/(2l + 1), with R the radial dipole integral to the continuum. Each orbital is given the cross-section of the element's outermost shell of that kind. Where the filled s or p shell beneath is in the valence too, states within 6 eV of that deep band's peak are given the deep shell's cross-section instead. A d or f part with no such shell in the valence is mostly the neighbours' tails, and gets no weight.

| Shell | Level in the free atom (eV) | Barns per electron at 1.5 keV | Barns per electron at 6 keV | Radius set for the sphere (Å) | Share inside it |
| --- | --- | --- | --- | --- | --- |
| F 2s | -35.9 | 1400 | 29.8 | 0.85 | 0.908 |
| F 2p | -17.0 | 126 | 0.679 | 0.85 | 0.846 |
| Cu 4s | -6.9 | 288 | 15.4 | 1.32 | 0.382 |
| Cu 4p | -3.4 | 62.2 | 1.28 | 1.32 | 0.0978 |
| Cu 3d | -10.2 | 784 | 3.57 | 1.32 | 0.975 |
| Zn 4s | -8.4 | 408 | 22.3 | 1.22 | 0.432 |
| Zn 4p | -3.8 | 107 | 2.31 | 1.22 | 0.129 |
| Zn 3d | -17.1 | 1080 | 5.15 | 1.22 | 0.985 |
| Cs 6s | -3.6 | 82.7 | 5.76 | 1.45 | 0.0378 |
| Cs 5s | -28.9 | 1290 | 89.7 | 1.45 | 0.938 |
| Cs 6p | -2.4 | 39.5 | 1.93 | 1.45 | 0.0165 |
| Cs 5p | -17.1 | 1140 | 55.5 | 1.45 | 0.856 |

### CsZnCuF4, polymorph S1

In r²SCAN, on a 5×4×3 mesh, the highest filled level is at 2.2985 eV. The settings and the last cycles are below, and then, as a sample of VASP's projections, those of the highest filled band at the first k-point. The atoms are 16 F, 4 Cu, 4 Zn, 4 Cs, in that order.

```
ENCUT = 500
ISMEAR = 0
SIGMA = 0.03
METAGGA = R2SCAN
LORBIT = 1
RWIGS = 0.85 1.32 1.22 1.45

       N       E                     dE             d eps       ncg     rms          rms(c)
DAV:  11    -0.300247273709E+03   -0.55900E-04   -0.67925E-05  7192   0.112E-01    0.295E-02
DAV:  12    -0.300247252199E+03    0.21510E-04   -0.34019E-05  6272   0.598E-02
   1 F= -.30024725E+03 E0= -.30024725E+03  d E =-.267190E-12

band   120 # energy    2.29850595 # occ.  2.00000000
ion      s     py     pz     px    dxy    dyz    dz2    dxz  x2-y2  fy3x2   fxyz   fyz2    fz3   fxz2   fzx2    fx3    tot
    1  0.000  0.010  0.001  0.000  0.000  0.000  0.000  0.000  0.000  0.000  0.000  0.000  0.000  0.000  0.000  0.000  0.011
    2  0.000  0.003  0.001  0.000  0.000  0.000  0.000  0.000  0.000  0.000  0.000  0.000  0.000  0.000  0.000  0.000  0.005
    3  0.000  0.009  0.002  0.000  0.000  0.000  0.000  0.000  0.000  0.000  0.000  0.000  0.000  0.000  0.000  0.000  0.012
    4  0.000  0.009  0.002  0.000  0.000  0.000  0.000  0.000  0.000  0.000  0.000  0.000  0.000  0.000  0.000  0.000  0.012
    5  0.000  0.000  0.000  0.000  0.000  0.000  0.000  0.000  0.000  0.000  0.000  0.000  0.000  0.000  0.000  0.000  0.001
    6  0.000  0.000  0.000  0.000  0.000  0.000  0.000  0.000  0.000  0.000  0.000  0.000  0.000  0.000  0.000  0.000  0.001
    7  0.000  0.000  0.000  0.000  0.000  0.000  0.000  0.000  0.000  0.000  0.000  0.000  0.000  0.000  0.000  0.000  0.001
    8  0.000  0.000  0.000  0.000  0.000  0.000  0.000  0.000  0.000  0.000  0.000  0.000  0.000  0.000  0.000  0.000  0.001
    9  0.000  0.000  0.000  0.000  0.000  0.000  0.000  0.000  0.000  0.000  0.000  0.000  0.000  0.000  0.000  0.000  0.000
   10  0.000  0.000  0.000  0.000  0.000  0.000  0.000  0.000  0.000  0.000  0.000  0.000  0.000  0.000  0.000  0.000  0.000
   11  0.000  0.003  0.001  0.000  0.000  0.000  0.000  0.000  0.000  0.000  0.000  0.000  0.000  0.000  0.000  0.000  0.005
   12  0.000  0.003  0.001  0.000  0.000  0.000  0.000  0.000  0.000  0.000  0.000  0.000  0.000  0.000  0.000  0.000  0.005
   13  0.000  0.003  0.001  0.000  0.000  0.000  0.000  0.000  0.000  0.000  0.000  0.000  0.000  0.000  0.000  0.000  0.005
   14  0.001  0.002  0.015  0.000  0.000  0.000  0.000  0.000  0.000  0.000  0.000  0.000  0.000  0.000  0.000  0.000  0.018
   15  0.001  0.002  0.015  0.000  0.000  0.000  0.000  0.000  0.000  0.000  0.000  0.000  0.000  0.000  0.000  0.000  0.018
   16  0.000  0.010  0.001  0.000  0.000  0.000  0.000  0.000  0.000  0.000  0.000  0.000  0.000  0.000  0.000  0.000  0.011
   17  0.002  0.000  0.000  0.000  0.008  0.059  0.005  0.010  0.013  0.000  0.000  0.000  0.000  0.000  0.000  0.000  0.097
   18  0.002  0.000  0.000  0.000  0.009  0.057  0.005  0.009  0.013  0.000  0.000  0.000  0.000  0.000  0.000  0.000  0.095
   19  0.020  0.000  0.000  0.000  0.000  0.184  0.062  0.000  0.047  0.000  0.000  0.000  0.000  0.000  0.000  0.000  0.313
   20  0.020  0.000  0.000  0.000  0.000  0.184  0.062  0.000  0.047  0.000  0.000  0.000  0.000  0.000  0.000  0.000  0.313
   21  0.001  0.000  0.000  0.000  0.001  0.000  0.001  0.000  0.000  0.000  0.000  0.000  0.000  0.000  0.000  0.000  0.003
   22  0.001  0.000  0.000  0.000  0.001  0.000  0.001  0.000  0.000  0.000  0.000  0.000  0.000  0.000  0.000  0.000  0.003
   23  0.000  0.000  0.000  0.000  0.000  0.001  0.000  0.000  0.002  0.000  0.000  0.000  0.000  0.000  0.000  0.000  0.003
   24  0.000  0.000  0.000  0.000  0.000  0.001  0.000  0.000  0.002  0.000  0.000  0.000  0.000  0.000  0.000  0.000  0.003
   25  0.000  0.000  0.000  0.000  0.000  0.000  0.000  0.000  0.000  0.000  0.000  0.000  0.000  0.000  0.000  0.000  0.000
   26  0.000  0.000  0.000  0.000  0.000  0.000  0.000  0.000  0.000  0.000  0.000  0.000  0.000  0.000  0.000  0.000  0.000
   27  0.000  0.000  0.000  0.000  0.000  0.000  0.000  0.000  0.000  0.000  0.000  0.000  0.000  0.000  0.000  0.000  0.000
   28  0.000  0.000  0.000  0.000  0.000  0.000  0.000  0.000  0.000  0.000  0.000  0.000  0.000  0.000  0.000  0.000  0.000
tot    0.049  0.058  0.044  0.001  0.019  0.487  0.135  0.019  0.126  0.000  0.000  0.000  0.000  0.000  0.000  0.000  0.938
```

In LAK, on a 5×4×3 mesh, the highest filled level is at 2.4913 eV. The settings and the last cycles are below, and then, as a sample of VASP's projections, those of the highest filled band at the first k-point. The atoms are 16 F, 4 Cu, 4 Zn, 4 Cs, in that order.

```
ENCUT = 500
ISMEAR = 0
SIGMA = 0.03
METAGGA = LAK
LORBIT = 1
RWIGS = 0.85 1.32 1.22 1.45

       N       E                     dE             d eps       ncg     rms          rms(c)
DAV:  11     0.153135129472E+03   -0.75571E-04   -0.95839E-05  8048   0.912E-02    0.209E-02
DAV:  12     0.153135111029E+03   -0.18443E-04   -0.36980E-05  6496   0.655E-02
   1 F= 0.15313511E+03 E0= 0.15313511E+03  d E =-.697639E-19

band   120 # energy    2.49134948 # occ.  2.00000000
ion      s     py     pz     px    dxy    dyz    dz2    dxz  x2-y2  fy3x2   fxyz   fyz2    fz3   fxz2   fzx2    fx3    tot
    1  0.000  0.009  0.001  0.000  0.000  0.000  0.000  0.000  0.000  0.000  0.000  0.000  0.000  0.000  0.000  0.000  0.010
    2  0.000  0.003  0.001  0.000  0.000  0.000  0.000  0.000  0.000  0.000  0.000  0.000  0.000  0.000  0.000  0.000  0.005
    3  0.000  0.008  0.002  0.000  0.000  0.000  0.000  0.000  0.000  0.000  0.000  0.000  0.000  0.000  0.000  0.000  0.011
    4  0.000  0.008  0.002  0.000  0.000  0.000  0.000  0.000  0.000  0.000  0.000  0.000  0.000  0.000  0.000  0.000  0.011
    5  0.000  0.000  0.000  0.000  0.000  0.000  0.000  0.000  0.000  0.000  0.000  0.000  0.000  0.000  0.000  0.000  0.001
    6  0.000  0.000  0.000  0.000  0.000  0.000  0.000  0.000  0.000  0.000  0.000  0.000  0.000  0.000  0.000  0.000  0.001
    7  0.000  0.000  0.000  0.000  0.000  0.000  0.000  0.000  0.000  0.000  0.000  0.000  0.000  0.000  0.000  0.000  0.001
    8  0.000  0.000  0.000  0.000  0.000  0.000  0.000  0.000  0.000  0.000  0.000  0.000  0.000  0.000  0.000  0.000  0.001
    9  0.000  0.000  0.000  0.000  0.000  0.000  0.000  0.000  0.000  0.000  0.000  0.000  0.000  0.000  0.000  0.000  0.000
   10  0.000  0.000  0.000  0.000  0.000  0.000  0.000  0.000  0.000  0.000  0.000  0.000  0.000  0.000  0.000  0.000  0.000
   11  0.000  0.003  0.001  0.000  0.000  0.000  0.000  0.000  0.000  0.000  0.000  0.000  0.000  0.000  0.000  0.000  0.004
   12  0.000  0.003  0.001  0.000  0.000  0.000  0.000  0.000  0.000  0.000  0.000  0.000  0.000  0.000  0.000  0.000  0.005
   13  0.000  0.003  0.001  0.000  0.000  0.000  0.000  0.000  0.000  0.000  0.000  0.000  0.000  0.000  0.000  0.000  0.004
   14  0.001  0.002  0.015  0.000  0.000  0.000  0.000  0.000  0.000  0.000  0.000  0.000  0.000  0.000  0.000  0.000  0.017
   15  0.001  0.002  0.015  0.000  0.000  0.000  0.000  0.000  0.000  0.000  0.000  0.000  0.000  0.000  0.000  0.000  0.017
   16  0.000  0.009  0.001  0.000  0.000  0.000  0.000  0.000  0.000  0.000  0.000  0.000  0.000  0.000  0.000  0.000  0.010
   17  0.003  0.000  0.000  0.000  0.008  0.060  0.005  0.009  0.014  0.000  0.000  0.000  0.000  0.000  0.000  0.000  0.098
   18  0.002  0.000  0.000  0.000  0.009  0.057  0.005  0.009  0.013  0.000  0.000  0.000  0.000  0.000  0.000  0.000  0.095
   19  0.021  0.000  0.000  0.000  0.000  0.184  0.061  0.000  0.050  0.000  0.000  0.000  0.000  0.000  0.000  0.000  0.315
   20  0.021  0.000  0.000  0.000  0.000  0.184  0.061  0.000  0.050  0.000  0.000  0.000  0.000  0.000  0.000  0.000  0.315
   21  0.001  0.000  0.000  0.000  0.001  0.000  0.001  0.000  0.000  0.000  0.000  0.000  0.000  0.000  0.000  0.000  0.003
   22  0.001  0.000  0.000  0.000  0.001  0.000  0.001  0.000  0.000  0.000  0.000  0.000  0.000  0.000  0.000  0.000  0.003
   23  0.000  0.000  0.000  0.000  0.000  0.001  0.000  0.000  0.002  0.000  0.000  0.000  0.000  0.000  0.000  0.000  0.003
   24  0.000  0.000  0.000  0.000  0.000  0.001  0.000  0.000  0.002  0.000  0.000  0.000  0.000  0.000  0.000  0.000  0.003
   25  0.000  0.000  0.000  0.000  0.000  0.000  0.000  0.000  0.000  0.000  0.000  0.000  0.000  0.000  0.000  0.000  0.000
   26  0.000  0.000  0.000  0.000  0.000  0.000  0.000  0.000  0.000  0.000  0.000  0.000  0.000  0.000  0.000  0.000  0.000
   27  0.000  0.000  0.000  0.000  0.000  0.000  0.000  0.000  0.000  0.000  0.000  0.000  0.000  0.000  0.000  0.000  0.000
   28  0.000  0.000  0.000  0.000  0.000  0.000  0.000  0.000  0.000  0.000  0.000  0.000  0.000  0.000  0.000  0.000  0.000
tot    0.051  0.053  0.042  0.001  0.019  0.488  0.133  0.018  0.130  0.000  0.000  0.000  0.000  0.000  0.000  0.000  0.936
```

The filled states of r²SCAN, per eV and atom, summed from VASP's projections with a Gaussian of standard deviation 0.15 eV, and the two spectra in barns per eV and atom, are below. Rows with next to no filled states are left out.

| Binding energy (eV) | F s | F p | Cu s | Cu p | Cu d | Cu f | Zn s | Zn p | Zn d | Cs s | Cs p | At 1.5 keV | At 6 keV |
| --- | --- | --- | --- | --- | --- | --- | --- | --- | --- | --- | --- | --- | --- |
| -0.4 | 0.000 | 0.000 | 0.000 | 0.000 | 0.001 | 0.000 | 0.000 | 0.000 | 0.000 | 0.000 | 0.000 | 15.6 | 0.111 |
| -0.2 | 0.000 | 0.003 | 0.002 | 0.000 | 0.030 | 0.000 | 0.000 | 0.000 | 0.000 | 0.000 | 0.000 | 53.9 | 0.388 |
| 0.0 | 0.001 | 0.017 | 0.008 | 0.000 | 0.150 | 0.000 | 0.000 | 0.000 | 0.001 | 0.000 | 0.000 | 111 | 0.807 |
| 0.2 | 0.001 | 0.023 | 0.012 | 0.001 | 0.206 | 0.000 | 0.000 | 0.000 | 0.001 | 0.000 | 0.000 | 155 | 1.11 |
| 0.4 | 0.000 | 0.016 | 0.009 | 0.001 | 0.156 | 0.000 | 0.000 | 0.000 | 0.001 | 0.000 | 0.000 | 202 | 1.31 |
| 0.6 | 0.000 | 0.026 | 0.006 | 0.002 | 0.284 | 0.000 | 0.000 | 0.000 | 0.002 | 0.000 | 0.000 | 326 | 1.83 |
| 0.8 | 0.000 | 0.055 | 0.006 | 0.002 | 0.684 | 0.000 | 0.000 | 0.000 | 0.003 | 0.000 | 0.000 | 528 | 2.77 |
| 1.0 | 0.000 | 0.053 | 0.008 | 0.002 | 0.924 | 0.000 | 0.000 | 0.000 | 0.003 | 0.000 | 0.001 | 705 | 3.66 |
| 1.2 | 0.000 | 0.059 | 0.011 | 0.002 | 1.049 | 0.000 | 0.000 | 0.000 | 0.005 | 0.000 | 0.002 | 758 | 3.97 |
| 1.4 | 0.000 | 0.069 | 0.008 | 0.001 | 0.859 | 0.000 | 0.001 | 0.000 | 0.005 | 0.000 | 0.001 | 664 | 3.53 |
| 1.6 | 0.000 | 0.025 | 0.007 | 0.001 | 0.495 | 0.000 | 0.000 | 0.000 | 0.002 | 0.000 | 0.001 | 518 | 2.86 |
| 1.8 | 0.000 | 0.008 | 0.012 | 0.001 | 0.519 | 0.000 | 0.000 | 0.000 | 0.002 | 0.000 | 0.002 | 423 | 2.5 |
| 2.0 | 0.000 | 0.021 | 0.015 | 0.002 | 0.430 | 0.000 | 0.000 | 0.000 | 0.013 | 0.000 | 0.001 | 361 | 2.3 |
| 2.2 | 0.000 | 0.099 | 0.012 | 0.002 | 0.149 | 0.000 | 0.000 | 0.001 | 0.090 | 0.000 | 0.002 | 315 | 2.14 |
| 2.4 | 0.001 | 0.221 | 0.013 | 0.001 | 0.076 | 0.000 | 0.001 | 0.002 | 0.208 | 0.000 | 0.004 | 297 | 2.09 |
| 2.6 | 0.001 | 0.200 | 0.008 | 0.001 | 0.046 | 0.000 | 0.001 | 0.001 | 0.179 | 0.000 | 0.004 | 270 | 1.9 |
| 2.8 | 0.001 | 0.171 | 0.003 | 0.001 | 0.019 | 0.000 | 0.000 | 0.001 | 0.136 | 0.000 | 0.003 | 237 | 1.66 |
| 3.0 | 0.001 | 0.216 | 0.001 | 0.001 | 0.011 | 0.000 | 0.000 | 0.002 | 0.156 | 0.000 | 0.005 | 239 | 1.78 |
| 3.2 | 0.001 | 0.279 | 0.001 | 0.002 | 0.011 | 0.000 | 0.000 | 0.001 | 0.168 | 0.000 | 0.011 | 285 | 2.43 |
| 3.4 | 0.001 | 0.518 | 0.002 | 0.002 | 0.015 | 0.001 | 0.001 | 0.002 | 0.227 | 0.000 | 0.027 | 346 | 3.31 |
| 3.6 | 0.001 | 0.727 | 0.002 | 0.001 | 0.017 | 0.000 | 0.001 | 0.002 | 0.235 | 0.001 | 0.037 | 357 | 3.63 |
| 3.8 | 0.001 | 0.514 | 0.001 | 0.001 | 0.010 | 0.000 | 0.000 | 0.002 | 0.135 | 0.001 | 0.022 | 310 | 3.17 |
| 4.0 | 0.001 | 0.348 | 0.001 | 0.001 | 0.008 | 0.000 | 0.001 | 0.005 | 0.121 | 0.000 | 0.013 | 302 | 2.94 |
| 4.2 | 0.002 | 0.489 | 0.001 | 0.003 | 0.013 | 0.001 | 0.002 | 0.009 | 0.219 | 0.000 | 0.022 | 391 | 3.65 |
| 4.4 | 0.002 | 0.694 | 0.001 | 0.007 | 0.024 | 0.003 | 0.004 | 0.011 | 0.343 | 0.001 | 0.030 | 522 | 4.76 |
| 4.6 | 0.002 | 0.826 | 0.001 | 0.013 | 0.037 | 0.004 | 0.003 | 0.009 | 0.400 | 0.001 | 0.034 | 615 | 5.49 |
| 4.8 | 0.002 | 0.831 | 0.002 | 0.015 | 0.050 | 0.004 | 0.003 | 0.007 | 0.385 | 0.001 | 0.033 | 649 | 5.61 |
| 5.0 | 0.002 | 0.722 | 0.003 | 0.012 | 0.056 | 0.003 | 0.004 | 0.007 | 0.418 | 0.001 | 0.026 | 639 | 5.33 |
| 5.2 | 0.002 | 0.519 | 0.003 | 0.008 | 0.039 | 0.002 | 0.003 | 0.008 | 0.415 | 0.000 | 0.022 | 592 | 4.94 |
| 5.4 | 0.002 | 0.371 | 0.002 | 0.006 | 0.021 | 0.001 | 0.003 | 0.008 | 0.345 | 0.000 | 0.025 | 530 | 4.8 |
| 5.6 | 0.002 | 0.355 | 0.003 | 0.008 | 0.015 | 0.002 | 0.003 | 0.010 | 0.293 | 0.000 | 0.035 | 505 | 5.26 |
| 5.8 | 0.003 | 0.393 | 0.003 | 0.011 | 0.016 | 0.002 | 0.003 | 0.013 | 0.316 | 0.000 | 0.052 | 551 | 6.32 |
| 6.0 | 0.003 | 0.478 | 0.004 | 0.012 | 0.018 | 0.003 | 0.006 | 0.015 | 0.424 | 0.001 | 0.065 | 635 | 7.4 |
| 6.2 | 0.004 | 0.556 | 0.006 | 0.011 | 0.023 | 0.002 | 0.010 | 0.014 | 0.489 | 0.001 | 0.062 | 662 | 7.65 |
| 6.4 | 0.004 | 0.487 | 0.008 | 0.008 | 0.023 | 0.002 | 0.012 | 0.011 | 0.395 | 0.001 | 0.048 | 567 | 6.69 |
| 6.6 | 0.003 | 0.320 | 0.008 | 0.006 | 0.018 | 0.001 | 0.013 | 0.008 | 0.192 | 0.000 | 0.029 | 410 | 5.21 |
| 6.8 | 0.001 | 0.237 | 0.008 | 0.006 | 0.015 | 0.001 | 0.012 | 0.006 | 0.117 | 0.000 | 0.023 | 314 | 4.57 |
| 7.0 | 0.001 | 0.246 | 0.010 | 0.006 | 0.019 | 0.001 | 0.011 | 0.004 | 0.164 | 0.000 | 0.032 | 327 | 6.03 |
| 7.2 | 0.001 | 0.280 | 0.013 | 0.005 | 0.024 | 0.001 | 0.017 | 0.002 | 0.183 | 0.000 | 0.078 | 415 | 11 |
| 7.4 | 0.001 | 0.220 | 0.010 | 0.003 | 0.018 | 0.000 | 0.020 | 0.002 | 0.091 | 0.000 | 0.247 | 556 | 20.2 |
| 7.6 | 0.001 | 0.171 | 0.007 | 0.002 | 0.013 | 0.000 | 0.013 | 0.002 | 0.040 | 0.000 | 0.514 | 711 | 30.2 |
| 7.8 | 0.002 | 0.151 | 0.005 | 0.002 | 0.011 | 0.000 | 0.007 | 0.002 | 0.027 | 0.000 | 0.588 | 790 | 35.4 |
| 8.0 | 0.002 | 0.142 | 0.006 | 0.002 | 0.011 | 0.000 | 0.006 | 0.001 | 0.023 | 0.000 | 0.553 | 742 | 33.9 |
| 8.2 | 0.001 | 0.093 | 0.004 | 0.001 | 0.007 | 0.000 | 0.003 | 0.001 | 0.015 | 0.000 | 0.455 | 565 | 26 |
| 8.4 | 0.000 | 0.027 | 0.001 | 0.000 | 0.002 | 0.000 | 0.001 | 0.000 | 0.004 | 0.000 | 0.181 | 315 | 14.6 |
| 8.6 | 0.000 | 0.003 | 0.000 | 0.000 | 0.000 | 0.000 | 0.000 | 0.000 | 0.000 | 0.000 | 0.020 | 115 | 5.38 |
| 8.8 | 0.000 | 0.000 | 0.000 | 0.000 | 0.000 | 0.000 | 0.000 | 0.000 | 0.000 | 0.000 | 0.001 | 25.8 | 1.21 |
| 20.4 | 0.000 | 0.000 | 0.000 | 0.000 | 0.000 | 0.000 | 0.000 | 0.000 | 0.000 | 0.004 | 0.000 | 60.5 | 4.17 |
| 20.6 | 0.001 | 0.000 | 0.000 | 0.000 | 0.000 | 0.000 | 0.000 | 0.000 | 0.000 | 0.082 | 0.000 | 195 | 13.4 |
| 20.8 | 0.003 | 0.000 | 0.000 | 0.000 | 0.000 | 0.000 | 0.000 | 0.000 | 0.000 | 0.339 | 0.000 | 375 | 25.8 |
| 21.0 | 0.004 | 0.000 | 0.000 | 0.000 | 0.000 | 0.000 | 0.000 | 0.000 | 0.000 | 0.408 | 0.000 | 459 | 31.6 |
| 21.2 | 0.003 | 0.000 | 0.000 | 0.000 | 0.000 | 0.000 | 0.000 | 0.000 | 0.000 | 0.329 | 0.000 | 373 | 25.7 |
| 21.4 | 0.001 | 0.000 | 0.000 | 0.000 | 0.000 | 0.000 | 0.000 | 0.000 | 0.000 | 0.087 | 0.000 | 195 | 13.5 |
| 21.6 | 0.000 | 0.000 | 0.000 | 0.000 | 0.000 | 0.000 | 0.000 | 0.000 | 0.000 | 0.005 | 0.000 | 62.2 | 4.28 |
| 23.4 | 0.002 | 0.000 | 0.000 | 0.000 | 0.000 | 0.000 | 0.000 | 0.000 | 0.000 | 0.000 | 0.000 | 57.6 | 1.22 |
| 23.6 | 0.057 | 0.000 | 0.000 | 0.000 | 0.000 | 0.000 | 0.000 | 0.000 | 0.000 | 0.000 | 0.000 | 216 | 4.58 |
| 23.8 | 0.325 | 0.000 | 0.000 | 0.000 | 0.000 | 0.000 | 0.000 | 0.002 | 0.002 | 0.001 | 0.000 | 499 | 10.6 |
| 24.0 | 0.568 | 0.000 | 0.000 | 0.000 | 0.000 | 0.000 | 0.001 | 0.003 | 0.004 | 0.001 | 0.000 | 786 | 16.7 |
| 24.2 | 0.662 | 0.000 | 0.000 | 0.000 | 0.000 | 0.000 | 0.002 | 0.005 | 0.005 | 0.002 | 0.000 | 949 | 20.3 |
| 24.4 | 0.621 | 0.000 | 0.000 | 0.002 | 0.001 | 0.001 | 0.003 | 0.004 | 0.003 | 0.002 | 0.000 | 1000 | 21.4 |
| 24.6 | 0.659 | 0.000 | 0.003 | 0.007 | 0.004 | 0.003 | 0.003 | 0.002 | 0.002 | 0.001 | 0.000 | 1030 | 21.9 |
| 24.8 | 0.694 | 0.001 | 0.005 | 0.008 | 0.008 | 0.003 | 0.001 | 0.002 | 0.001 | 0.001 | 0.000 | 1000 | 21.4 |
| 25.0 | 0.595 | 0.001 | 0.005 | 0.008 | 0.007 | 0.003 | 0.001 | 0.001 | 0.001 | 0.001 | 0.000 | 855 | 18.2 |
| 25.2 | 0.399 | 0.001 | 0.004 | 0.004 | 0.006 | 0.002 | 0.002 | 0.001 | 0.000 | 0.001 | 0.000 | 577 | 12.3 |
| 25.4 | 0.091 | 0.000 | 0.001 | 0.001 | 0.002 | 0.000 | 0.001 | 0.000 | 0.000 | 0.000 | 0.000 | 272 | 5.81 |
| 25.6 | 0.005 | 0.000 | 0.000 | 0.000 | 0.000 | 0.000 | 0.000 | 0.000 | 0.000 | 0.000 | 0.000 | 80.4 | 1.72 |

The peaks at 1.5 keV are below. A peak's place in LAK is the energy that has the same share of the electrons above it.

| Phase | Binding energy (eV) | In LAK (eV) | Height (b/eV per atom) | Made of |
| --- | --- | --- | --- | --- |
| S1 | 1.2 ± 0.1 | 1.3 | 758 | Cu d 97% |
| S1 | 3.5 ± 0.1 | 3.6 | 361 | Zn d 62%, F p 22% |
| S1 | 4.8 ± 0.1 | 4.9 | 649 | Zn d 66%, F p 18% |
| S1 | 6.2 ± 0.1 | 6.3 | 662 | Zn d 69%, Cs p 11%, F p 11% |
| S1 | 7.8 ± 0.1 | 7.9 | 790 | Cs p 89% |
| S1 | 21.0 ± 0.1 | 21.1 | 459 | Cs s 99% |
| S1 | 24.6 ± 0.7 | 25.3 | 1030 | F s 98% |

### CsZnF3, a competing phase

In r²SCAN, on a 6×5×4 mesh, the highest filled level is at 0.1868 eV. The settings and the last cycles are below, and then, as a sample of VASP's projections, those of the highest filled band at the first k-point. The atoms are 9 F, 3 Zn, 3 Cs, in that order.

```
ENCUT = 500
ISMEAR = 0
SIGMA = 0.03
METAGGA = R2SCAN
LORBIT = 1
RWIGS = 0.85 1.22 1.45

       N       E                     dE             d eps       ncg     rms          rms(c)
DAV:   6    -0.176617015038E+03   -0.79456E-04   -0.13715E-03 18096   0.363E-01    0.619E-02
DAV:   7    -0.176617012050E+03    0.29882E-05   -0.20960E-05  7544   0.889E-02
   1 F= -.17661701E+03 E0= -.17661701E+03  d E =-.315614E-28

band    63 # energy    0.09141859 # occ.  2.00000000
ion      s     py     pz     px    dxy    dyz    dz2    dxz  x2-y2  fy3x2   fxyz   fyz2    fz3   fxz2   fzx2    fx3    tot
    1  0.000  0.000  0.000  0.000  0.000  0.000  0.000  0.000  0.000  0.000  0.000  0.000  0.000  0.000  0.000  0.000  0.000
    2  0.000  0.000  0.000  0.000  0.000  0.000  0.000  0.000  0.000  0.000  0.000  0.000  0.000  0.000  0.000  0.000  0.000
    3  0.000  0.000  0.000  0.000  0.000  0.000  0.000  0.000  0.000  0.000  0.000  0.000  0.000  0.000  0.000  0.000  0.000
    4  0.001  0.120  0.049  0.000  0.000  0.000  0.000  0.000  0.000  0.000  0.000  0.000  0.000  0.000  0.000  0.000  0.170
    5  0.000  0.012  0.014  0.022  0.000  0.000  0.000  0.000  0.000  0.000  0.000  0.000  0.000  0.000  0.000  0.000  0.048
    6  0.000  0.010  0.011  0.017  0.000  0.000  0.000  0.000  0.000  0.000  0.000  0.000  0.000  0.000  0.000  0.000  0.038
    7  0.000  0.010  0.011  0.017  0.000  0.000  0.000  0.000  0.000  0.000  0.000  0.000  0.000  0.000  0.000  0.000  0.038
    8  0.000  0.012  0.014  0.022  0.000  0.000  0.000  0.000  0.000  0.000  0.000  0.000  0.000  0.000  0.000  0.000  0.048
    9  0.001  0.120  0.049  0.000  0.000  0.000  0.000  0.000  0.000  0.000  0.000  0.000  0.000  0.000  0.000  0.000  0.170
   10  0.000  0.000  0.000  0.000  0.000  0.265  0.000  0.000  0.087  0.000  0.000  0.000  0.000  0.000  0.000  0.000  0.352
   11  0.000  0.000  0.000  0.000  0.000  0.004  0.000  0.000  0.000  0.000  0.000  0.000  0.000  0.000  0.000  0.000  0.004
   12  0.000  0.000  0.000  0.000  0.000  0.004  0.000  0.000  0.000  0.000  0.000  0.000  0.000  0.000  0.000  0.000  0.004
   13  0.000  0.000  0.000  0.000  0.000  0.002  0.000  0.000  0.000  0.000  0.000  0.000  0.000  0.000  0.000  0.000  0.002
   14  0.000  0.000  0.000  0.000  0.000  0.000  0.000  0.000  0.000  0.000  0.000  0.000  0.000  0.000  0.000  0.000  0.000
   15  0.000  0.000  0.000  0.000  0.000  0.000  0.000  0.000  0.000  0.000  0.000  0.000  0.000  0.000  0.000  0.000  0.000
tot    0.002  0.285  0.147  0.078  0.000  0.275  0.000  0.000  0.088  0.000  0.000  0.001  0.000  0.000  0.000  0.000  0.875
```

In LAK, on a 6×5×4 mesh, the highest filled level is at 0.2345 eV. The settings and the last cycles are below, and then, as a sample of VASP's projections, those of the highest filled band at the first k-point. The atoms are 9 F, 3 Zn, 3 Cs, in that order.

```
ENCUT = 500
ISMEAR = 0
SIGMA = 0.03
METAGGA = LAK
LORBIT = 1
RWIGS = 0.85 1.22 1.45

       N       E                     dE             d eps       ncg     rms          rms(c)
DAV:  11     0.930285931679E+02    0.35906E-04   -0.54952E-05  9120   0.992E-02    0.522E-02
DAV:  12     0.930286025957E+02    0.94278E-05   -0.12411E-04 12744   0.108E-01
   1 F= 0.93028603E+02 E0= 0.93028603E+02  d E =-.124600E-25

band    63 # energy    0.13570160 # occ.  2.00000000
ion      s     py     pz     px    dxy    dyz    dz2    dxz  x2-y2  fy3x2   fxyz   fyz2    fz3   fxz2   fzx2    fx3    tot
    1  0.000  0.000  0.000  0.000  0.000  0.000  0.000  0.000  0.000  0.000  0.000  0.000  0.000  0.000  0.000  0.000  0.000
    2  0.000  0.000  0.000  0.000  0.000  0.000  0.000  0.000  0.000  0.000  0.000  0.000  0.000  0.000  0.000  0.000  0.000
    3  0.000  0.000  0.000  0.000  0.000  0.000  0.000  0.000  0.000  0.000  0.000  0.000  0.000  0.000  0.000  0.000  0.000
    4  0.000  0.111  0.046  0.000  0.000  0.000  0.000  0.000  0.000  0.000  0.000  0.000  0.000  0.000  0.000  0.000  0.157
    5  0.000  0.004  0.003  0.004  0.000  0.000  0.000  0.000  0.000  0.000  0.000  0.000  0.000  0.000  0.000  0.000  0.011
    6  0.000  0.019  0.025  0.042  0.000  0.000  0.000  0.000  0.000  0.000  0.000  0.000  0.000  0.000  0.000  0.000  0.086
    7  0.000  0.019  0.025  0.042  0.000  0.000  0.000  0.000  0.000  0.000  0.000  0.000  0.000  0.000  0.000  0.000  0.086
    8  0.000  0.004  0.003  0.004  0.000  0.000  0.000  0.000  0.000  0.000  0.000  0.000  0.000  0.000  0.000  0.000  0.011
    9  0.000  0.111  0.046  0.000  0.000  0.000  0.000  0.000  0.000  0.000  0.000  0.000  0.000  0.000  0.000  0.000  0.157
   10  0.000  0.000  0.000  0.000  0.006  0.249  0.000  0.019  0.082  0.000  0.000  0.000  0.000  0.000  0.000  0.000  0.355
   11  0.000  0.000  0.000  0.000  0.000  0.003  0.000  0.000  0.000  0.000  0.000  0.000  0.000  0.000  0.000  0.000  0.004
   12  0.000  0.000  0.000  0.000  0.000  0.003  0.000  0.000  0.000  0.000  0.000  0.000  0.000  0.000  0.000  0.000  0.004
   13  0.000  0.000  0.000  0.000  0.000  0.002  0.000  0.000  0.000  0.000  0.000  0.000  0.000  0.000  0.000  0.000  0.002
   14  0.000  0.000  0.000  0.000  0.000  0.000  0.000  0.000  0.000  0.000  0.000  0.000  0.000  0.000  0.000  0.000  0.000
   15  0.000  0.000  0.000  0.000  0.000  0.000  0.000  0.000  0.000  0.000  0.000  0.000  0.000  0.000  0.000  0.000  0.000
tot    0.001  0.268  0.148  0.091  0.006  0.257  0.000  0.019  0.083  0.000  0.000  0.001  0.000  0.000  0.000  0.000  0.874
```

The filled states of r²SCAN, per eV and atom, summed from VASP's projections with a Gaussian of standard deviation 0.15 eV, and the two spectra in barns per eV and atom, are below. Rows with next to no filled states are left out.

| Binding energy (eV) | F s | F p | Zn s | Zn p | Zn d | Cs s | Cs p | At 1.5 keV | At 6 keV |
| --- | --- | --- | --- | --- | --- | --- | --- | --- | --- |
| -0.4 | 0.000 | 0.005 | 0.000 | 0.000 | 0.004 | 0.000 | 0.000 | 59.5 | 0.367 |
| -0.2 | 0.000 | 0.116 | 0.000 | 0.000 | 0.082 | 0.000 | 0.002 | 188 | 1.16 |
| 0.0 | 0.001 | 0.498 | 0.000 | 0.001 | 0.358 | 0.000 | 0.009 | 335 | 2.08 |
| 0.2 | 0.001 | 0.462 | 0.001 | 0.001 | 0.335 | 0.000 | 0.008 | 362 | 2.32 |
| 0.4 | 0.001 | 0.225 | 0.001 | 0.001 | 0.149 | 0.000 | 0.005 | 296 | 2.17 |
| 0.6 | 0.001 | 0.327 | 0.001 | 0.003 | 0.141 | 0.000 | 0.013 | 282 | 2.67 |
| 0.8 | 0.001 | 0.685 | 0.001 | 0.004 | 0.176 | 0.000 | 0.036 | 352 | 3.99 |
| 1.0 | 0.001 | 1.161 | 0.000 | 0.003 | 0.182 | 0.000 | 0.058 | 450 | 5.4 |
| 1.2 | 0.001 | 1.379 | 0.000 | 0.005 | 0.256 | 0.001 | 0.062 | 521 | 6.17 |
| 1.4 | 0.001 | 1.166 | 0.001 | 0.006 | 0.275 | 0.001 | 0.055 | 528 | 6.05 |
| 1.6 | 0.001 | 0.989 | 0.003 | 0.008 | 0.233 | 0.001 | 0.042 | 488 | 5.38 |
| 1.8 | 0.002 | 0.676 | 0.005 | 0.014 | 0.262 | 0.001 | 0.027 | 440 | 4.65 |
| 2.0 | 0.002 | 0.551 | 0.005 | 0.022 | 0.244 | 0.001 | 0.025 | 386 | 4.05 |
| 2.2 | 0.002 | 0.460 | 0.001 | 0.024 | 0.144 | 0.000 | 0.023 | 339 | 3.62 |
| 2.4 | 0.001 | 0.307 | 0.001 | 0.020 | 0.182 | 0.000 | 0.021 | 370 | 3.77 |
| 2.6 | 0.002 | 0.272 | 0.006 | 0.018 | 0.313 | 0.000 | 0.025 | 533 | 5.07 |
| 2.8 | 0.003 | 0.308 | 0.016 | 0.016 | 0.637 | 0.000 | 0.040 | 794 | 7.43 |
| 3.0 | 0.003 | 0.305 | 0.014 | 0.014 | 0.884 | 0.000 | 0.071 | 1020 | 9.92 |
| 3.2 | 0.002 | 0.263 | 0.011 | 0.009 | 0.864 | 0.000 | 0.098 | 1120 | 11.8 |
| 3.4 | 0.003 | 0.291 | 0.011 | 0.008 | 0.869 | 0.001 | 0.121 | 1140 | 12.6 |
| 3.6 | 0.005 | 0.347 | 0.010 | 0.010 | 0.853 | 0.001 | 0.113 | 1080 | 12 |
| 3.8 | 0.006 | 0.352 | 0.008 | 0.012 | 0.733 | 0.001 | 0.085 | 889 | 9.94 |
| 4.0 | 0.004 | 0.195 | 0.004 | 0.006 | 0.388 | 0.001 | 0.047 | 628 | 8.07 |
| 4.2 | 0.003 | 0.099 | 0.008 | 0.003 | 0.145 | 0.000 | 0.063 | 516 | 10.2 |
| 4.4 | 0.005 | 0.219 | 0.020 | 0.006 | 0.258 | 0.000 | 0.196 | 677 | 18.6 |
| 4.6 | 0.005 | 0.342 | 0.028 | 0.009 | 0.374 | 0.000 | 0.438 | 947 | 31.1 |
| 4.8 | 0.004 | 0.283 | 0.028 | 0.007 | 0.204 | 0.000 | 0.670 | 1110 | 41.7 |
| 5.0 | 0.003 | 0.233 | 0.027 | 0.006 | 0.096 | 0.000 | 0.711 | 1120 | 46.7 |
| 5.2 | 0.003 | 0.189 | 0.017 | 0.004 | 0.073 | 0.000 | 0.759 | 1020 | 44.8 |
| 5.4 | 0.002 | 0.127 | 0.007 | 0.002 | 0.051 | 0.000 | 0.604 | 765 | 34.1 |
| 5.6 | 0.001 | 0.041 | 0.002 | 0.001 | 0.017 | 0.000 | 0.193 | 408 | 18.3 |
| 5.8 | 0.000 | 0.005 | 0.000 | 0.000 | 0.002 | 0.000 | 0.023 | 142 | 6.35 |
| 6.0 | 0.000 | 0.000 | 0.000 | 0.000 | 0.000 | 0.000 | 0.001 | 30.9 | 1.38 |
| 17.6 | 0.000 | 0.000 | 0.000 | 0.000 | 0.000 | 0.002 | 0.000 | 67.6 | 4.67 |
| 17.8 | 0.000 | 0.000 | 0.000 | 0.000 | 0.000 | 0.062 | 0.000 | 267 | 18.4 |
| 18.0 | 0.003 | 0.000 | 0.000 | 0.000 | 0.000 | 0.480 | 0.000 | 593 | 41 |
| 18.2 | 0.006 | 0.000 | 0.000 | 0.000 | 0.000 | 0.853 | 0.000 | 739 | 51 |
| 18.4 | 0.002 | 0.000 | 0.000 | 0.000 | 0.000 | 0.335 | 0.000 | 515 | 35.6 |
| 18.6 | 0.000 | 0.000 | 0.000 | 0.000 | 0.000 | 0.026 | 0.000 | 200 | 13.8 |
| 21.0 | 0.024 | 0.000 | 0.000 | 0.000 | 0.000 | 0.000 | 0.000 | 286 | 6.06 |
| 21.2 | 0.394 | 0.000 | 0.000 | 0.001 | 0.004 | 0.000 | 0.000 | 824 | 17.5 |
| 21.4 | 1.231 | 0.001 | 0.000 | 0.006 | 0.010 | 0.001 | 0.000 | 1430 | 30.3 |
| 21.6 | 1.133 | 0.001 | 0.002 | 0.008 | 0.006 | 0.001 | 0.000 | 1670 | 35.5 |
| 21.8 | 1.089 | 0.001 | 0.006 | 0.008 | 0.004 | 0.002 | 0.000 | 1510 | 32.3 |
| 22.0 | 0.765 | 0.001 | 0.008 | 0.004 | 0.002 | 0.002 | 0.000 | 1080 | 23.3 |
| 22.2 | 0.244 | 0.000 | 0.004 | 0.001 | 0.000 | 0.001 | 0.000 | 557 | 12 |
| 22.4 | 0.025 | 0.000 | 0.000 | 0.000 | 0.000 | 0.000 | 0.000 | 188 | 4.07 |
| 22.6 | 0.001 | 0.000 | 0.000 | 0.000 | 0.000 | 0.000 | 0.000 | 39.2 | 0.852 |

The peaks at 1.5 keV are below. A peak's place in LAK is the energy that has the same share of the electrons above it.

| Phase | Binding energy (eV) | In LAK (eV) | Height (b/eV per atom) | Made of |
| --- | --- | --- | --- | --- |
| CsZnF3 | 0.1 ± <0.1 | 0.1 | 368 | Zn d 81%, F p 15% |
| CsZnF3 | 1.3 ± <0.1 | 1.3 | 532 | Zn d 51%, F p 33%, Cs p 14% |
| CsZnF3 | 3.4 ± <0.1 | 3.4 | 1140 | Zn d 81%, Cs p 12% |
| CsZnF3 | 4.9 ± <0.1 | 4.9 | 1130 | Cs p 77%, Zn d 16% |
| CsZnF3 | 18.2 ± <0.1 | 18.2 | 739 | Cs s 99% |
| CsZnF3 | 21.6 ± 0.6 | 22.2 | 1670 | F s 99% |

### CsCu2F5, a competing phase

In r²SCAN, on a 4×4×3 mesh, the highest filled level is at 1.1701 eV. The settings and the last cycles are below, and then, as a sample of VASP's projections, those of the highest filled band of spin up at the first k-point. The atoms are 20 F, 8 Cu, 4 Cs, in that order.

```
ENCUT = 500
ISMEAR = 0
SIGMA = 0.03
ISPIN = 2
METAGGA = R2SCAN
LORBIT = 1
RWIGS = 0.85 1.32 1.45

       N       E                     dE             d eps       ncg     rms          rms(c)
DAV:  21    -0.324849522717E+03   -0.41730E-04   -0.49189E-05  9528   0.656E-02    0.217E-02
DAV:  22    -0.324849536966E+03   -0.14249E-04   -0.13327E-05  8568   0.241E-02
   1 F= -.32484954E+03 E0= -.32484954E+03  d E =-.502227E-19  mag=     8.0000

band   136 # energy    0.84767090 # occ.  1.00000000
ion      s     py     pz     px    dxy    dyz    dz2    dxz  x2-y2  fy3x2   fxyz   fyz2    fz3   fxz2   fzx2    fx3    tot
    1  0.000  0.000  0.000  0.000  0.000  0.000  0.000  0.000  0.000  0.000  0.000  0.000  0.000  0.000  0.000  0.000  0.000
    2  0.000  0.000  0.000  0.000  0.000  0.000  0.000  0.000  0.000  0.000  0.000  0.000  0.000  0.000  0.000  0.000  0.000
    3  0.000  0.000  0.000  0.000  0.000  0.000  0.000  0.000  0.000  0.000  0.000  0.000  0.000  0.000  0.000  0.000  0.000
    4  0.000  0.000  0.000  0.000  0.000  0.000  0.000  0.000  0.000  0.000  0.000  0.000  0.000  0.000  0.000  0.000  0.000
    5  0.000  0.000  0.000  0.000  0.000  0.000  0.000  0.000  0.000  0.000  0.000  0.000  0.000  0.000  0.000  0.000  0.000
    6  0.000  0.000  0.000  0.000  0.000  0.000  0.000  0.000  0.000  0.000  0.000  0.000  0.000  0.000  0.000  0.000  0.000
    7  0.000  0.000  0.000  0.000  0.000  0.000  0.000  0.000  0.000  0.000  0.000  0.000  0.000  0.000  0.000  0.000  0.000
    8  0.000  0.000  0.000  0.000  0.000  0.000  0.000  0.000  0.000  0.000  0.000  0.000  0.000  0.000  0.000  0.000  0.000
    9  0.000  0.029  0.000  0.000  0.000  0.000  0.000  0.000  0.000  0.000  0.000  0.000  0.000  0.000  0.000  0.000  0.029
   10  0.000  0.029  0.000  0.000  0.000  0.000  0.000  0.000  0.000  0.000  0.000  0.000  0.000  0.000  0.000  0.000  0.029
   11  0.000  0.029  0.000  0.000  0.000  0.000  0.000  0.000  0.000  0.000  0.000  0.000  0.000  0.000  0.000  0.000  0.029
   12  0.000  0.029  0.000  0.000  0.000  0.000  0.000  0.000  0.000  0.000  0.000  0.000  0.000  0.000  0.000  0.000  0.029
   13  0.000  0.006  0.010  0.009  0.000  0.000  0.000  0.000  0.000  0.000  0.000  0.000  0.000  0.000  0.000  0.000  0.026
   14  0.000  0.006  0.010  0.009  0.000  0.000  0.000  0.000  0.000  0.000  0.000  0.000  0.000  0.000  0.000  0.000  0.026
   15  0.000  0.006  0.010  0.009  0.000  0.000  0.000  0.000  0.000  0.000  0.000  0.000  0.000  0.000  0.000  0.000  0.026
   16  0.000  0.006  0.010  0.009  0.000  0.000  0.000  0.000  0.000  0.000  0.000  0.000  0.000  0.000  0.000  0.000  0.026
   17  0.000  0.012  0.017  0.009  0.000  0.000  0.000  0.000  0.000  0.000  0.000  0.000  0.000  0.000  0.000  0.000  0.038
   18  0.000  0.012  0.017  0.009  0.000  0.000  0.000  0.000  0.000  0.000  0.000  0.000  0.000  0.000  0.000  0.000  0.038
   19  0.000  0.012  0.017  0.009  0.000  0.000  0.000  0.000  0.000  0.000  0.000  0.000  0.000  0.000  0.000  0.000  0.038
   20  0.000  0.012  0.017  0.009  0.000  0.000  0.000  0.000  0.000  0.000  0.000  0.000  0.000  0.000  0.000  0.000  0.038
   21  0.000  0.000  0.000  0.000  0.000  0.001  0.000  0.000  0.000  0.000  0.000  0.000  0.000  0.000  0.000  0.000  0.001
   22  0.000  0.000  0.000  0.000  0.000  0.001  0.000  0.000  0.000  0.000  0.000  0.000  0.000  0.000  0.000  0.000  0.001
   23  0.001  0.000  0.000  0.000  0.008  0.130  0.000  0.001  0.005  0.000  0.000  0.000  0.000  0.000  0.000  0.000  0.145
   24  0.001  0.000  0.000  0.000  0.008  0.130  0.000  0.001  0.005  0.000  0.000  0.000  0.000  0.000  0.000  0.000  0.145
   25  0.000  0.000  0.000  0.000  0.015  0.000  0.001  0.009  0.045  0.000  0.000  0.000  0.000  0.000  0.000  0.000  0.071
   26  0.000  0.000  0.000  0.000  0.015  0.000  0.001  0.009  0.045  0.000  0.000  0.000  0.000  0.000  0.000  0.000  0.071
   27  0.000  0.000  0.000  0.000  0.015  0.000  0.001  0.009  0.045  0.000  0.000  0.000  0.000  0.000  0.000  0.000  0.071
   28  0.000  0.000  0.000  0.000  0.015  0.000  0.001  0.009  0.045  0.000  0.000  0.000  0.000  0.000  0.000  0.000  0.071
   29  0.000  0.000  0.000  0.000  0.000  0.000  0.000  0.000  0.000  0.000  0.000  0.000  0.000  0.000  0.000  0.000  0.000
   30  0.000  0.000  0.000  0.000  0.000  0.000  0.000  0.000  0.000  0.000  0.000  0.000  0.000  0.000  0.000  0.000  0.000
   31  0.000  0.000  0.000  0.000  0.000  0.000  0.000  0.000  0.000  0.000  0.000  0.000  0.000  0.000  0.000  0.000  0.000
   32  0.000  0.000  0.000  0.000  0.000  0.000  0.000  0.000  0.000  0.000  0.000  0.000  0.000  0.000  0.000  0.000  0.000
tot    0.004  0.190  0.108  0.076  0.075  0.262  0.006  0.040  0.191  0.000  0.000  0.000  0.000  0.000  0.000  0.000  0.953
```

In LAK, on a 4×4×3 mesh, the highest filled level is at 1.3414 eV. The settings and the last cycles are below, and then, as a sample of VASP's projections, those of the highest filled band of spin up at the first k-point. The atoms are 20 F, 8 Cu, 4 Cs, in that order.

```
ENCUT = 500
ISMEAR = 0
SIGMA = 0.03
ISPIN = 2
METAGGA = LAK
LORBIT = 1
RWIGS = 0.85 1.32 1.45

       N       E                     dE             d eps       ncg     rms          rms(c)
DAV:  22     0.128327171963E+03   -0.40669E-04   -0.12550E-05  8640   0.284E-02    0.106E-02
DAV:  23     0.128327152891E+03   -0.19072E-04   -0.10566E-05  8584   0.189E-02
   1 F= 0.12832715E+03 E0= 0.12832715E+03  d E =-.672772E-20  mag=     8.0000

band   136 # energy    0.88487205 # occ.  1.00000000
ion      s     py     pz     px    dxy    dyz    dz2    dxz  x2-y2  fy3x2   fxyz   fyz2    fz3   fxz2   fzx2    fx3    tot
    1  0.000  0.000  0.000  0.000  0.000  0.000  0.000  0.000  0.000  0.000  0.000  0.000  0.000  0.000  0.000  0.000  0.000
    2  0.000  0.000  0.000  0.000  0.000  0.000  0.000  0.000  0.000  0.000  0.000  0.000  0.000  0.000  0.000  0.000  0.000
    3  0.000  0.000  0.000  0.000  0.000  0.000  0.000  0.000  0.000  0.000  0.000  0.000  0.000  0.000  0.000  0.000  0.000
    4  0.000  0.000  0.000  0.000  0.000  0.000  0.000  0.000  0.000  0.000  0.000  0.000  0.000  0.000  0.000  0.000  0.000
    5  0.000  0.000  0.000  0.000  0.000  0.000  0.000  0.000  0.000  0.000  0.000  0.000  0.000  0.000  0.000  0.000  0.000
    6  0.000  0.000  0.000  0.000  0.000  0.000  0.000  0.000  0.000  0.000  0.000  0.000  0.000  0.000  0.000  0.000  0.000
    7  0.000  0.000  0.000  0.000  0.000  0.000  0.000  0.000  0.000  0.000  0.000  0.000  0.000  0.000  0.000  0.000  0.000
    8  0.000  0.000  0.000  0.000  0.000  0.000  0.000  0.000  0.000  0.000  0.000  0.000  0.000  0.000  0.000  0.000  0.000
    9  0.000  0.028  0.000  0.000  0.000  0.000  0.000  0.000  0.000  0.000  0.000  0.000  0.000  0.000  0.000  0.000  0.028
   10  0.000  0.028  0.000  0.000  0.000  0.000  0.000  0.000  0.000  0.000  0.000  0.000  0.000  0.000  0.000  0.000  0.028
   11  0.000  0.028  0.000  0.000  0.000  0.000  0.000  0.000  0.000  0.000  0.000  0.000  0.000  0.000  0.000  0.000  0.028
   12  0.000  0.028  0.000  0.000  0.000  0.000  0.000  0.000  0.000  0.000  0.000  0.000  0.000  0.000  0.000  0.000  0.028
   13  0.000  0.007  0.010  0.009  0.000  0.000  0.000  0.000  0.000  0.000  0.000  0.000  0.000  0.000  0.000  0.000  0.026
   14  0.000  0.007  0.010  0.009  0.000  0.000  0.000  0.000  0.000  0.000  0.000  0.000  0.000  0.000  0.000  0.000  0.026
   15  0.000  0.007  0.010  0.009  0.000  0.000  0.000  0.000  0.000  0.000  0.000  0.000  0.000  0.000  0.000  0.000  0.026
   16  0.000  0.007  0.010  0.009  0.000  0.000  0.000  0.000  0.000  0.000  0.000  0.000  0.000  0.000  0.000  0.000  0.026
   17  0.000  0.013  0.017  0.009  0.000  0.000  0.000  0.000  0.000  0.000  0.000  0.000  0.000  0.000  0.000  0.000  0.039
   18  0.000  0.013  0.017  0.009  0.000  0.000  0.000  0.000  0.000  0.000  0.000  0.000  0.000  0.000  0.000  0.000  0.039
   19  0.000  0.013  0.017  0.009  0.000  0.000  0.000  0.000  0.000  0.000  0.000  0.000  0.000  0.000  0.000  0.000  0.039
   20  0.000  0.013  0.017  0.009  0.000  0.000  0.000  0.000  0.000  0.000  0.000  0.000  0.000  0.000  0.000  0.000  0.039
   21  0.000  0.000  0.000  0.000  0.000  0.001  0.000  0.000  0.000  0.000  0.000  0.000  0.000  0.000  0.000  0.000  0.001
   22  0.000  0.000  0.000  0.000  0.000  0.001  0.000  0.000  0.000  0.000  0.000  0.000  0.000  0.000  0.000  0.000  0.001
   23  0.001  0.000  0.000  0.000  0.009  0.138  0.000  0.001  0.005  0.000  0.000  0.000  0.000  0.000  0.000  0.000  0.154
   24  0.001  0.000  0.000  0.000  0.009  0.138  0.000  0.001  0.005  0.000  0.000  0.000  0.000  0.000  0.000  0.000  0.154
   25  0.000  0.000  0.000  0.000  0.013  0.000  0.001  0.010  0.042  0.000  0.000  0.000  0.000  0.000  0.000  0.000  0.067
   26  0.000  0.000  0.000  0.000  0.013  0.000  0.001  0.010  0.042  0.000  0.000  0.000  0.000  0.000  0.000  0.000  0.067
   27  0.000  0.000  0.000  0.000  0.013  0.000  0.001  0.010  0.042  0.000  0.000  0.000  0.000  0.000  0.000  0.000  0.067
   28  0.000  0.000  0.000  0.000  0.013  0.000  0.001  0.010  0.042  0.000  0.000  0.000  0.000  0.000  0.000  0.000  0.067
   29  0.000  0.000  0.000  0.000  0.000  0.000  0.000  0.000  0.000  0.000  0.000  0.000  0.000  0.000  0.000  0.000  0.000
   30  0.000  0.000  0.000  0.000  0.000  0.000  0.000  0.000  0.000  0.000  0.000  0.000  0.000  0.000  0.000  0.000  0.000
   31  0.000  0.000  0.000  0.000  0.000  0.000  0.000  0.000  0.000  0.000  0.000  0.000  0.000  0.000  0.000  0.000  0.000
   32  0.000  0.000  0.000  0.000  0.000  0.000  0.000  0.000  0.000  0.000  0.000  0.000  0.000  0.000  0.000  0.000  0.000
tot    0.004  0.188  0.111  0.075  0.071  0.277  0.004  0.042  0.179  0.000  0.000  0.000  0.000  0.000  0.000  0.000  0.952
```

The filled states of r²SCAN, per eV and atom, summed from VASP's projections with a Gaussian of standard deviation 0.15 eV, and the two spectra in barns per eV and atom, are below. Rows with next to no filled states are left out.

| Binding energy (eV) | F s | F p | Cu s | Cu p | Cu d | Cu f | Cs s | Cs p | At 1.5 keV | At 6 keV |
| --- | --- | --- | --- | --- | --- | --- | --- | --- | --- | --- |
| -0.4 | 0.000 | 0.000 | 0.000 | 0.000 | 0.002 | 0.000 | 0.000 | 0.000 | 16.3 | 0.0923 |
| -0.2 | 0.000 | 0.008 | 0.001 | 0.000 | 0.040 | 0.000 | 0.000 | 0.000 | 48 | 0.272 |
| 0.0 | 0.001 | 0.026 | 0.002 | 0.001 | 0.128 | 0.000 | 0.000 | 0.000 | 90.8 | 0.514 |
| 0.2 | 0.001 | 0.028 | 0.002 | 0.000 | 0.117 | 0.000 | 0.000 | 0.000 | 143 | 0.813 |
| 0.4 | 0.001 | 0.070 | 0.005 | 0.001 | 0.249 | 0.000 | 0.000 | 0.000 | 223 | 1.26 |
| 0.6 | 0.001 | 0.118 | 0.007 | 0.002 | 0.396 | 0.000 | 0.000 | 0.001 | 312 | 1.75 |
| 0.8 | 0.001 | 0.122 | 0.005 | 0.002 | 0.400 | 0.000 | 0.000 | 0.001 | 405 | 2.2 |
| 1.0 | 0.001 | 0.155 | 0.004 | 0.002 | 0.578 | 0.001 | 0.000 | 0.002 | 555 | 2.92 |
| 1.2 | 0.001 | 0.224 | 0.006 | 0.003 | 0.941 | 0.001 | 0.000 | 0.003 | 745 | 3.89 |
| 1.4 | 0.002 | 0.267 | 0.008 | 0.003 | 1.138 | 0.001 | 0.000 | 0.004 | 869 | 4.54 |
| 1.6 | 0.001 | 0.271 | 0.005 | 0.003 | 1.021 | 0.001 | 0.000 | 0.005 | 885 | 4.63 |
| 1.8 | 0.001 | 0.279 | 0.004 | 0.003 | 0.989 | 0.001 | 0.000 | 0.006 | 852 | 4.47 |
| 2.0 | 0.001 | 0.256 | 0.005 | 0.003 | 1.011 | 0.001 | 0.000 | 0.006 | 772 | 4.06 |
| 2.2 | 0.001 | 0.161 | 0.004 | 0.003 | 0.738 | 0.001 | 0.000 | 0.004 | 604 | 3.18 |
| 2.4 | 0.001 | 0.086 | 0.002 | 0.002 | 0.417 | 0.001 | 0.000 | 0.002 | 391 | 2.16 |
| 2.6 | 0.001 | 0.120 | 0.001 | 0.001 | 0.157 | 0.001 | 0.000 | 0.004 | 233 | 1.61 |
| 2.8 | 0.001 | 0.376 | 0.001 | 0.002 | 0.069 | 0.004 | 0.000 | 0.015 | 181 | 1.81 |
| 3.0 | 0.001 | 0.629 | 0.001 | 0.006 | 0.095 | 0.007 | 0.000 | 0.023 | 208 | 2.45 |
| 3.2 | 0.001 | 0.772 | 0.002 | 0.010 | 0.127 | 0.009 | 0.000 | 0.028 | 256 | 3.12 |
| 3.4 | 0.002 | 0.843 | 0.003 | 0.014 | 0.153 | 0.010 | 0.001 | 0.033 | 292 | 3.58 |
| 3.6 | 0.002 | 0.792 | 0.004 | 0.015 | 0.170 | 0.009 | 0.001 | 0.033 | 308 | 3.77 |
| 3.8 | 0.002 | 0.708 | 0.004 | 0.015 | 0.183 | 0.007 | 0.001 | 0.030 | 314 | 3.81 |
| 4.0 | 0.002 | 0.664 | 0.004 | 0.018 | 0.197 | 0.006 | 0.000 | 0.031 | 320 | 3.96 |
| 4.2 | 0.002 | 0.652 | 0.004 | 0.023 | 0.198 | 0.005 | 0.000 | 0.037 | 330 | 4.31 |
| 4.4 | 0.002 | 0.676 | 0.005 | 0.029 | 0.200 | 0.005 | 0.000 | 0.043 | 340 | 4.75 |
| 4.6 | 0.002 | 0.680 | 0.007 | 0.032 | 0.190 | 0.005 | 0.000 | 0.048 | 343 | 5.1 |
| 4.8 | 0.002 | 0.653 | 0.009 | 0.033 | 0.179 | 0.005 | 0.000 | 0.050 | 335 | 5.26 |
| 5.0 | 0.003 | 0.592 | 0.011 | 0.032 | 0.168 | 0.004 | 0.001 | 0.048 | 320 | 5.25 |
| 5.2 | 0.003 | 0.512 | 0.014 | 0.030 | 0.153 | 0.004 | 0.000 | 0.048 | 300 | 5.19 |
| 5.4 | 0.003 | 0.472 | 0.017 | 0.030 | 0.145 | 0.004 | 0.000 | 0.048 | 272 | 4.99 |
| 5.6 | 0.003 | 0.348 | 0.019 | 0.024 | 0.111 | 0.003 | 0.000 | 0.039 | 236 | 4.76 |
| 5.8 | 0.002 | 0.253 | 0.019 | 0.019 | 0.081 | 0.002 | 0.000 | 0.036 | 222 | 5.59 |
| 6.0 | 0.001 | 0.194 | 0.017 | 0.015 | 0.059 | 0.002 | 0.000 | 0.076 | 285 | 9.5 |
| 6.2 | 0.001 | 0.213 | 0.021 | 0.013 | 0.077 | 0.002 | 0.000 | 0.232 | 446 | 17.2 |
| 6.4 | 0.002 | 0.264 | 0.028 | 0.012 | 0.096 | 0.001 | 0.000 | 0.400 | 636 | 25.9 |
| 6.6 | 0.002 | 0.307 | 0.035 | 0.012 | 0.103 | 0.001 | 0.000 | 0.512 | 751 | 31.2 |
| 6.8 | 0.002 | 0.271 | 0.030 | 0.008 | 0.098 | 0.001 | 0.000 | 0.496 | 721 | 30.2 |
| 7.0 | 0.001 | 0.207 | 0.026 | 0.005 | 0.079 | 0.000 | 0.000 | 0.353 | 553 | 23.1 |
| 7.2 | 0.001 | 0.121 | 0.018 | 0.002 | 0.046 | 0.000 | 0.000 | 0.170 | 325 | 13.4 |
| 7.4 | 0.000 | 0.029 | 0.005 | 0.000 | 0.011 | 0.000 | 0.000 | 0.032 | 135 | 5.51 |
| 7.6 | 0.000 | 0.002 | 0.000 | 0.000 | 0.001 | 0.000 | 0.000 | 0.002 | 36.8 | 1.48 |
| 19.4 | 0.000 | 0.000 | 0.000 | 0.000 | 0.000 | 0.000 | 0.011 | 0.000 | 114 | 7.88 |
| 19.6 | 0.001 | 0.000 | 0.000 | 0.000 | 0.000 | 0.000 | 0.181 | 0.000 | 312 | 21.5 |
| 19.8 | 0.003 | 0.000 | 0.000 | 0.000 | 0.000 | 0.000 | 0.550 | 0.000 | 467 | 32.3 |
| 20.0 | 0.002 | 0.000 | 0.000 | 0.000 | 0.000 | 0.000 | 0.322 | 0.000 | 384 | 26.6 |
| 20.2 | 0.000 | 0.000 | 0.000 | 0.000 | 0.000 | 0.000 | 0.036 | 0.000 | 173 | 12 |
| 20.4 | 0.000 | 0.000 | 0.000 | 0.000 | 0.000 | 0.000 | 0.001 | 0.000 | 42.9 | 2.96 |
| 22.6 | 0.001 | 0.000 | 0.000 | 0.000 | 0.000 | 0.000 | 0.000 | 0.000 | 64.4 | 1.37 |
| 22.8 | 0.047 | 0.000 | 0.000 | 0.001 | 0.001 | 0.000 | 0.000 | 0.000 | 274 | 5.81 |
| 23.0 | 0.411 | 0.000 | 0.002 | 0.006 | 0.006 | 0.002 | 0.001 | 0.000 | 678 | 14.4 |
| 23.2 | 0.896 | 0.001 | 0.004 | 0.013 | 0.013 | 0.004 | 0.001 | 0.000 | 1030 | 21.8 |
| 23.4 | 0.692 | 0.001 | 0.004 | 0.010 | 0.011 | 0.003 | 0.001 | 0.000 | 1090 | 23 |
| 23.6 | 0.537 | 0.000 | 0.003 | 0.009 | 0.009 | 0.003 | 0.000 | 0.000 | 1060 | 22.6 |
| 23.8 | 0.789 | 0.000 | 0.006 | 0.014 | 0.012 | 0.005 | 0.000 | 0.000 | 1150 | 24.4 |
| 24.0 | 0.868 | 0.000 | 0.010 | 0.015 | 0.011 | 0.005 | 0.001 | 0.000 | 1140 | 24.2 |
| 24.2 | 0.595 | 0.000 | 0.011 | 0.008 | 0.006 | 0.003 | 0.000 | 0.000 | 869 | 18.6 |
| 24.4 | 0.244 | 0.000 | 0.006 | 0.002 | 0.003 | 0.001 | 0.000 | 0.000 | 480 | 10.3 |
| 24.6 | 0.043 | 0.000 | 0.001 | 0.000 | 0.000 | 0.000 | 0.000 | 0.000 | 183 | 3.94 |
| 24.8 | 0.002 | 0.000 | 0.000 | 0.000 | 0.000 | 0.000 | 0.000 | 0.000 | 45.7 | 0.987 |

The peaks at 1.5 keV are below. A peak's place in LAK is the energy that has the same share of the electrons above it.

| Phase | Binding energy (eV) | In LAK (eV) | Height (b/eV per atom) | Made of |
| --- | --- | --- | --- | --- |
| CsCu2F5 | 1.5 ± 0.2 | 1.7 | 887 | Cu d 94% |
| CsCu2F5 | 4.6 ± 0.1 | 4.7 | 343 | Cu d 44%, F p 29%, Cs p 18% |
| CsCu2F5 | 6.7 ± 0.1 | 6.8 | 756 | Cs p 80%, Cu d 10% |
| CsCu2F5 | 19.8 ± 0.1 | 19.9 | 467 | Cs s 99% |
| CsCu2F5 | 23.9 ± 0.7 | 24.6 | 1170 | F s 98% |

### ZnF2, a competing phase

In r²SCAN, on a 9×6×6 mesh, the highest filled level is at 0.3372 eV. The settings and the last cycles are below, and then, as a sample of VASP's projections, those of the highest filled band at the first k-point. The atoms are 4 F, 2 Zn, in that order.

```
ENCUT = 500
ISMEAR = 0
SIGMA = 0.03
METAGGA = R2SCAN
LORBIT = 1
RWIGS = 0.85 1.22

       N       E                     dE             d eps       ncg     rms          rms(c)
DAV:   6    -0.457402593766E+02   -0.23617E-04   -0.10355E-05  4056   0.251E-01    0.748E-03
DAV:   7    -0.457402602528E+02   -0.87612E-06   -0.18388E-06  3312   0.442E-02
   1 F= -.45740260E+02 E0= -.45740260E+02  d E =-.626114E-11

band    26 # energy    0.33720228 # occ.  1.99999998
ion      s     py     pz     px    dxy    dyz    dz2    dxz  x2-y2    tot
    1  0.000  0.052  0.000  0.052  0.000  0.000  0.000  0.000  0.000  0.104
    2  0.000  0.052  0.000  0.052  0.000  0.000  0.000  0.000  0.000  0.104
    3  0.000  0.052  0.000  0.052  0.000  0.000  0.000  0.000  0.000  0.104
    4  0.000  0.052  0.000  0.052  0.000  0.000  0.000  0.000  0.000  0.104
    5  0.001  0.000  0.000  0.000  0.087  0.000  0.171  0.000  0.000  0.259
    6  0.001  0.000  0.000  0.000  0.087  0.000  0.171  0.000  0.000  0.259
tot    0.003  0.207  0.000  0.207  0.174  0.000  0.342  0.000  0.000  0.933
```

In LAK, on a 9×6×6 mesh, the highest filled level is at 0.4149 eV. The settings and the last cycles are below, and then, as a sample of VASP's projections, those of the highest filled band at the first k-point. The atoms are 4 F, 2 Zn, in that order.

```
ENCUT = 500
ISMEAR = 0
SIGMA = 0.03
METAGGA = LAK
LORBIT = 1
RWIGS = 0.85 1.22

       N       E                     dE             d eps       ncg     rms          rms(c)
DAV:   9     0.731665429406E+01    0.14820E-04   -0.52873E-06  2696   0.514E-02    0.167E-03
DAV:  10     0.731665582759E+01    0.15335E-05   -0.16305E-06  2600   0.271E-02
   1 F= 0.73166558E+01 E0= 0.73166558E+01  d E =-.107226E-36

band    26 # energy    0.41494078 # occ.  2.00000000
ion      s     py     pz     px    dxy    dyz    dz2    dxz  x2-y2    tot
    1  0.000  0.051  0.000  0.051  0.000  0.000  0.000  0.000  0.000  0.103
    2  0.000  0.051  0.000  0.051  0.000  0.000  0.000  0.000  0.000  0.103
    3  0.000  0.051  0.000  0.051  0.000  0.000  0.000  0.000  0.000  0.103
    4  0.000  0.051  0.000  0.051  0.000  0.000  0.000  0.000  0.000  0.103
    5  0.001  0.000  0.000  0.000  0.088  0.000  0.172  0.000  0.000  0.261
    6  0.001  0.000  0.000  0.000  0.088  0.000  0.172  0.000  0.000  0.261
tot    0.002  0.206  0.000  0.206  0.176  0.000  0.344  0.000  0.000  0.934
```

The filled states of r²SCAN, per eV and atom, summed from VASP's projections with a Gaussian of standard deviation 0.15 eV, and the two spectra in barns per eV and atom, are below. Rows with next to no filled states are left out.

| Binding energy (eV) | F s | F p | Zn s | Zn p | Zn d | At 1.5 keV | At 6 keV |
| --- | --- | --- | --- | --- | --- | --- | --- |
| -0.4 | 0.000 | 0.000 | 0.000 | 0.000 | 0.000 | 18.1 | 0.0907 |
| -0.2 | 0.000 | 0.017 | 0.000 | 0.000 | 0.017 | 78.9 | 0.396 |
| 0.0 | 0.000 | 0.143 | 0.000 | 0.000 | 0.143 | 210 | 1.06 |
| 0.2 | 0.001 | 0.336 | 0.001 | 0.002 | 0.335 | 368 | 1.87 |
| 0.4 | 0.002 | 0.430 | 0.001 | 0.003 | 0.428 | 468 | 2.41 |
| 0.6 | 0.002 | 0.403 | 0.001 | 0.005 | 0.406 | 467 | 2.46 |
| 0.8 | 0.003 | 0.281 | 0.002 | 0.005 | 0.294 | 418 | 2.27 |
| 1.0 | 0.004 | 0.246 | 0.003 | 0.006 | 0.267 | 421 | 2.37 |
| 1.2 | 0.005 | 0.416 | 0.004 | 0.008 | 0.377 | 524 | 2.94 |
| 1.4 | 0.004 | 0.877 | 0.004 | 0.007 | 0.516 | 668 | 3.67 |
| 1.6 | 0.004 | 1.196 | 0.004 | 0.007 | 0.609 | 744 | 4.03 |
| 1.8 | 0.004 | 0.904 | 0.003 | 0.007 | 0.497 | 721 | 3.92 |
| 2.0 | 0.005 | 0.692 | 0.003 | 0.009 | 0.479 | 687 | 3.8 |
| 2.2 | 0.006 | 0.529 | 0.005 | 0.013 | 0.544 | 710 | 3.98 |
| 2.4 | 0.004 | 0.365 | 0.006 | 0.015 | 0.572 | 834 | 4.63 |
| 2.6 | 0.002 | 0.298 | 0.007 | 0.017 | 0.852 | 1120 | 6.06 |
| 2.8 | 0.002 | 0.325 | 0.011 | 0.019 | 1.496 | 1440 | 7.64 |
| 3.0 | 0.002 | 0.317 | 0.010 | 0.016 | 1.482 | 1510 | 7.97 |
| 3.2 | 0.001 | 0.358 | 0.006 | 0.015 | 1.104 | 1350 | 7.13 |
| 3.4 | 0.001 | 0.504 | 0.006 | 0.022 | 0.969 | 1130 | 6.14 |
| 3.6 | 0.002 | 0.566 | 0.008 | 0.027 | 0.717 | 927 | 5.3 |
| 3.8 | 0.003 | 0.579 | 0.012 | 0.027 | 0.546 | 754 | 4.61 |
| 4.0 | 0.003 | 0.503 | 0.014 | 0.022 | 0.459 | 633 | 4.1 |
| 4.2 | 0.002 | 0.451 | 0.016 | 0.018 | 0.398 | 567 | 3.79 |
| 4.4 | 0.002 | 0.437 | 0.017 | 0.017 | 0.370 | 577 | 3.81 |
| 4.6 | 0.001 | 0.489 | 0.012 | 0.016 | 0.496 | 670 | 4.24 |
| 4.8 | 0.001 | 0.682 | 0.015 | 0.020 | 0.728 | 731 | 4.65 |
| 5.0 | 0.001 | 0.547 | 0.021 | 0.018 | 0.497 | 634 | 4.49 |
| 5.2 | 0.001 | 0.398 | 0.034 | 0.014 | 0.252 | 462 | 4.11 |
| 5.4 | 0.002 | 0.408 | 0.049 | 0.015 | 0.194 | 336 | 3.83 |
| 5.6 | 0.002 | 0.326 | 0.046 | 0.011 | 0.134 | 248 | 3.32 |
| 5.8 | 0.001 | 0.205 | 0.033 | 0.005 | 0.088 | 166 | 2.42 |
| 6.0 | 0.001 | 0.098 | 0.018 | 0.002 | 0.040 | 92.4 | 1.44 |
| 6.2 | 0.000 | 0.035 | 0.008 | 0.000 | 0.011 | 40.5 | 0.691 |
| 6.4 | 0.000 | 0.008 | 0.002 | 0.000 | 0.002 | 13.5 | 0.254 |
| 6.6 | 0.000 | 0.001 | 0.000 | 0.000 | 0.000 | 3.29 | 0.0672 |
| 21.8 | 0.001 | 0.000 | 0.000 | 0.000 | 0.000 | 116 | 2.44 |
| 22.0 | 0.069 | 0.000 | 0.000 | 0.000 | 0.001 | 525 | 11.1 |
| 22.2 | 0.787 | 0.000 | 0.001 | 0.006 | 0.009 | 1360 | 28.7 |
| 22.4 | 1.875 | 0.000 | 0.003 | 0.016 | 0.019 | 2080 | 44.1 |
| 22.6 | 1.495 | 0.000 | 0.008 | 0.015 | 0.010 | 2030 | 43.1 |
| 22.8 | 0.810 | 0.000 | 0.011 | 0.007 | 0.003 | 1370 | 29.3 |
| 23.0 | 0.333 | 0.000 | 0.007 | 0.002 | 0.001 | 697 | 15 |
| 23.2 | 0.083 | 0.000 | 0.002 | 0.000 | 0.000 | 269 | 5.8 |
| 23.4 | 0.008 | 0.000 | 0.000 | 0.000 | 0.000 | 74.8 | 1.62 |

The peaks at 1.5 keV are below. A peak's place in LAK is the energy that has the same share of the electrons above it.

| Phase | Binding energy (eV) | In LAK (eV) | Height (b/eV per atom) | Made of |
| --- | --- | --- | --- | --- |
| ZnF2 | 2.9 ± <0.1 | 2.9 | 1520 | Zn d 95% |
| ZnF2 | 4.8 ± <0.1 | 4.8 | 731 | Zn d 84%, F p 12% |
| ZnF2 | 22.5 ± 0.6 | 23.1 | 2160 | F s 99% |

### Cu, a competing phase

In r²SCAN, on a 18×18×18 mesh, the Fermi level is at 5.5950 eV. The settings and the last cycles are below, and then, as a sample of VASP's projections, those of the highest filled band at the first k-point. The atoms are 1 Cu, in that order.

```
ENCUT = 500
ISMEAR = 0
SIGMA = 0.1
METAGGA = R2SCAN
LORBIT = 1
RWIGS = 1.32

       N       E                     dE             d eps       ncg     rms          rms(c)
DAV:   6    -0.108627032731E+02   -0.37436E-05   -0.41282E-05  6180   0.740E-02    0.270E-03
DAV:   7    -0.108627035089E+02   -0.23582E-06   -0.49314E-07  4000   0.890E-03
   1 F= -.10862704E+02 E0= -.10861914E+02  d E =-.157971E-02

band     6 # energy    3.25963702 # occ.  2.00000000
ion      s     py     pz     px    dxy    dyz    dz2    dxz  x2-y2  fy3x2   fxyz   fyz2    fz3   fxz2   fzx2    fx3    tot
    1  0.000  0.000  0.000  0.000  0.000  0.000  0.000  0.000  0.985  0.000  0.000  0.000  0.000  0.000  0.000  0.000  0.985
```

In LAK, on a 18×18×18 mesh, the Fermi level is at 6.0585 eV. The settings and the last cycles are below, and then, as a sample of VASP's projections, those of the highest filled band at the first k-point. The atoms are 1 Cu, in that order.

```
ENCUT = 500
ISMEAR = 0
SIGMA = 0.1
METAGGA = LAK
LORBIT = 1
RWIGS = 1.32

       N       E                     dE             d eps       ncg     rms          rms(c)
DAV:   9     0.114092402642E+02    0.53874E-05   -0.49667E-07  2905   0.930E-03    0.500E-04
DAV:  10     0.114092402618E+02   -0.23604E-08   -0.73793E-08  2775   0.429E-03
   1 F= 0.11409240E+02 E0= 0.11410015E+02  d E =-.154928E-02

band     6 # energy    3.70231202 # occ.  2.00000000
ion      s     py     pz     px    dxy    dyz    dz2    dxz  x2-y2  fy3x2   fxyz   fyz2    fz3   fxz2   fzx2    fx3    tot
    1  0.000  0.000  0.000  0.000  0.000  0.000  0.000  0.000  0.985  0.000  0.000  0.000  0.000  0.000  0.000  0.000  0.985
```

The filled states of r²SCAN, per eV and atom, summed from VASP's projections with a Gaussian of standard deviation 0.15 eV, and the two spectra in barns per eV and atom, are below. Rows with next to no filled states are left out.

| Binding energy (eV) | Cu s | Cu p | Cu d | Cu f | At 1.5 keV | At 6 keV |
| --- | --- | --- | --- | --- | --- | --- |
| -0.4 | 0.000 | 0.001 | 0.001 | 0.000 | 14.9 | 0.205 |
| -0.2 | 0.004 | 0.009 | 0.019 | 0.000 | 53.5 | 0.726 |
| 0.0 | 0.019 | 0.040 | 0.103 | 0.001 | 119 | 1.59 |
| 0.2 | 0.035 | 0.060 | 0.192 | 0.001 | 174 | 2.3 |
| 0.4 | 0.028 | 0.058 | 0.166 | 0.001 | 192 | 2.47 |
| 0.6 | 0.023 | 0.054 | 0.149 | 0.001 | 202 | 2.44 |
| 0.8 | 0.028 | 0.053 | 0.235 | 0.001 | 232 | 2.53 |
| 1.0 | 0.028 | 0.042 | 0.274 | 0.001 | 286 | 2.67 |
| 1.2 | 0.020 | 0.033 | 0.255 | 0.001 | 485 | 3.4 |
| 1.4 | 0.022 | 0.032 | 0.834 | 0.001 | 1050 | 5.81 |
| 1.6 | 0.017 | 0.025 | 2.567 | 0.003 | 1880 | 9.46 |
| 1.8 | 0.011 | 0.024 | 3.670 | 0.006 | 2470 | 12 |
| 2.0 | 0.011 | 0.031 | 3.140 | 0.008 | 2570 | 12.4 |
| 2.2 | 0.012 | 0.042 | 2.909 | 0.010 | 2460 | 12.1 |
| 2.4 | 0.012 | 0.052 | 2.998 | 0.011 | 2360 | 11.8 |
| 2.6 | 0.013 | 0.068 | 2.666 | 0.010 | 2280 | 11.6 |
| 2.8 | 0.016 | 0.078 | 2.562 | 0.010 | 2300 | 12 |
| 3.0 | 0.021 | 0.100 | 3.102 | 0.010 | 2450 | 13 |
| 3.2 | 0.028 | 0.132 | 3.177 | 0.011 | 2480 | 13.4 |
| 3.4 | 0.025 | 0.140 | 2.745 | 0.012 | 2290 | 12.6 |
| 3.6 | 0.017 | 0.129 | 2.333 | 0.011 | 1980 | 10.9 |
| 3.8 | 0.009 | 0.106 | 1.917 | 0.009 | 1690 | 9.26 |
| 4.0 | 0.007 | 0.093 | 1.678 | 0.007 | 1510 | 8.35 |
| 4.2 | 0.016 | 0.096 | 1.689 | 0.006 | 1440 | 8.39 |
| 4.4 | 0.041 | 0.093 | 1.731 | 0.005 | 1390 | 8.86 |
| 4.6 | 0.071 | 0.080 | 1.500 | 0.004 | 1240 | 9.09 |
| 4.8 | 0.098 | 0.070 | 1.057 | 0.003 | 1020 | 9.02 |
| 5.0 | 0.129 | 0.076 | 0.810 | 0.002 | 817 | 8.85 |
| 5.2 | 0.136 | 0.065 | 0.638 | 0.001 | 645 | 8.42 |
| 5.4 | 0.132 | 0.059 | 0.406 | 0.001 | 483 | 7.65 |
| 5.6 | 0.133 | 0.062 | 0.232 | 0.001 | 340 | 6.62 |
| 5.8 | 0.101 | 0.048 | 0.120 | 0.000 | 231 | 5.45 |
| 6.0 | 0.082 | 0.037 | 0.067 | 0.000 | 167 | 4.63 |
| 6.2 | 0.093 | 0.040 | 0.054 | 0.000 | 139 | 4.39 |
| 6.4 | 0.098 | 0.040 | 0.041 | 0.000 | 122 | 4.18 |
| 6.6 | 0.076 | 0.029 | 0.026 | 0.000 | 103 | 3.72 |
| 6.8 | 0.064 | 0.022 | 0.017 | 0.000 | 88.8 | 3.41 |
| 7.0 | 0.082 | 0.027 | 0.016 | 0.000 | 85.2 | 3.43 |
| 7.2 | 0.079 | 0.024 | 0.012 | 0.000 | 80.6 | 3.36 |
| 7.4 | 0.068 | 0.019 | 0.008 | 0.000 | 70.8 | 3.04 |
| 7.6 | 0.055 | 0.014 | 0.005 | 0.000 | 63.2 | 2.8 |
| 7.8 | 0.067 | 0.015 | 0.005 | 0.000 | 61.4 | 2.79 |
| 8.0 | 0.071 | 0.015 | 0.004 | 0.000 | 58.7 | 2.72 |
| 8.2 | 0.051 | 0.010 | 0.002 | 0.000 | 51.8 | 2.45 |
| 8.4 | 0.050 | 0.008 | 0.001 | 0.000 | 47.2 | 2.28 |
| 8.6 | 0.059 | 0.008 | 0.001 | 0.000 | 45.2 | 2.21 |
| 8.8 | 0.047 | 0.006 | 0.001 | 0.000 | 40.8 | 2.03 |
| 9.0 | 0.040 | 0.004 | 0.000 | 0.000 | 36 | 1.81 |
| 9.2 | 0.044 | 0.004 | 0.000 | 0.000 | 32.2 | 1.64 |
| 9.4 | 0.033 | 0.002 | 0.000 | 0.000 | 27.5 | 1.42 |
| 9.6 | 0.029 | 0.001 | 0.000 | 0.000 | 21.8 | 1.14 |
| 9.8 | 0.021 | 0.001 | 0.000 | 0.000 | 15.2 | 0.799 |
| 10.0 | 0.009 | 0.000 | 0.000 | 0.000 | 8.38 | 0.443 |

The peaks at 1.5 keV are below. A peak's place in LAK is the energy that has the same share of the electrons above it.

| Phase | Binding energy (eV) | In LAK (eV) | Height (b/eV per atom) | Made of |
| --- | --- | --- | --- | --- |
| Cu | 1.9 ± <0.1 | 1.9 | 2570 | Cu d 99% |
| Cu | 3.1 ± <0.1 | 3.1 | 2490 | Cu d 96% |

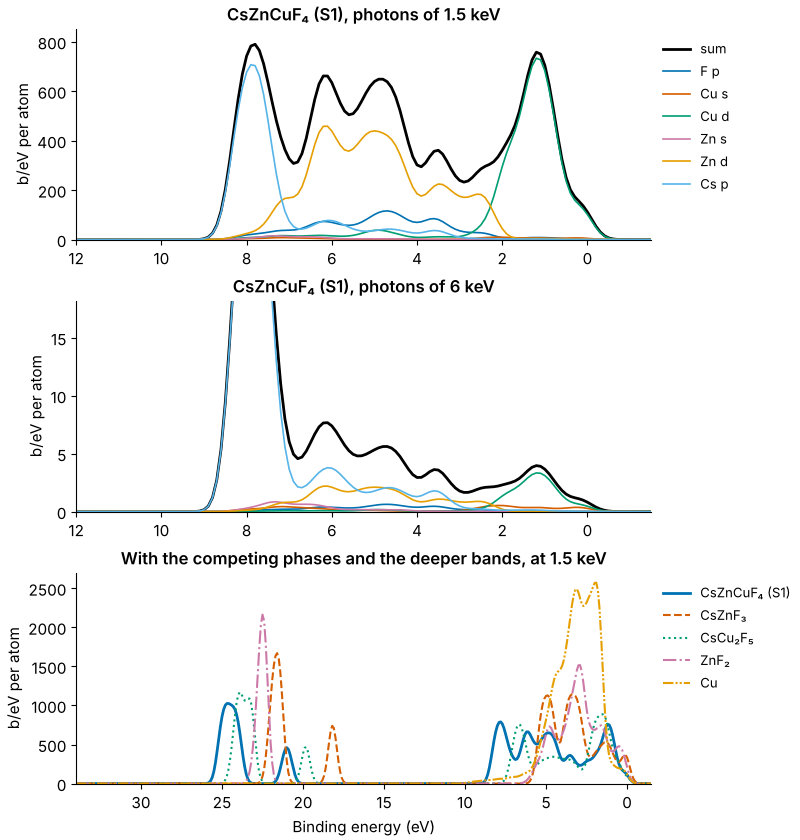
The valence photoemission of CsZnCuF4 (S1) in r²SCAN without spin–orbit coupling, by orbital at two photon energies, and beside its competing phases. Each crystal's energies are counted from its own valence top, or Fermi level if it has no gap, and lines are drawn 0.6 eV wide. The first two panels are scaled to the upper band, so a deeper peak may run off them.


Each is the whole time from the start to the converged result. Like runs can differ several times over from one machine to another.

```
```

## X-ray absorption at the K edges of CsZnCuF4, polymorph S1

At a K edge an X-ray lifts a 1s electron into the empty states that have p character at the same atom. The edge's place follows the atom's charge, and its shape the neighbours' arrangement, so it is a fingerprint of the site that needs no long-range order. An electron-loss spectrum at small angles has the same shape.

The hole pulls those states down, so it is put in. For each absorbing site a supercell is converged in r²SCAN at a cutoff of 450 eV, with the atoms held and one electron taken from that atom's 1s shell. With that density held, many more bands are found on a mesh at least as fine, and VASP sums the dipole transitions into the imaginary permittivity ε₂. It prints that multiplied by the factor CH_AMPLIFICATION, and the cross-section is σ = ωε₂V/c, with V the supercell's volume.

A transition's energy is the cost of making the hole, plus the empty level's own energy, which in a metal is counted from the Fermi level. That holds a constant of the absorber's PAW file, so only differences between crystals have meaning. The absorbing atom can have a fuller PAW file than the others, with its hole or without, so one supercell's energy and count of electrons can differ from one absorbing element to the next. The holes are made on sites that are picked to differ in the ground state's core levels and in neighbours, and each stands for the sites that are most like it in both. Quadrupole transitions, spin–orbit coupling, vibrations, multiplets and the hole's lifetime are left out.

Polymorph S1 has the space group P-1 and 28 atoms in its cell. Taken as metals: Cu. Within 0.1 Å S1 has the symmetry P21/m, so small splittings between sites which that makes alike may be left over from the relaxation.

Spins in CsCu2F5 are parallel (ferromagnetic), as relaxed, which need not be the lowest order. No phase here has a Hubbard U.

For reference, CsZnF3, CsCu2F5, ZnF2 and Cu are relaxed in the same way and put through the same calculation. They made up the lowest mixture of competing phases at 0 K in the learned potential of the structure search. DFT may favour another mixture, so a sample that split could hold other phases, with other spectra.

### CsZnCuF4, polymorph S1

Within 0.02 Å its space group is P-1, and its cell of 28 atoms has these vectors in Å, which fix x, y and z: a₁ = (6.1881, 0.0153, 0.0060); a₂ = (-0.0112, 7.2429, -0.1047); a₃ = (0.0034, -0.5237, 10.0576). Each atom's number in VASP's tables for this cell (a supercell has its own), its site and its fractional coordinates are:

(This output is printed above, under “Field gradients at the nuclei of CsZnCuF4, polymorph S1”.)

(This table is printed above, under “NMR shieldings of CsZnCuF4, polymorph S1”.)

Its holes are made in a supercell of 56 atoms, in which a hole's images lie at least 9.5 Å away. The electron leaves the cell, whose charge a uniform background cancels.

With this electronic permittivity, from r²SCAN for independent particles, the images' energy is 0.738 eV.

(This output is printed above, under “Core-level photoemission of CsZnCuF4, polymorph S1”.)

A hole in F1's 1s shell, on a 3×3×2 mesh. The settings with the hole are below, and then the last cycles without it and with it.

(This output is printed above, under “Core-level photoemission of CsZnCuF4, polymorph S1”.)

The transitions use 752 bands on a 3×3×3 mesh, and are amplified 20000 times. These are VASP's rows round the strongest, with the energy in eV on its own scale and ε₂ along xx, yy and zz, cut of the off-diagonal columns, which aren't used:

```
    666.066704283023      0.000681331975      0.558335061654      0.062611092004
    666.089991069224      0.001921333466      0.939956832997      0.098507327678
    666.113277855425      0.003688700159      1.527686831135      0.153762573352
    666.136564641626      0.005004144370      2.059487554679      0.202036399958
    666.159851427827      0.005265995517      2.337423740998      0.221720003800
    666.183138214027      0.005057349454      2.533894104576      0.229519107131
    666.206425000228      0.004805337781      2.656986636782      0.232014076845
    666.229711786429      0.003966792193      2.303129692904      0.197629810213
    666.252998572630      0.002427803918      1.440697854673      0.122789178681
    666.276285358831      0.001018662583      0.612372730905      0.052047151677
    666.299572145032      0.000284631465      0.173066455978      0.014688868321
    666.322858931233      0.000052388399      0.032255509600      0.002735223098
    666.346145717433      0.000006320373      0.003949356833      0.000334672094
```

In the strongest row the mean of xx, yy and zz is 0.965, so before any further broadening σ = 666.2 eV × (0.965/20000) × 901 Å³/(ħc = 1973.3 eV Å) = 1.47 Mb, as 1 Å² is 100 Mb. The table's scale differs from the bands' by a constant, and on theirs that row is at 2.82 eV.

With the PAW file's arbitrary constant, the hole changes the energy by (-763.370) − (-586.276) = -177.094 eV, and the lowest empty level is at 2.626 eV. So on the scale with that constant, which isn't the photon's energy, the transitions begin at -174.468 eV. This site stands for F1, F3.

A hole in F4's 1s shell, on a 3×3×2 mesh. The settings with the hole are below, and then the last cycles without it and with it.

(This output is printed above, under “Core-level photoemission of CsZnCuF4, polymorph S1”.)

The transitions use 752 bands on a 3×3×3 mesh, and are amplified 20000 times. These are VASP's rows round the strongest, with the energy in eV on its own scale and ε₂ along xx, yy and zz, cut of the off-diagonal columns, which aren't used:

```
    668.843699213701      0.141544649669      0.131640428719      0.352077166980
    668.866965263354      0.221976849971      0.194686941119      0.535048675821
    668.890231313007      0.368159021798      0.278058115031      0.830644624941
    668.913497362660      0.585246488806      0.374176461537      1.231768805598
    668.936763412314      0.835498541345      0.490876104662      1.718349815671
    668.960029461967      1.041232842028      0.622539225981      2.209700870663
    668.983295511620      1.134260964308      0.708874640577      2.525682134847
    669.006561561274      1.106748717174      0.687525992468      2.509700475890
    669.029827610927      0.986256140158      0.568651347398      2.155925831632
    669.053093660580      0.812232164383      0.423433075739      1.622755946684
    669.076359710233      0.627443152804      0.309502859971      1.111005143604
    669.099625759887      0.441799675096      0.222805413227      0.699943408252
    669.122891809540      0.258868610715      0.140795575612      0.379118113139
```

In the strongest row the mean of xx, yy and zz is 1.46, so before any further broadening σ = 669.0 eV × (1.46/20000) × 901 Å³/(ħc = 1973.3 eV Å) = 2.22 Mb, as 1 Å² is 100 Mb. The table's scale differs from the bands' by a constant, and on theirs that row is at 5.60 eV.

With the PAW file's arbitrary constant, the hole changes the energy by (-763.659) − (-586.275) = -177.384 eV, and the lowest empty level is at 3.073 eV. So on the scale with that constant, which isn't the photon's energy, the transitions begin at -174.312 eV. This site stands for F4, F5, F6.

A hole in F7's 1s shell, on a 3×3×2 mesh. The settings with the hole are below, and then the last cycles without it and with it.

(This output is printed above, under “Core-level photoemission of CsZnCuF4, polymorph S1”.)

The transitions use 752 bands on a 3×3×3 mesh, and are amplified 20000 times. These are VASP's rows round the strongest, with the energy in eV on its own scale and ε₂ along xx, yy and zz, cut of the off-diagonal columns, which aren't used:

```
    665.722462538812      0.001206494122      0.276965420596      0.053424850137
    665.745774756244      0.002231886541      0.550641051707      0.107154269519
    665.769086973676      0.003676044738      0.989172020255      0.193887893355
    665.792399191108      0.005835515712      1.685191610236      0.331736122439
    665.815711408540      0.008491107813      2.538978262025      0.501069069618
    665.839023625973      0.010615912237      3.201799364117      0.632962886052
    665.862335843405      0.011433876962      3.471950644193      0.686822716792
    665.885648060837      0.010540986426      3.296968517021      0.651889849939
    665.908960278269      0.007734523386      2.555052457390      0.504740742567
    665.932272495701      0.004144844017      1.464202875963      0.289034201361
    665.955584713133      0.001537766249      0.582651306125      0.114960399127
    665.978896930565      0.000385430484      0.156421760713      0.030854146780
    666.002209147998      0.000064617412      0.027990453854      0.005520293953
```

In the strongest row the mean of xx, yy and zz is 1.39, so before any further broadening σ = 665.9 eV × (1.39/20000) × 901 Å³/(ħc = 1973.3 eV Å) = 2.11 Mb, as 1 Å² is 100 Mb. The table's scale differs from the bands' by a constant, and on theirs that row is at 2.48 eV.

With the PAW file's arbitrary constant, the hole changes the energy by (-763.089) − (-586.276) = -176.813 eV, and the lowest empty level is at 2.361 eV. So on the scale with that constant, which isn't the photon's energy, the transitions begin at -174.452 eV. This site stands for F2, F7.

A hole in F8's 1s shell, on a 3×3×2 mesh. The settings with the hole are below, and then the last cycles without it and with it.

(This output is printed above, under “Core-level photoemission of CsZnCuF4, polymorph S1”.)

The transitions use 752 bands on a 3×3×3 mesh, and are amplified 20000 times. These are VASP's rows round the strongest, with the energy in eV on its own scale and ε₂ along xx, yy and zz, cut of the off-diagonal columns, which aren't used:

```
    669.225677134014      0.744316962550      0.239471938806      0.578806968743
    669.248826911805      0.822504391152      0.245629726129      0.587782809834
    669.271976689595      0.907026073267      0.195794888383      0.446471478047
    669.295126467385      1.284760255535      0.130833441232      0.288850566435
    669.318276245176      1.813188966564      0.106854165559      0.250976454267
    669.341426022966      2.010097385910      0.167254804137      0.412421940753
    669.364575800756      1.757352112063      0.305015822118      0.717543335510
    669.387725578547      1.338765567818      0.442862603638      0.952168238980
    669.410875356337      0.939280838440      0.488028817008      0.924509129225
    669.434025134127      0.592400900977      0.425201071310      0.686024772274
    669.457174911918      0.354477459000      0.322015980045      0.468554484608
    669.480324689708      0.256633724022      0.242607794467      0.393890604179
    669.503474467499      0.230021822759      0.201006938147      0.367913297540
```

In the strongest row the mean of xx, yy and zz is 0.927, so before any further broadening σ = 669.4 eV × (0.927/20000) × 901 Å³/(ħc = 1973.3 eV Å) = 1.42 Mb, as 1 Å² is 100 Mb. The table's scale differs from the bands' by a constant, and on theirs that row is at 5.98 eV.

With the PAW file's arbitrary constant, the hole changes the energy by (-764.089) − (-586.282) = -177.807 eV, and the lowest empty level is at 3.111 eV. So on the scale with that constant, which isn't the photon's energy, the transitions begin at -174.696 eV. This site stands for F8.

A hole in Cu1's 1s shell, on a 3×3×2 mesh. The settings with the hole are below, and then the last cycles without it and with it.

```
ENCUT = 450
LREAL = Auto
NBANDS = 249
ISMEAR = 0
SIGMA = 0.03
METAGGA = R2SCAN
ICORELEVEL = 2
CLNT = 2
CLN = 1
CLL = 0
CLZ = 1
NELECT = 480.0

       N       E                     dE             d eps       ncg     rms          rms(c)
DAV:   8    -0.586362650552E+03   -0.89418E-04   -0.18093E-03  7382   0.186E-01    0.427E-02
DAV:   9    -0.586362681940E+03   -0.31388E-04   -0.13159E-04  3454   0.755E-02
   1 F= -.58636268E+03 E0= -.58636268E+03  d E =-.527744E-11
the core state eigenenergies are
  33-  1s  -8907.7579  2s  -1078.1114  2p   -933.7645  3s   -118.2852  3p    -74.9147

       N       E                     dE             d eps       ncg     rms          rms(c)
DAV:  15    -0.643162374726E+03   -0.13033E-03   -0.19587E-03  5622   0.211E-01    0.110E-01
DAV:  16    -0.643162371344E+03    0.33819E-05   -0.50812E-04  6192   0.144E-01
   1 F= -.64316237E+03 E0= -.64316237E+03  d E =-.518402E-26
```

The transitions use 752 bands on a 3×3×3 mesh, and are amplified 3e+06 times. These are VASP's rows round the strongest, with the energy in eV on its own scale and ε₂ along xx, yy and zz, cut of the off-diagonal columns, which aren't used:

```
   8853.274752546886      0.004682604965      0.000926766766      0.001780137055
   8853.299042673530      0.033969472578      0.006576694218      0.012583065049
   8853.323332800177      0.163111270410      0.030359117374      0.057712715563
   8853.347622926824      0.537072240224      0.093513060081      0.175925414455
   8853.371913053470      1.264079249757      0.199529757075      0.369610511778
   8853.396203180115      2.182963273220      0.306984925337      0.557993516757
   8853.420493306761      2.751421090399      0.348983182386      0.624645456456
   8853.444783433408      2.517604490659      0.299119305018      0.538491639454
   8853.469073560054      1.876446969480      0.217725896368      0.417889358168
   8853.493363686701      1.630145580377      0.179585898258      0.383609581816
   8853.517653813346      1.758717444786      0.170116258766      0.380972656708
   8853.541943939992      1.588581232175      0.134670124013      0.301212911509
   8853.566234066639      0.975056729512      0.079579833636      0.178363380092
```

In the strongest row the mean of xx, yy and zz is 1.24, so before any further broadening σ = 8853.4 eV × (1.24/3e+06) × 901 Å³/(ħc = 1973.3 eV Å) = 0.167 Mb, as 1 Å² is 100 Mb. The table's scale differs from the bands' by a constant, and on theirs that row is at 2.98 eV.

With the PAW file's arbitrary constant, the hole changes the energy by (-643.162) − (-586.363) = -56.800 eV, and the lowest empty level is at 1.738 eV. So on the scale with that constant, which isn't the photon's energy, the transitions begin at -55.062 eV. This site stands for Cu1.

A hole in Cu2's 1s shell, on a 3×3×2 mesh. The settings with the hole are below, and then the last cycles without it and with it.

```
ENCUT = 450
LREAL = Auto
NBANDS = 249
ISMEAR = 0
SIGMA = 0.03
METAGGA = R2SCAN
ICORELEVEL = 2
CLNT = 2
CLN = 1
CLL = 0
CLZ = 1
NELECT = 480.0

       N       E                     dE             d eps       ncg     rms          rms(c)
DAV:   8    -0.586362195610E+03   -0.10743E-03   -0.17340E-03  8312   0.228E-01    0.458E-02
DAV:   9    -0.586362239995E+03   -0.44385E-04   -0.16526E-04  3344   0.131E-01
   1 F= -.58636224E+03 E0= -.58636224E+03  d E =-.895603E-12
the core state eigenenergies are
  33-  1s  -8907.7570  2s  -1078.1106  2p   -933.7637  3s   -118.2866  3p    -74.9163

       N       E                     dE             d eps       ncg     rms          rms(c)
DAV:  15    -0.643157910624E+03   -0.13611E-03   -0.22156E-03  5928   0.237E-01    0.119E-01
DAV:  16    -0.643157891566E+03    0.19058E-04   -0.40690E-04  5496   0.128E-01
   1 F= -.64315789E+03 E0= -.64315789E+03  d E =-.447908E-26
```

The transitions use 752 bands on a 3×3×3 mesh, and are amplified 3e+06 times. These are VASP's rows round the strongest, with the energy in eV on its own scale and ε₂ along xx, yy and zz, cut of the off-diagonal columns, which aren't used:

```
   8853.274391089177      0.004081127913      0.000803800989      0.001482064886
   8853.298687188066      0.030556149522      0.005885957311      0.010800771015
   8853.322983286957      0.151246738172      0.028008147390      0.050990240012
   8853.347279385847      0.512032433626      0.088749353948      0.159503489274
   8853.371575484736      1.233564167982      0.194068382346      0.342106394006
   8853.395871583627      2.169007545980      0.304319926940      0.523620052302
   8853.420167682516      2.771986796877      0.350523596232      0.590364365684
   8853.444463781407      2.562971114240      0.302415727386      0.509490208965
   8853.468759880298      1.916683861483      0.219082727183      0.392569026812
   8853.493055979186      1.656660629422      0.178728565259      0.357751230313
   8853.517352078077      1.786741644301      0.169755655723      0.356392923730
   8853.541648176966      1.619403494381      0.135514222633      0.282868777457
   8853.565944275857      0.995885682930      0.079619580339      0.166600170447
```

In the strongest row the mean of xx, yy and zz is 1.24, so before any further broadening σ = 8853.4 eV × (1.24/3e+06) × 901 Å³/(ħc = 1973.3 eV Å) = 0.167 Mb, as 1 Å² is 100 Mb. The table's scale differs from the bands' by a constant, and on theirs that row is at 2.98 eV.

With the PAW file's arbitrary constant, the hole changes the energy by (-643.158) − (-586.362) = -56.796 eV, and the lowest empty level is at 1.738 eV. So on the scale with that constant, which isn't the photon's energy, the transitions begin at -55.058 eV. This site stands for Cu2.

A hole in Cu3's 1s shell, on a 3×3×2 mesh. The settings with the hole are below, and then the last cycles without it and with it.

```
ENCUT = 450
LREAL = Auto
NBANDS = 249
ISMEAR = 0
SIGMA = 0.03
METAGGA = R2SCAN
ICORELEVEL = 2
CLNT = 2
CLN = 1
CLL = 0
CLZ = 1
NELECT = 480.0

       N       E                     dE             d eps       ncg     rms          rms(c)
DAV:   9    -0.586355810710E+03   -0.10737E-03   -0.88891E-04  6512   0.166E-01    0.310E-02
DAV:  10    -0.586355850507E+03   -0.39797E-04   -0.10207E-04  3168   0.104E-01
   1 F= -.58635585E+03 E0= -.58635585E+03  d E =-.100578E-26
the core state eigenenergies are
  33-  1s  -8907.0858  2s  -1077.4213  2p   -933.0742  3s   -117.6867  3p    -74.3242

       N       E                     dE             d eps       ncg     rms          rms(c)
DAV:  15    -0.643597076375E+03    0.11247E-05   -0.94309E-04  5894   0.128E-01    0.112E-01
DAV:  16    -0.643597097782E+03   -0.21408E-04   -0.10342E-04  2992   0.161E-01
   1 F= -.64359710E+03 E0= -.64359710E+03  d E =-.424151E-23
```

The transitions use 752 bands on a 3×3×3 mesh, and are amplified 3e+06 times. These are VASP's rows round the strongest, with the energy in eV on its own scale and ε₂ along xx, yy and zz, cut of the off-diagonal columns, which aren't used:

```
   8854.355008033222      0.416969921473      0.004574579691      0.009657764025
   8854.379294492113      0.396080779393      0.003371366438      0.015644993067
   8854.403580951004      0.834676359725      0.006373906805      0.033387248717
   8854.427867409895      1.595991425150      0.011127033975      0.053565107655
   8854.452153868786      2.546417131251      0.014537359506      0.063660569227
   8854.476440327677      3.372040836856      0.014067664906      0.057805559384
   8854.500726786568      3.491907644783      0.011124122123      0.045376640923
   8854.525013245458      2.638607298505      0.010537279229      0.045437348657
   8854.549299704349      1.383098215210      0.013670698370      0.061528659087
   8854.573586163240      0.492066634744      0.016827183306      0.076912783011
   8854.597872622131      0.125841429421      0.019013369914      0.087135849965
   8854.622159081022      0.034480118933      0.023970318485      0.108673967341
   8854.646445539913      0.020653747593      0.031176962501      0.140027990996
```

In the strongest row the mean of xx, yy and zz is 1.18, so before any further broadening σ = 8854.5 eV × (1.18/3e+06) × 901 Å³/(ħc = 1973.3 eV Å) = 0.159 Mb, as 1 Å² is 100 Mb. The table's scale differs from the bands' by a constant, and on theirs that row is at 4.06 eV.

With the PAW file's arbitrary constant, the hole changes the energy by (-643.597) − (-586.356) = -57.241 eV, and the lowest empty level is at 1.853 eV. So on the scale with that constant, which isn't the photon's energy, the transitions begin at -55.389 eV. This site stands for Cu3.

A hole in Zn1's 1s shell, on a 3×3×2 mesh. The settings with the hole are below, and then the last cycles without it and with it.

```
ENCUT = 450
LREAL = Auto
NBANDS = 249
ISMEAR = 0
SIGMA = 0.03
METAGGA = R2SCAN
ICORELEVEL = 2
CLNT = 3
CLN = 1
CLL = 0
CLZ = 1
NELECT = 480.0

       N       E                     dE             d eps       ncg     rms          rms(c)
DAV:   9    -0.586345868367E+03   -0.13266E-03   -0.11343E-03  6542   0.204E-01    0.357E-02
DAV:  10    -0.586345900230E+03   -0.31863E-04   -0.37673E-04  4824   0.150E-01
   1 F= -.58634590E+03 E0= -.58634590E+03  d E =-.857866E-18
the core state eigenenergies are
  41-  1s  -9581.4756  2s  -1171.5043  2p  -1018.4191  3s   -130.7769  3p    -84.2013

       N       E                     dE             d eps       ncg     rms          rms(c)
DAV:  13    -0.683020927462E+03    0.13149E-03   -0.11410E-03  6320   0.209E-01    0.602E-02
DAV:  14    -0.683020940237E+03   -0.12775E-04   -0.42006E-04  4568   0.169E-01
   1 F= -.68302094E+03 E0= -.68302094E+03  d E =-.641957E-26
```

The transitions use 752 bands on a 3×3×3 mesh, and are amplified 4e+06 times. These are VASP's rows round the strongest, with the energy in eV on its own scale and ε₂ along xx, yy and zz, cut of the off-diagonal columns, which aren't used:

```
   9534.669111817531      1.527596613280      0.911563648928      1.068757905460
   9534.693445917006      1.206901223543      0.835603508169      0.816337234507
   9534.717780016481      1.283880275931      0.890560587769      0.559397677987
   9534.742114115956      1.723422818342      1.224358068958      0.468455622506
   9534.766448215431      2.167435614483      1.810688956251      0.515279754190
   9534.790782314905      2.325817405370      2.421650700577      0.571748780213
   9534.815116414380      2.188904504750      2.707851658951      0.582533769772
   9534.839450513855      1.862708001170      2.476294100587      0.550546326012
   9534.863784613330      1.468347734426      1.880726607207      0.481471568886
   9534.888118712804      1.209488236427      1.294091993099      0.406200849147
   9534.912452812279      1.211975344539      1.002324229079      0.376083845542
   9534.936786911754      1.353302206118      1.002416928500      0.415582632727
   9534.961121011229      1.434420054382      1.126039134549      0.510031745217
```

In the strongest row the mean of xx, yy and zz is 1.83, so before any further broadening σ = 9534.8 eV × (1.83/4e+06) × 901 Å³/(ħc = 1973.3 eV Å) = 0.199 Mb, as 1 Å² is 100 Mb. The table's scale differs from the bands' by a constant, and on theirs that row is at 9.87 eV.

With the PAW file's arbitrary constant, the hole changes the energy by (-683.021) − (-586.346) = -96.675 eV, and the lowest empty level is at 3.046 eV. So on the scale with that constant, which isn't the photon's energy, the transitions begin at -93.629 eV. This site stands for Zn1.

A hole in Zn2's 1s shell, on a 3×3×2 mesh. The settings with the hole are below, and then the last cycles without it and with it.

```
ENCUT = 450
LREAL = Auto
NBANDS = 249
ISMEAR = 0
SIGMA = 0.03
METAGGA = R2SCAN
ICORELEVEL = 2
CLNT = 3
CLN = 1
CLL = 0
CLZ = 1
NELECT = 480.0

       N       E                     dE             d eps       ncg     rms          rms(c)
DAV:   9    -0.586345959831E+03   -0.12998E-03   -0.12989E-03  7416   0.164E-01    0.280E-02
DAV:  10    -0.586345990863E+03   -0.31033E-04   -0.20037E-04  3768   0.121E-01
   1 F= -.58634599E+03 E0= -.58634599E+03  d E =-.447007E-17
the core state eigenenergies are
  41-  1s  -9581.4786  2s  -1171.5071  2p  -1018.4219  3s   -130.7795  3p    -84.2038

       N       E                     dE             d eps       ncg     rms          rms(c)
DAV:  14    -0.683017009262E+03    0.14060E-04   -0.57267E-04  6384   0.190E-01    0.296E-02
DAV:  15    -0.683017005436E+03    0.38261E-05   -0.14453E-04  3374   0.731E-02
   1 F= -.68301701E+03 E0= -.68301701E+03  d E =-.916608E-11
```

The transitions use 752 bands on a 3×3×3 mesh, and are amplified 4e+06 times. These are VASP's rows round the strongest, with the energy in eV on its own scale and ε₂ along xx, yy and zz, cut of the off-diagonal columns, which aren't used:

```
   9534.670074221809      1.514060570473      0.927579270906      1.074273384039
   9534.694408961039      1.169032259401      0.833636256210      0.850287680264
   9534.718743700267      1.263442314088      0.898634802122      0.591637196719
   9534.743078439495      1.743078187375      1.268705123536      0.484196629584
   9534.767413178724      2.230268509919      1.884892638721      0.510143625583
   9534.791747917952      2.421962663419      2.517759498536      0.553668594762
   9534.816082657180      2.276581581652      2.802842071642      0.578293156127
   9534.840417396410      1.865444742874      2.508582221595      0.571078913498
   9534.864752135638      1.360213355934      1.829525799110      0.505532646370
   9534.889086874866      1.055431743693      1.227080590850      0.418403641286
   9534.913421614094      1.084989885970      0.981017359150      0.385149920596
   9534.937756353323      1.309614396444      1.011636053900      0.430756970203
   9534.962091092551      1.504029337706      1.122117583080      0.529743019740
```

In the strongest row the mean of xx, yy and zz is 1.89, so before any further broadening σ = 9534.8 eV × (1.89/4e+06) × 901 Å³/(ħc = 1973.3 eV Å) = 0.205 Mb, as 1 Å² is 100 Mb. The table's scale differs from the bands' by a constant, and on theirs that row is at 9.87 eV.

With the PAW file's arbitrary constant, the hole changes the energy by (-683.017) − (-586.346) = -96.671 eV, and the lowest empty level is at 3.045 eV. So on the scale with that constant, which isn't the photon's energy, the transitions begin at -93.626 eV. This site stands for Zn2.

A hole in Zn3's 1s shell, on a 3×3×2 mesh. The settings with the hole are below, and then the last cycles without it and with it.

```
ENCUT = 450
LREAL = Auto
NBANDS = 249
ISMEAR = 0
SIGMA = 0.03
METAGGA = R2SCAN
ICORELEVEL = 2
CLNT = 3
CLN = 1
CLL = 0
CLZ = 1
NELECT = 480.0

       N       E                     dE             d eps       ncg     rms          rms(c)
DAV:  10    -0.586346136745E+03   -0.71789E-04   -0.29474E-04  4016   0.117E-01    0.194E-02
DAV:  11    -0.586346136459E+03    0.28519E-06   -0.65469E-05  2870   0.727E-02
   1 F= -.58634614E+03 E0= -.58634614E+03  d E =-.808075E-18
the core state eigenenergies are
  41-  1s  -9581.9887  2s  -1172.0181  2p  -1018.9328  3s   -131.2861  3p    -84.7097

       N       E                     dE             d eps       ncg     rms          rms(c)
DAV:  15    -0.682589952481E+03   -0.91102E-04   -0.77465E-04  5672   0.105E-01    0.445E-02
DAV:  16    -0.682589960751E+03   -0.82696E-05   -0.11145E-04  2944   0.496E-02
   1 F= -.68258996E+03 E0= -.68258996E+03  d E =-.160583E-16
```

The transitions use 752 bands on a 3×3×3 mesh, and are amplified 4e+06 times. These are VASP's rows round the strongest, with the energy in eV on its own scale and ε₂ along xx, yy and zz, cut of the off-diagonal columns, which aren't used:

```
   9535.529800013113      0.674247464148      1.296380774390      1.253594094630
   9535.554146643282      0.840105701839      1.385927690537      1.253017230034
   9535.578493273453      1.088617695740      1.519026935952      1.182890575289
   9535.602839903622      1.321275868593      1.522990705099      1.118795738514
   9535.627186533793      1.522014770408      1.403891591434      1.212810211660
   9535.651533163962      1.652206791423      1.318419617244      1.490733687886
   9535.675879794131      1.600897430707      1.289479615744      1.716741184139
   9535.700226424302      1.327208569559      1.231192035832      1.700485914573
   9535.724573054471      1.010601917359      1.127809202299      1.583423638587
   9535.748919684642      0.845126571106      1.049518347966      1.534784814342
   9535.773266314811      0.846256146793      1.028275507461      1.512258682681
   9535.797612944982      0.969261683056      1.028156176362      1.518844609180
   9535.821959575151      1.112387620757      1.033069201809      1.588039919922
```

In the strongest row the mean of xx, yy and zz is 1.54, so before any further broadening σ = 9535.7 eV × (1.54/4e+06) × 901 Å³/(ħc = 1973.3 eV Å) = 0.167 Mb, as 1 Å² is 100 Mb. The table's scale differs from the bands' by a constant, and on theirs that row is at 10.73 eV.

With the PAW file's arbitrary constant, the hole changes the energy by (-682.590) − (-586.346) = -96.244 eV, and the lowest empty level is at 2.536 eV. So on the scale with that constant, which isn't the photon's energy, the transitions begin at -93.708 eV. This site stands for Zn3.

A hole in Cs1's 1s shell, on a 3×3×2 mesh. The settings with the hole are below, and then the last cycles without it and with it.

```
ENCUT = 450
LREAL = Auto
NBANDS = 249
ISMEAR = 0
SIGMA = 0.03
METAGGA = R2SCAN
ICORELEVEL = 2
CLNT = 4
CLN = 1
CLL = 0
CLZ = 1
NELECT = 480.0

       N       E                     dE             d eps       ncg     rms          rms(c)
DAV:   9    -0.588001381552E+03   -0.85567E-04   -0.80373E-04  6048   0.181E-01    0.292E-02
DAV:  10    -0.588001407417E+03   -0.25865E-04   -0.14534E-04  3272   0.888E-02
   1 F= -.58800141E+03 E0= -.58800141E+03  d E =-.617565E-21
the core state eigenenergies are
  49-  1s -35916.1087  2s  -5656.1991  2p  -5079.8346  3s  -1182.0839  3p   -995.4348
       3d   -721.8002  4s   -222.4689  4p   -162.1993  4d    -73.9065

       N       E                     dE             d eps       ncg     rms          rms(c)
DAV:  32    -0.867949431054E+01    0.93665E-04   -0.53312E-04  5728   0.104E-01    0.172E-01
DAV:  33    -0.867950139687E+01   -0.70863E-05   -0.11174E-04  3104   0.405E-02
   1 F= -.86795014E+01 E0= -.86795014E+01  d E =-.303155E-19
```

The transitions use 752 bands on a 3×3×3 mesh, and are amplified 5e+07 times. These are VASP's rows round the strongest, with the energy in eV on its own scale and ε₂ along xx, yy and zz, cut of the off-diagonal columns, which aren't used:

```
  35805.541600847246      0.444708911826      0.532333685718      0.432091230573
  35805.566390407941      0.387071498012      0.529244560179      0.397074008871
  35805.591179968644      0.313800870855      0.427516176262      0.333977561211
  35805.615969529346      0.308781337831      0.324290823547      0.369760331870
  35805.640759090042      0.414275508583      0.296604464903      0.559618006121
  35805.665548650744      0.596015676177      0.320773278814      0.770930520728
  35805.690338211447      0.763459969060      0.328518249999      0.838444671028
  35805.715127772150      0.794524122828      0.273795585777      0.752274276219
  35805.739917332845      0.652793893183      0.182196652080      0.600829921609
  35805.764706893548      0.460868091147      0.128832553085      0.499254175512
  35805.789496454250      0.348441107004      0.165130358307      0.595700131655
  35805.814286014946      0.326540333600      0.273198547400      0.901371193279
  35805.839075575648      0.340248647996      0.357111787171      1.166454996039
```

In the strongest row the mean of xx, yy and zz is 0.643, so before any further broadening σ = 35805.7 eV × (0.643/5e+07) × 901 Å³/(ħc = 1973.3 eV Å) = 0.021 Mb, as 1 Å² is 100 Mb. The table's scale differs from the bands' by a constant, and on theirs that row is at 15.08 eV.

With the PAW file's arbitrary constant, the hole changes the energy by (-8.680) − (-588.001) = 579.322 eV, and the lowest empty level is at 2.989 eV. So on the scale with that constant, which isn't the photon's energy, the transitions begin at 582.311 eV. This site stands for Cs1.

A hole in Cs2's 1s shell, on a 3×3×2 mesh. The settings with the hole are below, and then the last cycles without it and with it.

```
ENCUT = 450
LREAL = Auto
NBANDS = 249
ISMEAR = 0
SIGMA = 0.03
METAGGA = R2SCAN
ICORELEVEL = 2
CLNT = 4
CLN = 1
CLL = 0
CLZ = 1
NELECT = 480.0

       N       E                     dE             d eps       ncg     rms          rms(c)
DAV:   9    -0.588000573266E+03   -0.77040E-04   -0.78348E-04  6224   0.178E-01    0.285E-02
DAV:  10    -0.588000599040E+03   -0.25774E-04   -0.14753E-04  3488   0.876E-02
   1 F= -.58800060E+03 E0= -.58800060E+03  d E =-.154387E-16
the core state eigenenergies are
  49-  1s -35916.4670  2s  -5656.5537  2p  -5080.1897  3s  -1182.4324  3p   -995.7833
       3d   -722.1493  4s   -222.8070  4p   -162.5363  4d    -74.2409

       N       E                     dE             d eps       ncg     rms          rms(c)
DAV:  31    -0.824147859198E+01    0.11863E-04   -0.63739E-04  5120   0.757E-02    0.412E-01
DAV:  32    -0.824145300109E+01    0.25591E-04   -0.58651E-05  2800   0.344E-02
   1 F= -.82414530E+01 E0= -.82414530E+01  d E =-.134611E-17
```

The transitions use 752 bands on a 3×3×3 mesh, and are amplified 5e+07 times. These are VASP's rows round the strongest, with the energy in eV on its own scale and ε₂ along xx, yy and zz, cut of the off-diagonal columns, which aren't used:

```
  35803.707097186634      0.143354121878      0.413160712718      0.309023570803
  35803.731889655399      0.082165635983      0.325282012070      0.358325955040
  35803.756682124163      0.061796198973      0.279958900054      0.410640141726
  35803.781474592921      0.105315733807      0.306610082505      0.456787156610
  35803.806267061686      0.206044163156      0.368816822490      0.523334980788
  35803.831059530450      0.318319266555      0.395993411132      0.576132708591
  35803.855851999215      0.383282775416      0.373844170272      0.567747260952
  35803.880644467979      0.381871257109      0.340318021327      0.525568143627
  35803.905436936744      0.356518258834      0.306248261338      0.460533372076
  35803.930229405509      0.343094305770      0.280509813909      0.356597617609
  35803.955021874273      0.321616603158      0.278917228146      0.253562440658
  35803.979814343038      0.268501908311      0.264613261009      0.206292713341
  35804.004606811795      0.208553619292      0.210459252067      0.226395032203
```

In the strongest row the mean of xx, yy and zz is 0.442, so before any further broadening σ = 35803.9 eV × (0.442/5e+07) × 901 Å³/(ħc = 1973.3 eV Å) = 0.0144 Mb, as 1 Å² is 100 Mb. The table's scale differs from the bands' by a constant, and on theirs that row is at 13.24 eV.

With the PAW file's arbitrary constant, the hole changes the energy by (-8.241) − (-588.001) = 579.759 eV, and the lowest empty level is at 3.141 eV. So on the scale with that constant, which isn't the photon's energy, the transitions begin at 582.900 eV. This site stands for Cs2.

### CsZnF3, a competing phase

Within 0.02 Å its space group is R-3m, and its cell of 15 atoms has these vectors in Å, which fix x, y and z: a₁ = (-6.1364, 0.0000, 0.0000); a₂ = (3.0682, -5.3143, 0.0000); a₃ = (3.0682, 1.7714, 7.4407). Each atom's number in VASP's tables for this cell (a supercell has its own), its site and its fractional coordinates are:

(This output is printed above, under “NMR shieldings of CsZnCuF4, polymorph S1”.)

(This table is printed above, under “NMR shieldings of CsZnCuF4, polymorph S1”.)

Its holes are made in a supercell of 60 atoms, in which a hole's images lie at least 10.3 Å away. The electron leaves the cell, whose charge a uniform background cancels.

With this electronic permittivity, from r²SCAN for independent particles, the images' energy is 0.837 eV.

(This output is printed above, under “Core-level photoemission of CsZnCuF4, polymorph S1”.)

A hole in F1's 1s shell, on a 2×2×2 mesh. The settings with the hole are below, and then the last cycles without it and with it.

(This output is printed above, under “Core-level photoemission of CsZnCuF4, polymorph S1”.)

The transitions use 800 bands on a 3×3×3 mesh, and are amplified 20000 times. These are VASP's rows round the strongest, with the energy in eV on its own scale and ε₂ along xx, yy and zz, cut of the off-diagonal columns, which aren't used:

```
    667.691942361489      0.000000211637      0.021897696602      0.003202121182
    667.715181595824      0.000002694472      0.137928579918      0.020277262333
    667.738420830159      0.000022312185      0.594802211652      0.088203869045
    667.761660064494      0.000120149154      1.810832731702      0.271805474753
    667.784899298828      0.000420685898      4.021070022737      0.612135452561
    667.808138533163      0.000957666158      6.629481894538      1.022638975902
    667.831377767498      0.001417279004      8.038751097461      1.252632839380
    667.854617001833      0.001363503316      6.962724559260      1.092460968671
    667.877856236168      0.000853043973      4.177391559295      0.658625679596
    667.901095470502      0.000351520487      1.724472539851      0.273509860220
    667.924334704837      0.000131359852      0.654824524839      0.107863229501
    667.947573939172      0.000223139611      0.880646176669      0.156257361371
    667.970813173507      0.000703337202      2.188032577542      0.394090086383
```

In the strongest row the mean of xx, yy and zz is 3.1, so before any further broadening σ = 667.8 eV × (3.1/20000) × 971 Å³/(ħc = 1973.3 eV Å) = 5.09 Mb, as 1 Å² is 100 Mb. The table's scale differs from the bands' by a constant, and on theirs that row is at 4.45 eV.

With the PAW file's arbitrary constant, the hole changes the energy by (-862.605) − (-685.645) = -176.959 eV, and the lowest empty level is at 3.353 eV. So on the scale with that constant, which isn't the photon's energy, the transitions begin at -173.607 eV. This site stands for F1.

A hole in F2's 1s shell, on a 2×2×2 mesh. The settings with the hole are below, and then the last cycles without it and with it.

(This output is printed above, under “Core-level photoemission of CsZnCuF4, polymorph S1”.)

The transitions use 800 bands on a 3×3×3 mesh, and are amplified 20000 times. These are VASP's rows round the strongest, with the energy in eV on its own scale and ε₂ along xx, yy and zz, cut of the off-diagonal columns, which aren't used:

```
    670.918814493066      0.827217835010      0.088492763664      0.261257613394
    670.942016171618      0.885239558259      0.097131843711      0.262481565856
    670.965217850170      1.140056508084      0.125701899369      0.307286580545
    670.988419528722      1.384953609674      0.174398420843      0.415507617473
    671.011621207274      1.457501813810      0.263569506487      0.601948005594
    671.034822885826      1.345857126723      0.414855547037      0.791901680574
    671.058024564378      1.131604981987      0.587011916421      0.857024306816
    671.081226242930      0.853079109836      0.669450809719      0.752338219673
    671.104427921481      0.561147467464      0.606537537666      0.550300212949
    671.127629600033      0.359836594599      0.464709026899      0.349849970712
    671.150831278585      0.280776768458      0.329796208888      0.218125520764
    671.174032957137      0.263875922974      0.240755550179      0.205723071252
    671.197234635689      0.261529965866      0.215071167968      0.331838138856
```

In the strongest row the mean of xx, yy and zz is 0.859, so before any further broadening σ = 671.1 eV × (0.859/20000) × 971 Å³/(ħc = 1973.3 eV Å) = 1.42 Mb, as 1 Å² is 100 Mb. The table's scale differs from the bands' by a constant, and on theirs that row is at 7.68 eV.

With the PAW file's arbitrary constant, the hole changes the energy by (-863.023) − (-685.653) = -177.370 eV, and the lowest empty level is at 3.583 eV. So on the scale with that constant, which isn't the photon's energy, the transitions begin at -173.788 eV. This site stands for F2.

A hole in Zn1's 1s shell, on a 2×2×2 mesh. The settings with the hole are below, and then the last cycles without it and with it.

```
ENCUT = 450
LREAL = Auto
NBANDS = 261
ISMEAR = 0
SIGMA = 0.03
METAGGA = R2SCAN
ICORELEVEL = 2
CLNT = 2
CLN = 1
CLL = 0
CLZ = 1
NELECT = 504.0

       N       E                     dE             d eps       ncg     rms          rms(c)
DAV:   8    -0.685715981985E+03   -0.97291E-04   -0.17703E-04  2315   0.694E-02    0.500E-02
DAV:   9    -0.685716032648E+03   -0.50663E-04   -0.15102E-04  2024   0.586E-02
   1 F= -.68571603E+03 E0= -.68571603E+03  d E =-.299520E-26
the core state eigenenergies are
  37-  1s  -9582.0942  2s  -1172.1434  2p  -1019.0568  3s   -131.4010  3p    -84.8252

       N       E                     dE             d eps       ncg     rms          rms(c)
DAV:  14    -0.781794161529E+03    0.19533E-04   -0.79689E-04  4408   0.144E-01    0.687E-02
DAV:  15    -0.781794184508E+03   -0.22979E-04   -0.58280E-04  3792   0.204E-01
   1 F= -.78179418E+03 E0= -.78179418E+03  d E =-.331476E-20
```

The transitions use 800 bands on a 3×3×3 mesh, and are amplified 4e+06 times. These are VASP's rows round the strongest, with the energy in eV on its own scale and ε₂ along xx, yy and zz, cut of the off-diagonal columns, which aren't used:

```
   9531.660976169442      3.771801007699      3.497974549687      0.097285774312
   9531.685316061998      4.272520159177      4.186564333757      0.134375181146
   9531.709655954555      5.119616920890      4.730998008182      0.167241535677
   9531.733995847111      6.262265864330      5.371808740818      0.184969389010
   9531.758335739669      6.971624069415      6.444780948432      0.194259089297
   9531.782675632227      6.852491505898      7.618095723002      0.197276882507
   9531.807015524782      6.242498080837      8.274524865248      0.191556602973
   9531.831355417340      5.920887328971      8.260112626106      0.176646062486
   9531.855695309898      6.039174197312      7.409272084079      0.145305376543
   9531.880035202454      5.740097948312      5.538955820440      0.101397704064
   9531.904375095011      4.301859403044      3.184618403601      0.070151367683
   9531.928714987569      2.301149041748      1.334469536376      0.093446341329
   9531.953054880125      0.883462059556      0.443793850812      0.209545035344
```

In the strongest row the mean of xx, yy and zz is 4.9, so before any further broadening σ = 9531.8 eV × (4.9/4e+06) × 971 Å³/(ħc = 1973.3 eV Å) = 0.575 Mb, as 1 Å² is 100 Mb. The table's scale differs from the bands' by a constant, and on theirs that row is at 6.86 eV.

With the PAW file's arbitrary constant, the hole changes the energy by (-781.794) − (-685.716) = -96.078 eV, and the lowest empty level is at 2.804 eV. So on the scale with that constant, which isn't the photon's energy, the transitions begin at -93.274 eV. This site stands for Zn1.

A hole in Zn2's 1s shell, on a 2×2×2 mesh. The settings with the hole are below, and then the last cycles without it and with it.

```
ENCUT = 450
LREAL = Auto
NBANDS = 261
ISMEAR = 0
SIGMA = 0.03
METAGGA = R2SCAN
ICORELEVEL = 2
CLNT = 2
CLN = 1
CLL = 0
CLZ = 1
NELECT = 504.0

       N       E                     dE             d eps       ncg     rms          rms(c)
DAV:   8    -0.685711576759E+03   -0.91715E-04   -0.27387E-04  2723   0.840E-02    0.407E-02
DAV:   9    -0.685711636037E+03   -0.59278E-04   -0.21710E-04  2323   0.633E-02
   1 F= -.68571164E+03 E0= -.68571164E+03  d E =-.459508E-26
the core state eigenenergies are
  37-  1s  -9582.3980  2s  -1172.4170  2p  -1019.3333  3s   -131.6575  3p    -85.0794

       N       E                     dE             d eps       ncg     rms          rms(c)
DAV:  14    -0.781500323716E+03    0.13971E-03   -0.11202E-03  4323   0.195E-01    0.299E-02
DAV:  15    -0.781500358258E+03   -0.34542E-04   -0.23283E-04  2432   0.133E-01
   1 F= -.78150036E+03 E0= -.78150036E+03  d E =-.164843E-23
```

The transitions use 800 bands on a 3×3×3 mesh, and are amplified 4e+06 times. These are VASP's rows round the strongest, with the energy in eV on its own scale and ε₂ along xx, yy and zz, cut of the off-diagonal columns, which aren't used:

```
   9531.787167352451      1.133464270624      0.876199492788      1.220471201380
   9531.811503654251      0.735983549458      0.524961963363      0.556300818403
   9531.835839956051      0.391117689406      0.304474666671      0.170634024858
   9531.860176257851      0.463522313439      0.510912191055      0.073044662700
   9531.884512559651      1.067435799598      1.299465524551      0.139402203567
   9531.908848861452      1.850791726294      2.340823737728      0.283810399906
   9531.933185163252      2.102500894237      2.851626916581      0.410225096391
   9531.957521465052      1.709569276527      2.609847566754      0.461581507228
   9531.981857766852      1.369197318943      2.209605881603      0.493712489035
   9532.006194068652      1.469891452221      2.002693298841      0.592115393691
   9532.030530370454      1.716630377319      1.809275686782      0.780984628058
   9532.054866672253      1.783113612490      1.536189927363      1.000225150587
   9532.079202974053      1.688504219709      1.335782047525      1.136409679051
```

In the strongest row the mean of xx, yy and zz is 1.79, so before any further broadening σ = 9531.9 eV × (1.79/4e+06) × 971 Å³/(ħc = 1973.3 eV Å) = 0.21 Mb, as 1 Å² is 100 Mb. The table's scale differs from the bands' by a constant, and on theirs that row is at 6.99 eV.

With the PAW file's arbitrary constant, the hole changes the energy by (-781.500) − (-685.712) = -95.789 eV, and the lowest empty level is at 2.378 eV. So on the scale with that constant, which isn't the photon's energy, the transitions begin at -93.410 eV. This site stands for Zn2.

A hole in Cs1's 1s shell, on a 2×2×2 mesh. The settings with the hole are below, and then the last cycles without it and with it.

```
ENCUT = 450
LREAL = Auto
NBANDS = 261
ISMEAR = 0
SIGMA = 0.03
METAGGA = R2SCAN
ICORELEVEL = 2
CLNT = 3
CLN = 1
CLL = 0
CLZ = 1
NELECT = 504.0

       N       E                     dE             d eps       ncg     rms          rms(c)
DAV:   8    -0.687367429738E+03   -0.75968E-04   -0.15954E-04  2096   0.857E-02    0.572E-02
DAV:   9    -0.687367448017E+03   -0.18279E-04   -0.34407E-04  2984   0.680E-02
   1 F= -.68736745E+03 E0= -.68736745E+03  d E =-.139824E-24
the core state eigenenergies are
  49-  1s -35916.0993  2s  -5656.1901  2p  -5079.8257  3s  -1182.0739  3p   -995.4248
       3d   -721.7904  4s   -222.4565  4p   -162.1866  4d    -73.8934

       N       E                     dE             d eps       ncg     rms          rms(c)
DAV:  26    -0.107914981075E+03    0.11942E-03   -0.12273E-03  4256   0.198E-01    0.208E-01
DAV:  27    -0.107914986090E+03   -0.50152E-05   -0.39740E-04  3416   0.774E-02
   1 F= -.10791499E+03 E0= -.10791499E+03  d E =-.150114E-19
```

The transitions use 800 bands on a 3×3×3 mesh, and are amplified 5e+07 times. These are VASP's rows round the strongest, with the energy in eV on its own scale and ε₂ along xx, yy and zz, cut of the off-diagonal columns, which aren't used:

```
  35804.936708084097      0.181763950349      0.199841671805      0.638704209184
  35804.961496550161      0.277747708760      0.291543149980      0.552407545315
  35804.986285016224      0.373895296256      0.492772228976      0.553191349997
  35805.011073482288      0.369947929278      0.664341276648      0.563636610905
  35805.035861948352      0.303321149775      0.737456473089      0.596082033855
  35805.060650414416      0.300377086878      0.728809961635      0.683603673868
  35805.085438880480      0.395421458280      0.631299052295      0.727360019182
  35805.110227346544      0.499051978784      0.459993113898      0.665578301881
  35805.135015812608      0.545489255620      0.288255729056      0.548405379783
  35805.159804278672      0.554951269285      0.195160797635      0.402499906680
  35805.184592744736      0.551000354680      0.238813332785      0.262951161659
  35805.209381210800      0.515876856188      0.401989849826      0.199723402316
  35805.234169676864      0.467656501529      0.548847102365      0.223188561066
```

In the strongest row the mean of xx, yy and zz is 0.585, so before any further broadening σ = 35805.1 eV × (0.585/5e+07) × 971 Å³/(ħc = 1973.3 eV Å) = 0.0206 Mb, as 1 Å² is 100 Mb. The table's scale differs from the bands' by a constant, and on theirs that row is at 14.47 eV.

With the PAW file's arbitrary constant, the hole changes the energy by (-107.915) − (-687.367) = 579.452 eV, and the lowest empty level is at 3.919 eV. So on the scale with that constant, which isn't the photon's energy, the transitions begin at 583.371 eV. This site stands for Cs1.

A hole in Cs2's 1s shell, on a 2×2×2 mesh. The settings with the hole are below, and then the last cycles without it and with it.

```
ENCUT = 450
LREAL = Auto
NBANDS = 261
ISMEAR = 0
SIGMA = 0.03
METAGGA = R2SCAN
ICORELEVEL = 2
CLNT = 3
CLN = 1
CLL = 0
CLZ = 1
NELECT = 504.0

       N       E                     dE             d eps       ncg     rms          rms(c)
DAV:   8    -0.687366845636E+03   -0.79179E-04   -0.15208E-04  2008   0.107E-01    0.663E-02
DAV:   9    -0.687366886152E+03   -0.40516E-04   -0.33606E-04  2696   0.621E-02
   1 F= -.68736689E+03 E0= -.68736689E+03  d E =-.125798E-24
the core state eigenenergies are
  49-  1s -35916.2538  2s  -5656.3430  2p  -5079.9788  3s  -1182.2242  3p   -995.5751
       3d   -721.9409  4s   -222.6026  4p   -162.3322  4d    -74.0379

       N       E                     dE             d eps       ncg     rms          rms(c)
DAV:  25    -0.107765213625E+03   -0.96928E-05   -0.79043E-04  3696   0.174E-01    0.208E-01
DAV:  26    -0.107765225091E+03   -0.11465E-04   -0.43468E-04  3232   0.128E-01
   1 F= -.10776523E+03 E0= -.10776523E+03  d E =-.752315E-18
```

The transitions use 800 bands on a 3×3×3 mesh, and are amplified 5e+07 times. These are VASP's rows round the strongest, with the energy in eV on its own scale and ε₂ along xx, yy and zz, cut of the off-diagonal columns, which aren't used:

```
  35804.814731163271      0.374267757407      0.697300305991      0.377773975185
  35804.839520497953      0.433740872546      0.691241751643      0.347029764127
  35804.864309832628      0.436936060781      0.749856770646      0.359063058318
  35804.889099167311      0.457802681532      0.799514612306      0.378723497216
  35804.913888501993      0.559487732368      0.744754598705      0.411648604009
  35804.938677836675      0.678453964878      0.644173810535      0.474917459731
  35804.963467171357      0.722653702224      0.568236369490      0.559222107927
  35804.988256506040      0.687963234056      0.485965919745      0.619838242444
  35805.013045840715      0.603804351369      0.390945331836      0.599952394106
  35805.037835175397      0.465805362337      0.316533192125      0.480373260045
  35805.062624510079      0.304099426022      0.271296851736      0.332217512345
  35805.087413844762      0.206404006900      0.268037424359      0.253266639802
  35805.112203179444      0.232637633877      0.340284296532      0.261045377477
```

In the strongest row the mean of xx, yy and zz is 0.617, so before any further broadening σ = 35805.0 eV × (0.617/5e+07) × 971 Å³/(ħc = 1973.3 eV Å) = 0.0217 Mb, as 1 Å² is 100 Mb. The table's scale differs from the bands' by a constant, and on theirs that row is at 14.35 eV.

With the PAW file's arbitrary constant, the hole changes the energy by (-107.765) − (-687.367) = 579.602 eV, and the lowest empty level is at 3.972 eV. So on the scale with that constant, which isn't the photon's energy, the transitions begin at 583.573 eV. This site stands for Cs2.

### CsCu2F5, a competing phase

Within 0.02 Å its space group is P21/c, and its cell of 32 atoms has these vectors in Å, which fix x, y and z: a₁ = (7.0620, 0.0000, 0.0426); a₂ = (0.0000, 7.3746, 0.0000); a₃ = (1.3512, 0.0000, 9.1983). Each atom's number in VASP's tables for this cell (a supercell has its own), its site and its fractional coordinates are:

(This output is printed above, under “Field gradients at the nuclei of CsZnCuF4, polymorph S1”.)

(This table is printed above, under “Field gradients at the nuclei of CsZnCuF4, polymorph S1”.)

Its holes are made in a supercell of 64 atoms, in which a hole's images lie at least 10.2 Å away. The electron leaves the cell, whose charge a uniform background cancels.

With this electronic permittivity, from r²SCAN for independent particles, the images' energy is 0.710 eV.

(This output is printed above, under “Core-level photoemission of CsZnCuF4, polymorph S1”.)

A hole in F1's 1s shell, on a 3×3×3 mesh, with a net moment of 16 μB before it. The net moment is held, since making a hole flips no spin. The hole pulls an empty level down to the valence top or below it, and the gap, which is negative if an empty level of one spin lies under a filled one of the other, goes from 0.76 to 0.09 eV. Electrons flow into that level, and the charge may spread. The settings with the hole are below, and then the last cycles without it and with it.

(This output is printed above, under “Core-level photoemission of CsZnCuF4, polymorph S1”.)

The transitions use 840 bands on a 3×3×3 mesh, and are amplified 20000 times. These are VASP's rows round the strongest, with the energy in eV on its own scale and ε₂ along xx, yy and zz, cut of the off-diagonal columns, which aren't used:

```
    664.159109395245      0.000233114925      0.003694025148      0.000538037841
    664.182518686982      0.000854619471      0.025565564349      0.001203355346
    664.205927978720      0.003560819345      0.139635862233      0.002925470339
    664.229337270457      0.012348245677      0.517419538280      0.008046916624
    664.252746562195      0.029505601024      1.252110790585      0.018164490702
    664.276155853932      0.046186834599      1.963060649177      0.028100108483
    664.299565145670      0.046865114932      1.990696087918      0.028438468657
    664.322974437407      0.030758879337      1.305252646474      0.018649376027
    664.346383729145      0.013051994670      0.553284141409      0.007909556460
    664.369793020883      0.003580187551      0.151611475595      0.002168638164
    664.393202312620      0.000634776995      0.026854431378      0.000384335925
    664.416611604358      0.000072743196      0.003074470194      0.000044024358
    664.440020896095      0.000005388420      0.000227511941      0.000003275147
```

In the strongest row the mean of xx, yy and zz is 0.689, so before any further broadening σ = 664.3 eV × (0.689/20000) × 957 Å³/(ħc = 1973.3 eV Å) = 1.11 Mb, as 1 Å² is 100 Mb. The table's scale differs from the bands' by a constant, and on theirs that row is at 0.92 eV.

With the PAW file's arbitrary constant, the hole changes the energy by (-812.692) − (-634.624) = -178.068 eV, and the lowest empty level is at 0.901 eV. So on the scale with that constant, which isn't the photon's energy, the transitions begin at -177.167 eV. This site stands for F1, F5.

A hole in F2's 1s shell, on a 3×3×3 mesh, with a net moment of 16 μB before it. The net moment is held, since making a hole flips no spin. The hole pulls an empty level down to the valence top or below it, and the gap, which is negative if an empty level of one spin lies under a filled one of the other, goes from 0.76 to 0.09 eV. Electrons flow into that level, and the charge may spread. The settings with the hole are below, and then the last cycles without it and with it.

(This output is printed above, under “Core-level photoemission of CsZnCuF4, polymorph S1”.)

The transitions use 840 bands on a 3×3×3 mesh, and are amplified 20000 times. These are VASP's rows round the strongest, with the energy in eV on its own scale and ε₂ along xx, yy and zz, cut of the off-diagonal columns, which aren't used:

```
    664.286551932312      0.072352489497      0.013750850502      0.149202312950
    664.310046649974      0.028378980474      0.004137588793      0.044943667232
    664.333541367636      0.059363190951      0.000941424737      0.010849530234
    664.357036085298      0.287024595015      0.000838426108      0.012456340167
    664.380530802960      0.957110357434      0.002471044936      0.038052111075
    664.404025520622      2.057128298180      0.005288216429      0.081565033801
    664.427520238284      2.845012666844      0.007304750218      0.112744194912
    664.451014955946      2.531733938407      0.006492953338      0.100281103853
    664.474509673608      1.449666096344      0.003713579890      0.057393318382
    664.498004391270      0.534120581455      0.001366663028      0.021136140572
    664.521499108932      0.126630201376      0.000323633587      0.005008612119
    664.544993826594      0.019318216711      0.000049314470      0.000763733030
    664.568488544256      0.001896415325      0.000004835360      0.000074938181
```

In the strongest row the mean of xx, yy and zz is 0.988, so before any further broadening σ = 664.4 eV × (0.988/20000) × 957 Å³/(ħc = 1973.3 eV Å) = 1.59 Mb, as 1 Å² is 100 Mb. The table's scale differs from the bands' by a constant, and on theirs that row is at 1.04 eV.

With the PAW file's arbitrary constant, the hole changes the energy by (-812.164) − (-634.620) = -177.544 eV, and the lowest empty level is at 0.844 eV. So on the scale with that constant, which isn't the photon's energy, the transitions begin at -176.700 eV. This site stands for F2, F3, F4.

A hole in Cu2's 1s shell, on a 3×3×3 mesh, with a net moment of 16 μB before it. The atom's own moment goes from 0.81 to 0.01 μB. The net moment is held, since making a hole flips no spin. The hole pulls an empty level down to the valence top or below it, and the gap, which is negative if an empty level of one spin lies under a filled one of the other, goes from 0.74 to 0.02 eV. Electrons flow into that level, and the charge may spread. The settings with the hole are below, and then the last cycles without it and with it.

```
ENCUT = 450
LREAL = Auto
NBANDS = 282
ISMEAR = 0
SIGMA = 0.1
ISPIN = 2
METAGGA = R2SCAN
ICORELEVEL = 2
CLNT = 2
CLN = 1
CLL = 0
CLZ = 1
NELECT = 528.0
NUPDOWN = 16

       N       E                     dE             d eps       ncg     rms          rms(c)
DAV:  21    -0.634733700281E+03    0.84299E-04   -0.95143E-05 10000   0.528E-02    0.343E-02
DAV:  22    -0.634733691746E+03    0.85352E-05   -0.96952E-05 10840   0.465E-02
   1 F= -.63473369E+03 E0= -.63473369E+03  d E =-.120627E-07  mag=    16.0000
the core state eigenenergies are
  41-  1s  -8909.0640  2s  -1079.4152  2p   -935.0662  3s   -119.4060  3p    -75.9936

       N       E                     dE             d eps       ncg     rms          rms(c)
DAV:  20    -0.692899408846E+03   -0.12777E-04   -0.15700E-03 24040   0.308E-01    0.921E-02
DAV:  21    -0.692899417159E+03   -0.83128E-05   -0.26867E-04 14520   0.101E-01
   1 F= -.69289942E+03 E0= -.69285776E+03  d E =-.833061E-01  mag=    16.0000
```

The transitions use 840 bands on a 3×3×3 mesh, and are amplified 3e+06 times. These are VASP's rows round the strongest, with the energy in eV on its own scale and ε₂ along xx, yy and zz, cut of the off-diagonal columns, which aren't used:

```
   8863.586748957661      0.430140911918      0.660577072830      0.361507552569
   8863.611064423585      0.465544499385      0.778954937241      0.438319361394
   8863.635379889507      0.543595700612      0.936274932905      0.535301354638
   8863.659695355429      0.589383152038      1.078713606041      0.609780952434
   8863.684010821351      0.607024819349      1.200301817181      0.668734902643
   8863.708326287273      0.651169420954      1.269072266989      0.745816626013
   8863.732641753197      0.739632403950      1.240252044565      0.826995474868
   8863.756957219119      0.801664723263      1.139712682400      0.853020345504
   8863.781272685041      0.777722227312      1.012140597853      0.784862414433
   8863.805588150963      0.723230616714      0.895629240929      0.666693588234
   8863.829903616885      0.692770006324      0.837818385377      0.579632385063
   8863.854219082808      0.645498401579      0.837903075657      0.531240828097
   8863.878534548730      0.565758847280      0.838523855342      0.494380606572
```

In the strongest row the mean of xx, yy and zz is 0.936, so before any further broadening σ = 8863.7 eV × (0.936/3e+06) × 957 Å³/(ħc = 1973.3 eV Å) = 0.134 Mb, as 1 Å² is 100 Mb. The table's scale differs from the bands' by a constant, and on theirs that row is at 13.29 eV.

With the PAW file's arbitrary constant, the hole changes the energy by (-692.858) − (-634.734) = -58.124 eV, and the lowest empty level is at 0.200 eV. So on the scale with that constant, which isn't the photon's energy, the transitions begin at -57.924 eV. This site stands for Cu2.

A hole in Cu3's 1s shell, on a 3×3×3 mesh, with a net moment of 16 μB before it. The atom's own moment goes from 0.75 to 0.01 μB. The net moment is held, since making a hole flips no spin. The hole pulls an empty level down to the valence top or below it, and the gap, which is negative if an empty level of one spin lies under a filled one of the other, goes from 0.76 to 0.89 eV. Electrons flow into that level, and the charge may spread. The settings with the hole are below, and then the last cycles without it and with it.

```
ENCUT = 450
LREAL = Auto
NBANDS = 282
ISMEAR = 0
SIGMA = 0.1
ISPIN = 2
METAGGA = R2SCAN
ICORELEVEL = 2
CLNT = 2
CLN = 1
CLL = 0
CLZ = 1
NELECT = 528.0
NUPDOWN = 16

       N       E                     dE             d eps       ncg     rms          rms(c)
DAV:  20    -0.634738593766E+03   -0.13054E-03   -0.34591E-04 15970   0.102E-01    0.328E-02
DAV:  21    -0.634738556145E+03    0.37621E-04   -0.11415E-04 10610   0.612E-02
   1 F= -.63473856E+03 E0= -.63473856E+03  d E =-.602307E-08  mag=    16.0000
the core state eigenenergies are
  41-  1s  -8909.1922  2s  -1079.5580  2p   -935.2087  3s   -119.5294  3p    -76.1187

       N       E                     dE             d eps       ncg     rms          rms(c)
DAV:  19    -0.692667488163E+03   -0.78045E-04   -0.36597E-03 23890   0.418E-01    0.315E-01
DAV:  20    -0.692667516447E+03   -0.28285E-04   -0.53325E-04 16090   0.177E-01
   1 F= -.69266752E+03 E0= -.69262335E+03  d E =-.883422E-01  mag=    16.0000
```

The transitions use 840 bands on a 3×3×3 mesh, and are amplified 3e+06 times. These are VASP's rows round the strongest, with the energy in eV on its own scale and ε₂ along xx, yy and zz, cut of the off-diagonal columns, which aren't used:

```
   8865.092261692065      0.319927553277      0.767068505674      0.280454613402
   8865.116575131380      0.353094765662      0.899420140658      0.319168720191
   8865.140888570697      0.391450027507      1.037120678703      0.371698450154
   8865.165202010012      0.432585955085      1.099919312061      0.412810352168
   8865.189515449329      0.464544114434      1.075480228387      0.422294304293
   8865.213828888644      0.485782070306      1.046009696936      0.424683739409
   8865.238142327958      0.492428584700      1.035172970843      0.437076296840
   8865.262455767275      0.468052888283      0.978421657130      0.433044301971
   8865.286769206590      0.413097970830      0.879913001405      0.394815725895
   8865.311082645907      0.350099186180      0.816423485720      0.341320530729
   8865.335396085222      0.301670951613      0.798186687680      0.291471192321
   8865.359709524539      0.285618141125      0.792269308735      0.256864467460
   8865.384022963854      0.300082437429      0.784597456778      0.248325933103
```

In the strongest row the mean of xx, yy and zz is 0.655, so before any further broadening σ = 8865.2 eV × (0.655/3e+06) × 957 Å³/(ħc = 1973.3 eV Å) = 0.0939 Mb, as 1 Å² is 100 Mb. The table's scale differs from the bands' by a constant, and on theirs that row is at 14.80 eV.

With the PAW file's arbitrary constant, the hole changes the energy by (-692.623) − (-634.739) = -57.885 eV, and the lowest empty level is at 1.148 eV. So on the scale with that constant, which isn't the photon's energy, the transitions begin at -56.736 eV. This site stands for Cu1, Cu3.

A hole in Cs1's 1s shell, on a 3×3×3 mesh, with a net moment of 16 μB before it. The net moment is held, since making a hole flips no spin. The settings with the hole are below, and then the last cycles without it and with it.

```
ENCUT = 450
LREAL = Auto
NBANDS = 282
ISMEAR = 0
SIGMA = 0.03
ISPIN = 2
METAGGA = R2SCAN
ICORELEVEL = 2
CLNT = 3
CLN = 1
CLL = 0
CLZ = 1
NELECT = 528.0
NUPDOWN = 16

       N       E                     dE             d eps       ncg     rms          rms(c)
DAV:  18    -0.636342542614E+03   -0.15202E-03   -0.78808E-04 17770   0.194E-01    0.733E-02
DAV:  19    -0.636342497685E+03    0.44929E-04   -0.22921E-04 12370   0.165E-01
   1 F= -.63634250E+03 E0= -.63634250E+03  d E =-.118319E-10  mag=    16.0000
the core state eigenenergies are
  57-  1s -35915.6662  2s  -5655.7555  2p  -5079.3913  3s  -1181.6367  3p   -994.9876
       3d   -721.3534  4s   -222.0149  4p   -161.7446  4d    -73.4501

       N       E                     dE             d eps       ncg     rms          rms(c)
DAV:  25    -0.573263924996E+02   -0.37749E-04   -0.74675E-04 18550   0.175E-01    0.539E-02
DAV:  26    -0.573263862551E+02    0.62445E-05   -0.12773E-04  9940   0.685E-02
   1 F= -.57326386E+02 E0= -.57326386E+02  d E =-.375660E-14  mag=    16.0000
```

The transitions use 840 bands on a 3×3×3 mesh, and are amplified 5e+07 times. These are VASP's rows round the strongest, with the energy in eV on its own scale and ε₂ along xx, yy and zz, cut of the off-diagonal columns, which aren't used:

```
  35803.235440150769      0.390927230387      0.245174503212      0.324810568308
  35803.260243744226      0.398374487484      0.272958942372      0.322407229012
  35803.285047337675      0.374238159372      0.300428901171      0.327089507388
  35803.309850931124      0.358173657178      0.343288635873      0.357342357773
  35803.334654524573      0.381041169566      0.418835787771      0.412746576439
  35803.359458118030      0.406895969067      0.491050142300      0.450238389079
  35803.384261711479      0.400428533413      0.521077425123      0.439908905893
  35803.409065304928      0.378259119689      0.526350231862      0.411502389607
  35803.433868898377      0.367726903300      0.522601725909      0.387141211203
  35803.458672491834      0.369187308789      0.487691561981      0.347445333613
  35803.483476085283      0.360384369881      0.419064926731      0.294378753697
  35803.508279678732      0.338028287394      0.348418685167      0.251271769532
  35803.533083272181      0.321226083490      0.299787316046      0.223436291178
```

In the strongest row the mean of xx, yy and zz is 0.454, so before any further broadening σ = 35803.4 eV × (0.454/5e+07) × 957 Å³/(ħc = 1973.3 eV Å) = 0.0158 Mb, as 1 Å² is 100 Mb. The table's scale differs from the bands' by a constant, and on theirs that row is at 12.77 eV.

With the PAW file's arbitrary constant, the hole changes the energy by (-57.326) − (-636.342) = 579.016 eV, and the lowest empty level is at 1.553 eV. So on the scale with that constant, which isn't the photon's energy, the transitions begin at 580.569 eV. This site stands for Cs1.

### ZnF2, a competing phase

Within 0.02 Å its space group is P42/mnm, and its cell of 6 atoms has these vectors in Å, which fix x, y and z: a₁ = (0.0000, 0.0000, 3.1253); a₂ = (4.6867, 0.0000, 0.0000); a₃ = (0.0000, 4.6867, 0.0000). Each atom's number in VASP's tables for this cell (a supercell has its own), its site and its fractional coordinates are:

```
  1 F1    0.00000 0.19696 0.19696
  2 F1    0.50000 0.30304 0.69696
  3 F1    0.00000 0.80304 0.80304
  4 F1    0.50000 0.69696 0.30304
  5 Zn1   0.50000 0.00000 0.00000
  6 Zn1   0.00000 0.50000 0.50000
```

| Site | Atoms in the cell | Neighbours (within 1.2 times either atom's nearest, as they are or scaled by covalent radii, with no atom but hydrogen between; a cation among anions lists only those) |
| --- | --- | --- |
| F1 | 4 | 3 Zn at 2.01–2.04 Å |
| Zn1 | 2 | 6 F at 2.01–2.04 Å |

Its holes are made in a supercell of 48 atoms, in which a hole's images lie at least 9.1 Å away. The electron leaves the cell, whose charge a uniform background cancels.

With this electronic permittivity, from r²SCAN for independent particles, the images' energy is 1.084 eV.

(This output is printed above, under “Core-level photoemission of CsZnCuF4, polymorph S1”.)

A hole in F1's 1s shell, on a 3×3×3 mesh. The settings with the hole are below, and then the last cycles without it and with it.

(This output is printed above, under “Core-level photoemission of CsZnCuF4, polymorph S1”.)

The transitions use 528 bands on a 4×4×4 mesh, and are amplified 20000 times. These are VASP's rows round the strongest, with the energy in eV on its own scale and ε₂ along xx, yy and zz, cut of the off-diagonal columns, which aren't used:

```
    668.682676806076      1.197794708763      1.197794708763      1.223572722571
    668.706195521382      1.065013246141      1.065013246141      0.989998524914
    668.729714236688      1.090634640418      1.090634640418      1.056195643554
    668.753232951994      1.369598369300      1.369598369300      1.468318737566
    668.776751667300      1.738238491675      1.738238491675      1.896413285614
    668.800270382606      2.088158746015      2.088158746015      2.005512888460
    668.823789097912      2.367146060038      2.367146060038      1.717131770030
    668.847307813218      2.316119131710      2.316119131710      1.217439745540
    668.870826528525      1.713867148428      1.713867148428      0.770487729970
    668.894345243831      0.898369756888      0.898369756888      0.604802302803
    668.917863959137      0.376025555950      0.376025555950      0.773589364151
    668.941382674443      0.222554541650      0.222554541650      1.066084527404
    668.964901389749      0.241460965021      0.241460965021      1.341841287142
```

In the strongest row the mean of xx, yy and zz is 2.15, so before any further broadening σ = 668.8 eV × (2.15/20000) × 549 Å³/(ħc = 1973.3 eV Å) = 2 Mb, as 1 Å² is 100 Mb. The table's scale differs from the bands' by a constant, and on theirs that row is at 5.44 eV.

With the PAW file's arbitrary constant, the hole changes the energy by (-541.891) − (-365.380) = -176.511 eV, and the lowest empty level is at 2.518 eV. So on the scale with that constant, which isn't the photon's energy, the transitions begin at -173.993 eV. This site stands for F1.

A hole in Zn1's 1s shell, on a 3×3×3 mesh. The settings with the hole are below, and then the last cycles without it and with it.

```
ENCUT = 450
LREAL = Auto
NBANDS = 216
ISMEAR = 0
SIGMA = 0.03
METAGGA = R2SCAN
ICORELEVEL = 2
CLNT = 2
CLN = 1
CLL = 0
CLZ = 1
NELECT = 416.0

       N       E                     dE             d eps       ncg     rms          rms(c)
DAV:   8    -0.365447366596E+03   -0.13004E-03   -0.63433E-05  1888   0.127E-01    0.186E-02
DAV:   9    -0.365447413299E+03   -0.46703E-04   -0.32615E-05  1944   0.412E-02
   1 F= -.36544741E+03 E0= -.36544741E+03  d E =-.224919E-25
the core state eigenenergies are
  33-  1s  -9582.3697  2s  -1172.3912  2p  -1019.3063  3s   -131.6749  3p    -85.0997

       N       E                     dE             d eps       ncg     rms          rms(c)
DAV:  15    -0.461320430029E+03    0.92517E-04   -0.71427E-04  5704   0.170E-01    0.591E-02
DAV:  16    -0.461320433442E+03   -0.34128E-05   -0.19130E-04  3432   0.944E-02
   1 F= -.46132043E+03 E0= -.46132043E+03  d E =-.222100E-24
```

The transitions use 528 bands on a 4×4×4 mesh, and are amplified 4e+06 times. These are VASP's rows round the strongest, with the energy in eV on its own scale and ε₂ along xx, yy and zz, cut of the off-diagonal columns, which aren't used:

```
   9534.376266249730      1.052315419648      1.052315419648      2.263519796271
   9534.400651529115      1.041326978456      1.041326978456      1.197180338512
   9534.425036808499      0.858582350955      0.858582350955      0.716348370737
   9534.449422087882      0.606506618672      0.606506618672      1.688873639103
   9534.473807367267      0.516538984220      0.516538984220      4.880952447216
   9534.498192646652      0.629309123347      0.629309123347      9.654471768553
   9534.522577926035      0.753543860078      0.753543860078     12.785403807836
   9534.546963205419      0.682341178835      0.682341178835     11.645195294980
   9534.571348484804      0.474068171732      0.474068171732      7.624852517367
   9534.595733764187      0.433618177006      0.433618177006      4.039509609266
   9534.620119043571      0.785790212378      0.785790212378      2.721442740291
   9534.644504322956      1.427974873424      1.427974873424      3.228599247999
   9534.668889602339      2.079765674555      2.079765674555      3.842765377108
```

In the strongest row the mean of xx, yy and zz is 4.76, so before any further broadening σ = 9534.5 eV × (4.76/4e+06) × 549 Å³/(ħc = 1973.3 eV Å) = 0.316 Mb, as 1 Å² is 100 Mb. The table's scale differs from the bands' by a constant, and on theirs that row is at 9.58 eV.

With the PAW file's arbitrary constant, the hole changes the energy by (-461.320) − (-365.447) = -95.873 eV, and the lowest empty level is at 2.211 eV. So on the scale with that constant, which isn't the photon's energy, the transitions begin at -93.662 eV. This site stands for Zn1.

### Cu, a competing phase

Within 0.02 Å its space group is Fm-3m, and its cell of 1 atom has these vectors in Å, which fix x, y and z: a₁ = (0.0000, 1.7804, 1.7804); a₂ = (1.7804, 0.0000, 1.7804); a₃ = (1.7804, 1.7804, 0.0000). Each atom's number in VASP's tables for this cell (a supercell has its own), its site and its fractional coordinates are:

```
  1 Cu1   0.00000 0.00000 0.00000
```

| Site | Atoms in the cell | Neighbours (within 1.2 times either atom's nearest, as they are or scaled by covalent radii, with no atom but hydrogen between; a cation among anions lists only those) |
| --- | --- | --- |
| Cu1 | 1 | 12 Cu at 2.52 Å |

Its holes are made in a supercell of 27 atoms, in which a hole's images lie at least 7.6 Å away. It has no gap, so the electron stays in the cell, at the Fermi level.

A hole in Cu1's 1s shell, on a 5×5×5 mesh. The settings with the hole are below, and then the last cycles without it and with it.

```
ENCUT = 450
LREAL = Auto
NBANDS = 161
ISMEAR = 0
SIGMA = 0.1
METAGGA = R2SCAN
ICORELEVEL = 2
CLNT = 1
CLN = 1
CLL = 0
CLZ = 1
NELECT = 298.0

       N       E                     dE             d eps       ncg     rms          rms(c)
DAV:  11    -0.292222720376E+03    0.23418E-05   -0.28841E-04  6286   0.191E-01    0.461E-02
DAV:  12    -0.292222712070E+03    0.83057E-05   -0.53605E-05  3448   0.538E-02
   1 F= -.29222271E+03 E0= -.29220093E+03  d E =-.435569E-01
the core state eigenenergies are
   1-  1s  -8902.4910  2s  -1072.9390  2p   -928.5927  3s   -112.7232  3p    -69.3216

       N       E                     dE             d eps       ncg     rms          rms(c)
DAV:  15    -0.347305175349E+03    0.33092E-04   -0.20165E-05  3403   0.389E-02    0.172E-02
DAV:  16    -0.347305157552E+03    0.17797E-04   -0.10328E-05  3246   0.364E-02
   1 F= -.34730516E+03 E0= -.34727864E+03  d E =-.530389E-01
```

The transitions use 336 bands on a 6×6×6 mesh, and are amplified 3e+06 times. These are VASP's rows round the strongest, with the energy in eV on its own scale and ε₂ along xx, yy and zz, cut of the off-diagonal columns, which aren't used:

```
   8872.444594095066      1.292605111069      1.292605111069      1.292605111069
   8872.468422362834      1.198761932278      1.198761932278      1.198761932278
   8872.492250630601      1.067087458395      1.067087458395      1.067087458395
   8872.516078898369      1.003675984403      1.003675984403      1.003675984403
   8872.539907166136      1.132914255151      1.132914255151      1.132914255151
   8872.563735433903      1.423265251659      1.423265251659      1.423265251659
   8872.587563701671      1.664274622999      1.664274622999      1.664274622999
   8872.611391969440      1.662463772264      1.662463772264      1.662463772264
   8872.635220237207      1.450278600200      1.450278600200      1.450278600200
   8872.659048504975      1.184329989509      1.184329989509      1.184329989509
   8872.682876772742      0.942377245434      0.942377245434      0.942377245434
   8872.706705040509      0.751899349322      0.751899349322      0.751899349322
   8872.730533308277      0.627615598848      0.627615598848      0.627615598848
```

In the strongest row the mean of xx, yy and zz is 1.66, so before any further broadening σ = 8872.6 eV × (1.66/3e+06) × 305 Å³/(ħc = 1973.3 eV Å) = 0.076 Mb, as 1 Å² is 100 Mb. The table's scale differs from the bands' by a constant, and on theirs that row is at 22.15 eV.

With the PAW file's arbitrary constant, the hole changes the energy by (-347.279) − (-292.201) = -55.078 eV, and the lowest empty level is at 7.975 eV, with the Fermi level at 7.993. So on the scale with that constant, which isn't the photon's energy, the transitions begin at -55.095 eV. This site stands for Cu1.

### The spectra

Each is the mean over directions and sites, broadened by a Gaussian of 0.7 eV and a Lorentzian of 0.4 eV. Energies are counted from where the reference's curve first reaches half its greatest height. Two crystals' maxima need not be the same features. So the reference's whole curve is moved, in steps of 0.01 eV up to 4 either way, and scaled, until it fits the other best by least squares, leaving out the last 4 eV. The misfit is the root mean square of what is left, as a share of the curve's own, and the shift is given only where that is under 15%. Transitions are kept up to 20 eV above the lowest empty level, or until bands run out, so an edge with weak low states ends soon after its main peak. A charged cell's images would raise a tightly bound final state by their energy and lower a free one by as much, so they aren't corrected for. The error bar is the largest of the difference between two crystals' image energies, the fit's own uncertainty, taken as half the range of shifts whose misfit is within a tenth of the best, and the spectra's step of 0.05 eV. In S1 these sites' edges stand in for their element's other sites: F1, F4, F7 and F8 (of 8 sites). A hole on F closes or all but closes the gap in CsCu2F5, so its charge may spread there. A hole on Cu closes or all but closes the gap in CsCu2F5, so its charge may spread there.

#### F

The curves' zero, the half height of CsZnF3's, lies at -172.69 eV on the scale with the file's constant. The cross-sections are in Mb per atom.

| Energy (eV) | CsZnCuF4 (S1) | CsZnF3 | CsCu2F5 | ZnF2 |
| --- | --- | --- | --- | --- |
| -7.45 | 0 | 0 | 0.000947 | 0 |
| -7.20 | 0 | 0 | 0.00111 | 0 |
| -6.95 | 0 | 0 | 0.00131 | 0 |
| -6.70 | 0 | 0 | 0.00159 | 0 |
| -6.45 | 0.000583 | 0 | 0.00196 | 0 |
| -6.20 | 0.000717 | 0 | 0.00251 | 0 |
| -5.95 | 0.000877 | 0 | 0.00334 | 0 |
| -5.70 | 0.00108 | 0.000828 | 0.00471 | 0 |
| -5.45 | 0.00128 | 0.00128 | 0.00745 | 0 |
| -5.20 | 0.00159 | 0.00164 | 0.0135 | 0 |
| -4.95 | 0.00213 | 0.00199 | 0.0263 | 0 |
| -4.70 | 0.00269 | 0.00232 | 0.0468 | 0.000781 |
| -4.45 | 0.0033 | 0.00271 | 0.0704 | 0.00114 |
| -4.20 | 0.00402 | 0.00315 | 0.0936 | 0.00177 |
| -3.95 | 0.00487 | 0.00371 | 0.11 | 0.00232 |
| -3.70 | 0.00597 | 0.00447 | 0.102 | 0.00282 |
| -3.45 | 0.0074 | 0.00539 | 0.0738 | 0.00349 |
| -3.20 | 0.00943 | 0.00664 | 0.046 | 0.00423 |
| -2.95 | 0.0125 | 0.00821 | 0.0299 | 0.00499 |
| -2.70 | 0.0182 | 0.0103 | 0.0218 | 0.00593 |
| -2.45 | 0.0304 | 0.0128 | 0.0172 | 0.00692 |
| -2.20 | 0.0574 | 0.0164 | 0.0142 | 0.00813 |
| -1.95 | 0.102 | 0.0223 | 0.0126 | 0.0097 |
| -1.70 | 0.144 | 0.0339 | 0.0124 | 0.0118 |
| -1.45 | 0.155 | 0.0584 | 0.0137 | 0.0149 |
| -1.20 | 0.145 | 0.103 | 0.0168 | 0.0197 |
| -0.95 | 0.145 | 0.157 | 0.0228 | 0.0265 |
| -0.70 | 0.156 | 0.192 | 0.0333 | 0.036 |
| -0.45 | 0.169 | 0.219 | 0.0486 | 0.0493 |
| -0.20 | 0.187 | 0.294 | 0.0692 | 0.0717 |
| +0.05 | 0.214 | 0.417 | 0.101 | 0.115 |
| +0.30 | 0.261 | 0.493 | 0.146 | 0.186 |
| +0.55 | 0.337 | 0.468 | 0.195 | 0.279 |
| +0.80 | 0.419 | 0.392 | 0.233 | 0.379 |
| +1.05 | 0.462 | 0.33 | 0.262 | 0.483 |
| +1.30 | 0.456 | 0.3 | 0.288 | 0.588 |
| +1.55 | 0.433 | 0.31 | 0.321 | 0.662 |
| +1.80 | 0.415 | 0.364 | 0.363 | 0.665 |
| +2.05 | 0.41 | 0.45 | 0.415 | 0.626 |
| +2.30 | 0.41 | 0.55 | 0.477 | 0.599 |
| +2.55 | 0.413 | 0.649 | 0.541 | 0.579 |
| +2.80 | 0.419 | 0.722 | 0.593 | 0.539 |
| +3.05 | 0.43 | 0.733 | 0.615 | 0.479 |
| +3.30 | 0.443 | 0.679 | 0.599 | 0.417 |
| +3.55 | 0.452 | 0.605 | 0.565 | 0.372 |
| +3.80 | 0.457 | 0.564 | 0.54 | 0.351 |
| +4.05 | 0.462 | 0.555 | 0.534 | 0.348 |
| +4.30 | 0.473 | 0.54 | 0.535 | 0.37 |
| +4.55 | 0.493 | 0.501 | 0.533 | 0.425 |
| +4.80 | 0.519 | 0.454 | 0.523 | 0.492 |
| +5.05 | 0.539 | 0.415 | 0.506 | 0.531 |
| +5.30 | 0.54 | 0.386 | 0.482 | 0.542 |
| +5.55 | 0.521 | 0.36 | 0.45 | 0.571 |
| +5.80 | 0.493 | 0.336 | 0.413 | 0.624 |
| +6.05 | 0.464 | 0.318 | 0.374 | 0.648 |
| +6.30 | 0.439 | 0.314 | 0.345 | 0.621 |
| +6.55 | 0.419 | 0.325 | 0.33 | 0.565 |
| +6.80 | 0.407 | 0.349 | 0.325 | 0.513 |
| +7.05 | 0.4 | 0.375 | 0.325 | 0.492 |
| +7.30 | 0.397 | 0.394 | 0.332 | 0.523 |
| +7.55 | 0.393 | 0.394 | 0.347 | 0.603 |
| +7.80 | 0.387 | 0.371 | 0.365 | 0.685 |
| +8.05 | 0.382 | 0.335 | 0.381 | 0.711 |
| +8.30 | 0.377 | 0.302 | 0.388 | 0.672 |
| +8.55 | 0.368 | 0.284 | 0.39 | 0.601 |
| +8.80 | 0.353 | 0.279 | 0.392 | 0.531 |
| +9.05 | 0.335 | 0.277 | 0.391 | 0.472 |
| +9.30 | 0.319 | 0.273 | 0.384 | 0.416 |
| +9.55 | 0.309 | 0.268 | 0.367 | 0.364 |
| +9.80 | 0.304 | 0.263 | 0.343 | 0.321 |
| +10.05 | 0.302 | 0.258 | 0.32 | 0.29 |
| +10.30 | 0.3 | 0.251 | 0.306 | 0.269 |
| +10.55 | 0.295 | 0.247 | 0.305 | 0.25 |
| +10.80 | 0.291 | 0.248 | 0.311 | 0.229 |
| +11.05 | 0.288 | 0.255 | 0.318 | 0.204 |
| +11.30 | 0.283 | 0.259 | 0.322 | 0.179 |
| +11.55 | 0.276 | 0.259 | 0.325 | 0.163 |
| +11.80 | 0.267 | 0.257 | 0.326 | 0.155 |
| +12.05 | 0.257 | 0.252 | 0.326 | 0.147 |
| +12.30 | 0.249 | 0.25 | 0.323 | 0.135 |
| +12.55 | 0.241 | 0.25 | 0.316 | 0.122 |
| +12.80 | 0.235 | 0.253 | 0.307 | 0.114 |
| +13.05 | 0.234 | 0.254 | 0.301 | 0.115 |
| +13.30 | 0.236 | 0.256 | 0.302 | 0.123 |
| +13.55 | 0.241 | 0.257 | 0.307 | 0.132 |
| +13.80 | 0.245 | 0.257 | 0.312 | 0.136 |
| +14.05 | 0.248 | 0.257 | 0.312 | 0.13 |
| +14.30 | 0.249 | 0.261 | 0.307 | 0.119 |
| +14.55 | 0.25 | 0.267 |  | 0.108 |
| +14.80 | 0.249 | 0.267 |  | 0.102 |
| +15.05 | 0.247 | 0.254 |  | 0.104 |
| +15.30 | 0.246 | 0.237 |  | 0.118 |
| +15.55 | 0.244 | 0.225 |  | 0.137 |
| +15.80 | 0.242 | 0.218 |  | 0.151 |
| +16.05 | 0.239 | 0.214 |  | 0.156 |
| +16.30 | 0.236 | 0.211 |  | 0.16 |
| +16.55 | 0.231 | 0.212 |  | 0.171 |
| +16.80 | 0.225 | 0.217 |  | 0.179 |
| +17.05 |  | 0.224 |  | 0.179 |
| +17.30 |  | 0.226 |  | 0.178 |
| +17.55 |  | 0.222 |  | 0.185 |

#### Cu

The curves' zero, the half height of CsCu2F5's, lies at -46.30 eV on the scale with the file's constant. The cross-sections are in Mb per atom.

| Energy (eV) | CsZnCuF4 (S1) | CsCu2F5 | Cu |
| --- | --- | --- | --- |
| -14.65 | 0 | 0 | 0 |
| -14.40 | 0 | 0 | 0 |
| -14.15 | 0 | 0 | 0 |
| -13.90 | 0 | 0 | 0 |
| -13.65 | 0 | 0 | 0.0000523 |
| -13.40 | 0 | 0 | 0.0000664 |
| -13.15 | 0.0000634 | 0 | 0.0000833 |
| -12.90 | 0.000106 | 0 | 0.000103 |
| -12.65 | 0.000141 | 0 | 0.000127 |
| -12.40 | 0.00017 | 0 | 0.000151 |
| -12.15 | 0.000199 | 0 | 0.000179 |
| -11.90 | 0.000233 | 0 | 0.000211 |
| -11.65 | 0.000276 | 0.0000938 | 0.00025 |
| -11.40 | 0.000323 | 0.000125 | 0.000297 |
| -11.15 | 0.000379 | 0.000144 | 0.000355 |
| -10.90 | 0.000448 | 0.000182 | 0.000427 |
| -10.65 | 0.000537 | 0.000277 | 0.000523 |
| -10.40 | 0.00066 | 0.000419 | 0.000655 |
| -10.15 | 0.00085 | 0.000554 | 0.000855 |
| -9.90 | 0.00119 | 0.000653 | 0.0012 |
| -9.65 | 0.00186 | 0.00068 | 0.00188 |
| -9.40 | 0.00303 | 0.000598 | 0.00331 |
| -9.15 | 0.00432 | 0.000443 | 0.00591 |
| -8.90 | 0.00488 | 0.000303 | 0.00954 |
| -8.65 | 0.00485 | 0.000226 | 0.0133 |
| -8.40 | 0.00569 | 0.000203 | 0.0162 |
| -8.15 | 0.00927 | 0.000215 | 0.0177 |
| -7.90 | 0.0173 | 0.000243 | 0.0181 |
| -7.65 | 0.029 | 0.000286 | 0.0183 |
| -7.40 | 0.0399 | 0.000349 | 0.0189 |
| -7.15 | 0.0447 | 0.000444 | 0.0197 |
| -6.90 | 0.0416 | 0.000595 | 0.0198 |
| -6.65 | 0.0338 | 0.000837 | 0.0191 |
| -6.40 | 0.0272 | 0.00121 | 0.0181 |
| -6.15 | 0.0241 | 0.00178 | 0.0174 |
| -5.90 | 0.0232 | 0.00256 | 0.0173 |
| -5.65 | 0.022 | 0.00351 | 0.017 |
| -5.40 | 0.0205 | 0.00454 | 0.0163 |
| -5.15 | 0.0196 | 0.00564 | 0.0153 |
| -4.90 | 0.0194 | 0.00693 | 0.0145 |
| -4.65 | 0.0199 | 0.0086 | 0.0143 |
| -4.40 | 0.0208 | 0.0108 | 0.0145 |
| -4.15 | 0.0213 | 0.0135 | 0.0151 |
| -3.90 | 0.0213 | 0.0161 | 0.016 |
| -3.65 | 0.0214 | 0.0185 | 0.0173 |
| -3.40 | 0.0218 | 0.0201 | 0.019 |
| -3.15 | 0.0222 | 0.0208 | 0.0205 |
| -2.90 | 0.0225 | 0.0208 | 0.0214 |
| -2.65 | 0.0232 | 0.0209 | 0.021 |
| -2.40 | 0.0243 | 0.0217 | 0.02 |
| -2.15 | 0.0258 | 0.0227 | 0.0197 |
| -1.90 | 0.0279 | 0.0235 | 0.0203 |
| -1.65 | 0.0304 | 0.0239 | 0.0216 |
| -1.40 | 0.0332 | 0.0237 | 0.0227 |
| -1.15 | 0.0356 | 0.0232 | 0.0229 |
| -0.90 | 0.0373 | 0.0234 | 0.0228 |
| -0.65 | 0.0382 | 0.0247 | 0.0229 |
| -0.40 | 0.0387 | 0.027 | 0.0233 |
| -0.15 | 0.0398 | 0.0302 | 0.0239 |
| +0.10 | 0.0411 | 0.0341 | 0.0252 |
| +0.35 | 0.042 | 0.0376 | 0.027 |
| +0.60 | 0.043 | 0.0401 | 0.0283 |
| +0.85 | 0.0444 | 0.0423 | 0.0287 |
| +1.10 | 0.0455 | 0.0447 | 0.0287 |
| +1.35 | 0.0452 | 0.0467 | 0.0289 |
| +1.60 | 0.0441 | 0.048 | 0.03 |
| +1.85 | 0.0433 | 0.049 | 0.0317 |
| +2.10 | 0.0434 | 0.0506 | 0.0331 |
| +2.35 | 0.0444 | 0.0532 | 0.0337 |
| +2.60 | 0.0459 | 0.0571 | 0.0338 |
| +2.85 | 0.0468 | 0.061 | 0.0346 |
| +3.10 | 0.0471 | 0.0635 | 0.0365 |
| +3.35 | 0.0475 | 0.0641 | 0.0387 |
| +3.60 | 0.0481 | 0.0634 | 0.0404 |
| +3.85 | 0.0486 | 0.0622 | 0.0416 |
| +4.10 | 0.0492 | 0.0613 | 0.0424 |
| +4.35 | 0.05 | 0.0613 | 0.0426 |
| +4.60 | 0.0504 | 0.0625 | 0.0434 |
| +4.85 | 0.0497 | 0.063 | 0.0454 |
| +5.10 | 0.0482 | 0.0615 | 0.0478 |
| +5.35 | 0.0466 | 0.0592 | 0.0489 |
| +5.60 | 0.0455 | 0.0579 | 0.0485 |
| +5.85 | 0.0452 | 0.0574 | 0.0473 |
| +6.10 | 0.0449 | 0.0568 | 0.0458 |
| +6.35 | 0.0445 | 0.0558 | 0.0449 |
| +6.60 | 0.0446 | 0.0548 | 0.044 |
| +6.85 | 0.046 | 0.0536 | 0.042 |
| +7.10 | 0.0486 | 0.053 | 0.0389 |
| +7.35 | 0.0511 |  | 0.0368 |
| +7.60 | 0.0528 |  | 0.0364 |
| +7.85 | 0.0535 |  | 0.0367 |
| +8.10 | 0.0533 |  | 0.0373 |
| +8.35 | 0.0521 |  | 0.0379 |
| +8.60 | 0.0501 |  | 0.0374 |
| +8.85 | 0.0476 |  | 0.0351 |
| +9.10 | 0.0449 |  | 0.0321 |
| +9.35 | 0.0425 |  | 0.0296 |
| +9.60 | 0.0404 |  | 0.028 |
| +9.85 |  |  | 0.0273 |
| +10.10 |  |  | 0.0273 |

#### Zn

The curves' zero, the half height of CsZnF3's, lies at -89.62 eV on the scale with the file's constant. The cross-sections are in Mb per atom.

| Energy (eV) | CsZnCuF4 (S1) | CsZnF3 | ZnF2 |
| --- | --- | --- | --- |
| -7.10 | 0 | 0 | 0 |
| -6.85 | 0 | 0 | 0 |
| -6.60 | 0 | 0 | 0 |
| -6.35 | 0 | 0 | 0 |
| -6.10 | 0 | 0 | 0 |
| -5.85 | 0.000113 | 0 | 0 |
| -5.60 | 0.000151 | 0.000141 | 0 |
| -5.35 | 0.000206 | 0.000226 | 0 |
| -5.10 | 0.000287 | 0.000309 | 0.000131 |
| -4.85 | 0.000406 | 0.000415 | 0.000185 |
| -4.60 | 0.000627 | 0.000562 | 0.000247 |
| -4.35 | 0.00101 | 0.000807 | 0.000336 |
| -4.10 | 0.00146 | 0.0012 | 0.000454 |
| -3.85 | 0.00172 | 0.00163 | 0.000579 |
| -3.60 | 0.00179 | 0.00179 | 0.0007 |
| -3.35 | 0.00203 | 0.00166 | 0.00085 |
| -3.10 | 0.0026 | 0.00152 | 0.00105 |
| -2.85 | 0.00321 | 0.00157 | 0.00136 |
| -2.60 | 0.00356 | 0.0018 | 0.00192 |
| -2.35 | 0.00369 | 0.00221 | 0.00286 |
| -2.10 | 0.00398 | 0.00291 | 0.00405 |
| -1.85 | 0.00484 | 0.00412 | 0.00519 |
| -1.60 | 0.00668 | 0.00609 | 0.00632 |
| -1.35 | 0.00979 | 0.00908 | 0.00775 |
| -1.10 | 0.0141 | 0.0134 | 0.00981 |
| -0.85 | 0.0191 | 0.0195 | 0.013 |
| -0.60 | 0.0241 | 0.0275 | 0.0172 |
| -0.35 | 0.0291 | 0.0378 | 0.0216 |
| -0.10 | 0.0343 | 0.0529 | 0.0263 |
| +0.15 | 0.0409 | 0.0728 | 0.0321 |
| +0.40 | 0.049 | 0.0889 | 0.0394 |
| +0.65 | 0.0562 | 0.0937 | 0.0494 |
| +0.90 | 0.0606 | 0.09 | 0.0629 |
| +1.15 | 0.0641 | 0.0832 | 0.0784 |
| +1.40 | 0.0698 | 0.0747 | 0.0928 |
| +1.65 | 0.0775 | 0.0669 | 0.101 |
| +1.90 | 0.0854 | 0.0635 | 0.101 |
| +2.15 | 0.0926 | 0.0656 | 0.0965 |
| +2.40 | 0.0991 | 0.0696 | 0.0948 |
| +2.65 | 0.104 | 0.0718 | 0.0984 |
| +2.90 | 0.106 | 0.0708 | 0.106 |
| +3.15 | 0.106 | 0.0694 | 0.115 |
| +3.40 | 0.107 | 0.0725 | 0.117 |
| +3.65 | 0.107 | 0.0811 | 0.103 |
| +3.90 | 0.107 | 0.091 | 0.0797 |
| +4.15 | 0.105 | 0.0991 | 0.0598 |
| +4.40 | 0.0986 | 0.106 | 0.0516 |
| +4.65 | 0.0904 | 0.113 | 0.0546 |
| +4.90 | 0.0823 | 0.116 | 0.0653 |
| +5.15 | 0.0756 | 0.112 | 0.0792 |
| +5.40 | 0.0697 | 0.0972 | 0.0891 |
| +5.65 | 0.0636 | 0.0766 | 0.0897 |
| +5.90 | 0.0571 | 0.0574 | 0.0825 |
| +6.15 | 0.0513 | 0.0445 | 0.0726 |
| +6.40 | 0.0467 | 0.038 | 0.063 |
| +6.65 | 0.0433 | 0.0354 | 0.0555 |
| +6.90 | 0.0407 | 0.0344 | 0.0516 |
| +7.15 | 0.0383 | 0.0338 | 0.0513 |
| +7.40 | 0.0357 | 0.0327 | 0.0514 |
| +7.65 | 0.0331 | 0.0307 | 0.0488 |
| +7.90 | 0.0308 | 0.0283 | 0.0434 |
| +8.15 | 0.0289 | 0.0266 | 0.038 |
| +8.40 | 0.0281 | 0.0256 | 0.0345 |
| +8.65 | 0.0286 | 0.025 | 0.0329 |
| +8.90 | 0.0295 | 0.0244 | 0.0318 |
| +9.15 | 0.0296 | 0.0237 | 0.0306 |
| +9.40 | 0.0287 | 0.0236 | 0.0289 |
| +9.65 | 0.0275 | 0.024 | 0.0266 |
| +9.90 | 0.0267 | 0.0245 | 0.0249 |
| +10.15 | 0.0267 | 0.0245 | 0.0246 |
| +10.40 | 0.0276 | 0.0239 | 0.0257 |
| +10.65 | 0.0288 | 0.0233 | 0.0272 |
| +10.90 | 0.0295 | 0.0233 | 0.0282 |
| +11.15 | 0.029 | 0.0243 | 0.0289 |
| +11.40 | 0.0279 | 0.0261 | 0.029 |
| +11.65 | 0.0268 | 0.0282 | 0.0274 |
| +11.90 | 0.0263 | 0.0299 | 0.0244 |
| +12.15 | 0.0261 | 0.0307 | 0.0219 |
| +12.40 | 0.0262 | 0.0304 | 0.0213 |
| +12.65 | 0.0263 | 0.0294 | 0.0223 |
| +12.90 | 0.0262 | 0.028 | 0.0228 |
| +13.15 | 0.0257 | 0.0264 | 0.0213 |
| +13.40 | 0.0251 | 0.025 | 0.0194 |
| +13.65 | 0.0246 | 0.0247 | 0.0187 |
| +13.90 | 0.0243 | 0.0259 | 0.0194 |
| +14.15 | 0.0244 | 0.0276 | 0.0207 |
| +14.40 | 0.0246 | 0.0286 | 0.022 |
| +14.65 | 0.0244 | 0.0288 | 0.0237 |
| +14.90 |  | 0.0285 |  |

#### Cs

The curves' zero, the half height of CsZnF3's, lies at 588.14 eV on the scale with the file's constant. The cross-sections are in Mb per atom.

| Energy (eV) | CsZnCuF4 (S1) | CsZnF3 | CsCu2F5 |
| --- | --- | --- | --- |
| -10.55 | 0 | 0 | 0 |
| -10.30 | 0 | 0 | 0 |
| -10.05 | 0 | 0 | 0 |
| -9.80 | 0 | 0 | 0 |
| -9.55 | 0 | 0 | 0 |
| -9.30 | 0 | 0 | 0 |
| -9.05 | 0.0000114 | 0 | 0 |
| -8.80 | 0.0000139 | 0 | 0 |
| -8.55 | 0.0000167 | 0 | 0 |
| -8.30 | 0.0000203 | 0 | 0.0000123 |
| -8.05 | 0.0000247 | 0 | 0.000018 |
| -7.80 | 0.0000303 | 0 | 0.0000274 |
| -7.55 | 0.0000371 | 0 | 0.0000416 |
| -7.30 | 0.000046 | 0.0000157 | 0.0000582 |
| -7.05 | 0.0000582 | 0.0000192 | 0.0000746 |
| -6.80 | 0.0000765 | 0.000024 | 0.0000872 |
| -6.55 | 0.000107 | 0.0000298 | 0.0000905 |
| -6.30 | 0.000165 | 0.0000374 | 0.0000841 |
| -6.05 | 0.000283 | 0.0000466 | 0.0000764 |
| -5.80 | 0.000491 | 0.0000585 | 0.0000758 |
| -5.55 | 0.000786 | 0.0000732 | 0.0000839 |
| -5.30 | 0.00112 | 0.0000931 | 0.0000984 |
| -5.05 | 0.0014 | 0.000123 | 0.00012 |
| -4.80 | 0.00152 | 0.000173 | 0.000152 |
| -4.55 | 0.00149 | 0.000259 | 0.000206 |
| -4.30 | 0.00137 | 0.000401 | 0.000305 |
| -4.05 | 0.00125 | 0.000625 | 0.000487 |
| -3.80 | 0.00124 | 0.000947 | 0.000807 |
| -3.55 | 0.00144 | 0.00133 | 0.00131 |
| -3.30 | 0.00177 | 0.00169 | 0.00195 |
| -3.05 | 0.00207 | 0.00199 | 0.00246 |
| -2.80 | 0.00226 | 0.00225 | 0.00265 |
| -2.55 | 0.00245 | 0.00245 | 0.00267 |
| -2.30 | 0.00268 | 0.00248 | 0.0027 |
| -2.05 | 0.0029 | 0.00236 | 0.00278 |
| -1.80 | 0.00307 | 0.00233 | 0.00303 |
| -1.55 | 0.00324 | 0.00263 | 0.00361 |
| -1.30 | 0.00347 | 0.00331 | 0.00449 |
| -1.05 | 0.00377 | 0.0042 | 0.00538 |
| -0.80 | 0.0041 | 0.00506 | 0.006 |
| -0.55 | 0.00447 | 0.00585 | 0.00642 |
| -0.30 | 0.00495 | 0.00654 | 0.00677 |
| -0.05 | 0.00547 | 0.00704 | 0.00697 |
| +0.20 | 0.00593 | 0.00727 | 0.00683 |
| +0.45 | 0.00627 | 0.00734 | 0.00636 |
| +0.70 | 0.00649 | 0.00739 | 0.00582 |
| +0.95 | 0.00654 | 0.00742 | 0.00547 |
| +1.20 | 0.00636 | 0.00733 | 0.0053 |
| +1.45 | 0.00608 | 0.00702 | 0.00526 |
| +1.70 | 0.00594 | 0.00649 | 0.0054 |
| +1.95 | 0.00603 | 0.006 | 0.00578 |
| +2.20 | 0.00633 | 0.0058 | 0.00632 |
| +2.45 | 0.00672 | 0.00598 | 0.00692 |
| +2.70 | 0.00708 | 0.00655 | 0.00755 |
| +2.95 | 0.0073 | 0.0075 | 0.00837 |
| +3.20 | 0.00747 | 0.00865 | 0.00942 |
| +3.45 | 0.00777 | 0.0096 | 0.0103 |
| +3.70 | 0.00819 | 0.0102 | 0.0108 |
| +3.95 | 0.00866 | 0.0107 | 0.0109 |
| +4.20 | 0.00912 | 0.0111 | 0.0109 |
| +4.45 | 0.00954 | 0.0113 | 0.0111 |
| +4.70 | 0.0099 | 0.0115 | 0.0111 |
| +4.95 | 0.0102 | 0.0119 | 0.0109 |
| +5.20 | 0.0103 | 0.0127 | 0.0104 |
| +5.45 | 0.0105 | 0.0137 | 0.01 |
| +5.70 | 0.0107 | 0.0141 | 0.00999 |
| +5.95 | 0.011 | 0.0135 | 0.0102 |
| +6.20 | 0.0111 | 0.0122 | 0.0104 |
| +6.45 | 0.011 | 0.0109 | 0.0101 |
| +6.70 | 0.0104 | 0.00999 | 0.00945 |
| +6.95 | 0.00957 | 0.00919 | 0.00861 |
| +7.20 | 0.00856 | 0.00838 | 0.008 |
| +7.45 | 0.00763 | 0.00753 | 0.00764 |
| +7.70 | 0.00695 | 0.00678 | 0.00739 |
| +7.95 | 0.00653 | 0.00635 | 0.00725 |
| +8.20 | 0.0063 | 0.00622 | 0.0072 |
| +8.45 | 0.00619 | 0.00619 | 0.00707 |
| +8.70 | 0.00614 | 0.00606 | 0.00676 |
| +8.95 | 0.00618 | 0.00578 | 0.00635 |
| +9.20 | 0.0063 | 0.00545 | 0.00597 |
| +9.45 | 0.00645 | 0.00518 | 0.00568 |
| +9.70 | 0.00664 | 0.00496 | 0.00552 |
| +9.95 | 0.00682 | 0.00476 | 0.00547 |
| +10.20 | 0.00693 | 0.00461 | 0.00544 |
| +10.45 | 0.00698 | 0.00459 | 0.00532 |
| +10.70 | 0.00705 | 0.00468 | 0.00511 |
| +10.95 | 0.00712 | 0.00476 | 0.00488 |
| +11.20 | 0.00701 | 0.00476 | 0.00465 |
| +11.45 | 0.00674 | 0.00475 |  |
| +11.70 | 0.00647 | 0.00478 |  |
| +11.95 | 0.00633 | 0.00483 |  |
| +12.20 | 0.00631 | 0.00486 |  |
| +12.45 | 0.0063 | 0.00489 |  |
| +12.70 | 0.0062 | 0.00497 |  |
| +12.95 | 0.006 | 0.00511 |  |
| +13.20 |  | 0.00526 |  |
| +13.45 |  | 0.00538 |  |
| +13.70 |  | 0.00541 |  |
| +13.95 |  | 0.00537 |  |

| Element | Phase | Fitted shift (eV) | The fit's uncertainty (eV) | Difference of image energies (eV) |
| --- | --- | --- | --- | --- |
| Cs | CsZnCuF4 (S1) | +0.31 | 0.28 | 0.10 |
| Cs | CsCu2F5 | -0.32 | 0.29 | 0.13 |

| Element | Phase | Reference | Up to five most prominent maxima, in eV (height in Mb) | Misfit to the reference (%) | Shift that aligns them (eV) |
| --- | --- | --- | --- | --- | --- |
| F | CsZnCuF4 (S1) | CsZnF3 | +1.2 (0.464), +5.2 (0.542) | 23.4 | shapes differ |
| F | CsZnF3 | CsZnF3 | +0.4 (0.495), +3.0 (0.737), +7.4 (0.397) | the reference |  |
| F | CsCu2F5 | CsZnF3 | -3.9 (0.11), +3.1 (0.615), +8.9 (0.392), +11.9 (0.327) | 23.5 | shapes differ |
| F | ZnF2 | CsZnF3 | +1.7 (0.673), +6.0 (0.648), +8.0 (0.711), +13.8 (0.136) | 39.4 | shapes differ |
| Cu | CsZnCuF4 (S1) | CsCu2F5 | -7.1 (0.0447), +1.1 (0.0456), +4.5 (0.0504), +7.9 (0.0536) | 28.6 | shapes differ |
| Cu | CsCu2F5 | CsCu2F5 | +3.3 (0.0641), +4.8 (0.063) | the reference |  |
| Cu | Cu | CsCu2F5 | -7.0 (0.0199), -2.8 (0.0214), +5.4 (0.0489), +8.4 (0.038) | 27.3 | shapes differ |
| Zn | CsZnCuF4 (S1) | CsZnF3 | +3.8 (0.107) | 29.7 | shapes differ |
| Zn | CsZnF3 | CsZnF3 | +0.6 (0.0937), +4.9 (0.116), +12.2 (0.0307) | the reference |  |
| Zn | ZnF2 | CsZnF3 | +1.7 (0.102), +3.3 (0.117), +5.5 (0.0906), +11.3 (0.0291) | 29.5 | shapes differ |
| Cs | CsZnCuF4 (S1) | CsZnF3 | +0.9 (0.00655), +6.2 (0.0111), +10.9 (0.00712) | 13.6 | +0.31 ± 0.28 |
| Cs | CsZnF3 | CsZnF3 | +1.0 (0.00742), +5.6 (0.0141) | the reference |  |
| Cs | CsCu2F5 | CsZnF3 | +0.0 (0.00698), +4.6 (0.0112), +6.2 (0.0104) | 13.9 | -0.32 ± 0.29 |

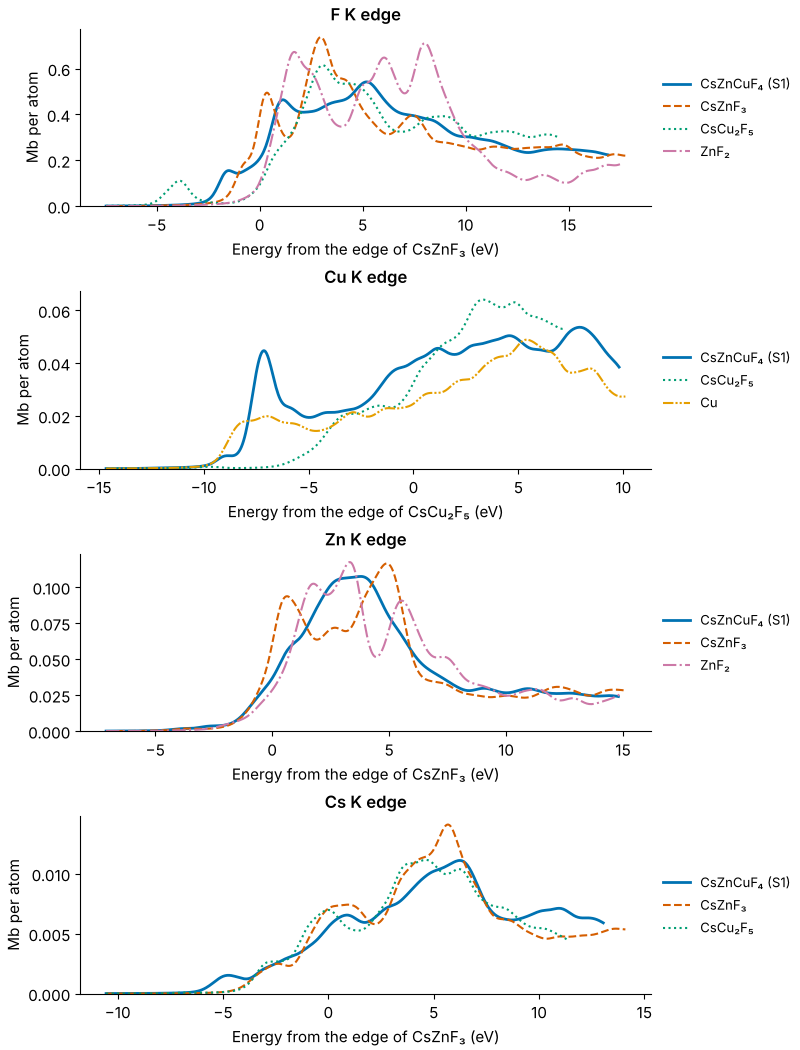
The K edges of a powder of CsZnCuF4 (S1) and of its competing phases, with a whole core hole, in r²SCAN. Lines are broadened by a Gaussian of 0.7 eV and a Lorentzian of 0.4 eV. The hole's lifetime isn't included, and would blur a heavy element's edge much more.

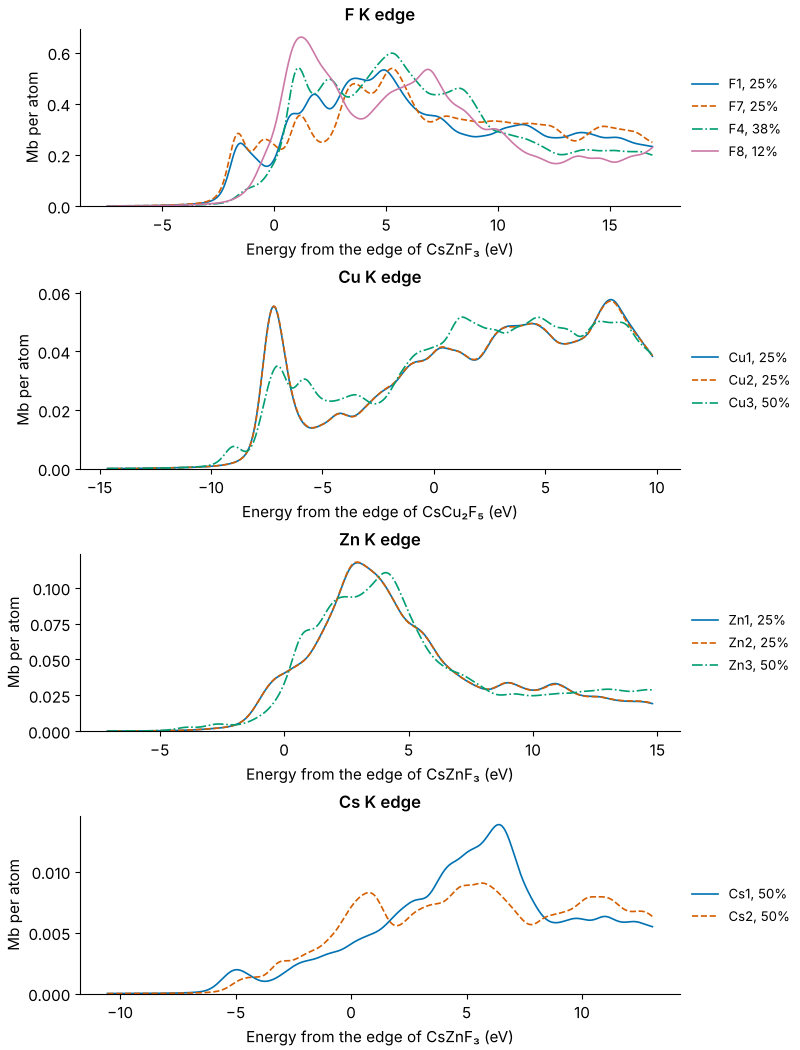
The K edges of single sites of CsZnCuF4 (S1), each with the share of the element's atoms that it stands for.


Each is the whole time from the start to the converged result. Like runs can differ several times over from one machine to another.

```
```

Further known sources of error: the form of the fit or interpolation.

## Surface energies, cleavage and equilibrium shape of CsZnCuF₄, polymorph S1

### Set-up

The slabs are cut from polymorph S1, as DFT relaxed it. Miller indices refer to the conventional P-1 cell with a = 6.188, b = 7.244 and c = 10.071 Å, α = 93.8°, β = 90.1° and γ = 90.1°.

A face's energy γ is what it costs to make a unit of its area, found from a slab with two faces: γ = (E_slab − N e_crystal)/2A, where the slab has N atoms and A is the area of one side. It sets which faces a crystal shows, where it cleaves, and how much small particles or thin films pay for their surface.

The many faces and cuts are ranked first in PET-MAD, an open machine-learned potential trained on r²SCAN, with the D3 dispersion correction added. The faces tried are the lattice's densest planes and those whose planes of atoms lie furthest apart. Each is cut between every two planes of atoms, through a plane whose atoms can be shared between the two sides, and along the path that breaks the weakest bonds, which needn't be flat. Every slab has the crystal's own composition. The lowest cuts are relaxed with their middle held, first in their own symmetry and then after a random shake of 0.1 Å.

### The ranking in PET-MAD

| Face | Spacing of lattice planes (Å) | Widest empty space between planes of atoms (Å) | Faces of its kind, with their opposites |
| --- | --- | --- | --- |
| (001) | 10.05 | 0.87 | 2 |
| (010) | 7.23 | 1.30 | 2 |
| (100) | 6.19 | 1.42 | 2 |
| (0 1 −1) | 6.06 | 1.27 | 2 |
| (011) | 5.69 | 0.90 | 2 |
| (1 0 −1) | 5.27 | 0.81 | 2 |
| (101) | 5.27 | 0.81 | 2 |
| (1 −1 0) | 4.70 | 0.40 | 2 |
| (110) | 4.70 | 0.41 | 2 |
| (1 −1 1) | 4.33 | 0.46 | 2 |

For the cuts that were relaxed the program returned the following, with energies in J/m². Each relaxation has at most 90 steps, and a shake is kept only if it gains over 0.02 J/m² and 4%. A result is rejected if an atom moves over 3 Å, atoms come too close, the slab swells by 2.4 Å or its surface energy falls below −0.03 J/m², which may also drop a real reconstruction. Broken bonds are counted for one surface cell, whose area is given. A bond's cutoff is put in the widest gap among that pair's distances in the crystal, between 1.15 and 1.4 times the shortest, which gives 3.74 Å for Cs–F, 2.42 Å for Cu–F and 2.49 Å for Zn–F.

| Face | Atoms | Area (Å²) | Like sides | Broken bonds | Largest move (Å) | As cut | Relaxed | Shaken |
| --- | --- | --- | --- | --- | --- | --- | --- | --- |
| (011) | 56 | 79.1 | yes | 2 Zn–F, 12 Cs–F, 2 Cu–F | 0.25 | 0.467 | 0.382 | 0.380 |
| (011) | 56 | 79.1 | yes | 10 Cs–F, 4 Cu–F | 1.02 | 0.918 | 0.480 | 0.480 |
| (001) | 56 | 44.8 | no | 2 Zn–F, 5 Cs–F, 1 Cu–F | 0.57 | 0.616 | 0.487 | 0.487 |
| (101) | 112 | 171.1 | no | 23 Cs–F, 8 Zn–F, 1 Cu–F | 0.98 | 0.681 | 0.489 | 0.489 |
| (1 0 −1) | 112 | 170.9 | no | 1 Cu–F, 8 Zn–F, 23 Cs–F | 1.01 | 0.685 | 0.491 | 0.491 |
| (101) | 56 | 85.5 | no | 12 Cs–F, 4 Zn–F | 0.86 | 0.626 | 0.503 | 0.503 |
| (1 0 −1) | 56 | 85.4 | no | 4 Zn–F, 12 Cs–F | 0.76 | 0.630 | 0.505 | 0.505 |
| (011) | 56 | 79.1 | no | 4 Zn–F, 12 Cs–F | 1.80 | 0.678 | 0.559 | 0.519 |
| (011) | 112 | 158.3 | no | 23 Cs–F, 8 Zn–F, 1 Cu–F | 1.79 | 0.683 | 0.522 | 0.522 |
| (011) | 112 | 158.3 | no | 8 Zn–F, 24 Cs–F | 1.52 | 0.678 | 0.559 | 0.524 |
| (011) | 56 | 79.1 | no | 11 Cs–F, 4 Zn–F, 1 Cu–F | 1.77 | 0.688 | 0.524 | 0.524 |
| (100) | 56 | 72.8 | no | 9 Cs–F, 4 Zn–F | 1.03 | 0.813 | 0.528 | 0.528 |
| (100) | 56 | 72.8 | no | 9 Cs–F, 4 Zn–F | 1.02 | 0.814 | 0.531 | 0.531 |
| (011) | 56 | 79.1 | yes | 12 Cs–F, 2 Zn–F | 0.89 | 0.630 | 0.531 | 0.531 |
| (100) | 56 | 72.8 | no | 11 Cs–F, 4 Zn–F | 2.36 | 0.968 | 0.532 | 0.532 |
| (101) | 56 | 85.5 | no | 4 Zn–F, 11 Cs–F, 1 Cu–F | 0.82 | 0.785 | 0.535 | 0.535 |
| (100) | 56 | 72.8 | no | 10 Cs–F, 3 Zn–F, 1 Cu–F | 1.13 | 0.864 | 0.536 | 0.536 |
| (100) | 112 | 145.6 | no | 20 Cs–F, 6 Zn–F, 2 Cu–F | 1.13 | 0.864 | 0.536 | 0.536 |
| (1 0 −1) | 56 | 85.4 | no | 4 Zn–F, 11 Cs–F, 1 Cu–F | 0.81 | 0.788 | 0.538 | 0.538 |
| (100) | 56 | 72.8 | no | 11 Cs–F, 4 Zn–F | 1.65 | 0.969 | 0.545 | 0.545 |
| (001) | 112 | 89.6 | no | 16 Cs–F, 4 Zn–F, 2 Cu–F | 0.63 | 0.745 | 0.546 | 0.546 |
| (001) | 56 | 44.8 | no | 8 Cs–F, 2 Zn–F, 1 Cu–F | 0.63 | 0.745 | 0.546 | 0.546 |
| (001) | 112 | 89.6 | no | 4 Zn–F, 16 Cs–F, 2 Cu–F | 0.77 | 0.745 | 0.551 | 0.551 |
| (1 −1 0) | 56 | 95.8 | no | 4 Zn–F, 11 Cs–F, 2 Cu–F | 1.40 | 0.845 | 0.559 | 0.559 |
| (110) | 56 | 95.9 | no | 4 Zn–F, 11 Cs–F, 2 Cu–F | 1.35 | 0.842 | 0.561 | 0.561 |
| (110) | 56 | 95.9 | no | 6 Zn–F, 16 Cs–F | 1.75 | 0.849 | 0.570 | 0.570 |
| (100) | 112 | 145.6 | yes | 2 Cu–F, 6 Zn–F, 24 Cs–F | 2.40 | 1.264 | 0.576 | 0.576 |
| (1 −1 0) | 56 | 95.8 | no | 14 Cs–F, 5 Zn–F, 1 Cu–F | 1.75 | 0.960 | 0.577 | 0.577 |
| (110) | 56 | 95.9 | no | 14 Cs–F, 1 Cu–F, 5 Zn–F | 1.76 | 0.961 | 0.578 | 0.578 |
| (1 −1 1) | 84 | 104.0 | no | 2 Cu–F, 6 Zn–F, 14 Cs–F | 2.46 | 1.184 | 0.587 | 0.587 |
| (110) | 112 | 191.7 | no | 8 Zn–F, 28 Cs–F, 4 Cu–F | 1.45 | 0.977 | 0.588 | 0.588 |
| (110) | 56 | 95.9 | no | 4 Zn–F, 14 Cs–F, 2 Cu–F | 1.45 | 0.977 | 0.588 | 0.588 |
| (1 −1 1) | 84 | 104.0 | no | 3 Cu–F, 6 Zn–F, 16 Cs–F | 1.83 | 1.179 | 0.594 | 0.594 |
| (1 −1 1) | 168 | 208.0 | no | 6 Cu–F, 12 Zn–F, 32 Cs–F | 1.81 | 1.179 | 0.594 | 0.594 |
| (1 −1 0) | 112 | 191.6 | no | 27 Cs–F, 11 Zn–F, 1 Cu–F | 2.46 | 0.982 | 0.596 | 0.594 |
| (0 1 −1) | 56 | 74.3 | yes | 6 Zn–F, 14 Cs–F | 1.19 | 1.119 | 0.600 | 0.600 |
| (1 −1 1) | 168 | 208.0 | no | 10 Zn–F, 6 Cu–F, 28 Cs–F | 2.31 | 1.292 | 0.631 | 0.603 |
| (101) | 112 | 171.1 | yes | 6 Zn–F, 2 Cu–F, 28 Cs–F | 1.68 | 1.057 | 0.632 | 0.632 |
| (010) | 112 | 124.6 | no | 16 Cs–F, 6 Zn–F, 4 Cu–F | 1.75 | 1.056 | 0.649 | 0.642 |
| (1 −1 0) | 56 | 95.8 | no | 13 Cs–F, 6 Zn–F | 2.52 | 1.007 | 0.652 | 0.652 |
| (010) | 56 | 62.3 | no | 8 Zn–F, 10 Cs–F | 1.89 | 1.414 | 0.663 (cut to 40 steps, as more were rejected) | rejected |
| (1 −1 1) | 84 | 104.0 | no | 3 Cu–F, 5 Zn–F, 10 Cs–F | 1.27 | 1.054 | 0.675 | 0.675 |
| (010) | 112 | 124.6 | no | 16 Cs–F, 6 Zn–F, 4 Cu–F | 1.19 | 1.056 | 0.676 | 0.675 |
| (0 1 −1) | 56 | 74.3 | yes | 16 Cs–F, 6 Zn–F | 1.35 | 1.404 | 0.690 | 0.690 |
| (1 −1 1) | 84 | 104.0 | no | 18 Cs–F, 8 Zn–F | 2.54 | 1.167 | 0.701 | 0.674 |
| (110) | 56 | 95.9 | no | 6 Zn–F, 13 Cs–F | 1.79 | 1.067 | 0.706 | 0.705 |
| (1 −1 0) | 56 | 95.8 | no | 6 Zn–F, 16 Cs–F | 1.70 | 1.020 | 0.707 | 0.707 |
| (1 −1 0) | 56 | 95.8 | no | 6 Zn–F, 13 Cs–F | 1.80 | 1.072 | 0.708 | 0.706 |
| (101) | 112 | 171.1 | no | 10 Zn–F, 20 Cs–F, 2 Cu–F | 1.68 | 1.030 | 0.721 (cut to 40 steps, as more were rejected) | rejected |
| (1 0 −1) | 112 | 170.9 | no | 10 Zn–F, 20 Cs–F, 2 Cu–F | 1.66 | 1.032 | 0.724 (cut to 40 steps, as more were rejected) | rejected |
| (0 1 −1) | 56 | 74.3 | no | 15 Cs–F, 6 Zn–F | 2.34 | 1.420 | 0.762 | 0.762 |
| (1 −1 1) | 84 | 104.0 | no | 19 Cs–F, 8 Zn–F | 2.65 | 1.409 | 0.780 (cut to 40 steps, as more were rejected) | rejected |
| (101) | 56 | 85.5 | no | 15 Cs–F, 4 Zn–F | 1.05 | 1.057 | 0.784 | 0.784 |
| (1 0 −1) | 56 | 85.4 | no | 15 Cs–F, 4 Zn–F | 1.05 | 1.060 | 0.786 | 0.786 |
| (010) | 56 | 62.3 | no | 11 Cs–F, 4 Zn–F | 2.16 | 1.278 | 0.792 (cut to 40 steps, as more were rejected) | rejected |
| (1 −1 0) | 112 | 191.6 | yes | 2 Cu–F, 18 Zn–F, 16 Cs–F | 2.60 | 1.579 | 0.850 | 0.850 |
| (001) | 112 | 89.6 | yes | 4 Cu–F, 12 Cs–F | 1.02 | 1.322 | 0.853 | 0.853 |
| (001) | 56 | 44.8 | no | 2 Zn–F, 8 Cs–F | 0.94 | 1.134 | 0.855 | 0.855 |
| (0 1 −1) | 56 | 74.3 | no | 6 Zn–F, 14 Cs–F | 2.51 | 1.499 | 0.973 | 0.971 |
| (0 1 −1) | 56 | 74.3 | no | 4 Cu–F, 6 Zn–F, 2 Cs–F | 1.49 | 2.014 | 1.065 (cut to 15 steps, as more were rejected) | rejected |
| (010) | 56 | 62.3 | no | 4 Zn–F, 14 Cs–F, 1 Cu–F | 2.89 | 1.592 | 1.076 | 1.076 |
| (0 1 −1) | 56 | 74.3 | no | 2 Zn–F, 3 Cs–F, 4 Cu–F | 1.83 | 1.602 | 1.134 | 1.134 |
| (0 1 −1) | 56 | 74.3 | no | 15 Cs–F, 6 Zn–F | 2.55 | 1.992 | 1.447 | 1.422 |

A face's best cut is its lowest, though a tie within 5% goes to one with like sides, and then to the one with fewest atoms.

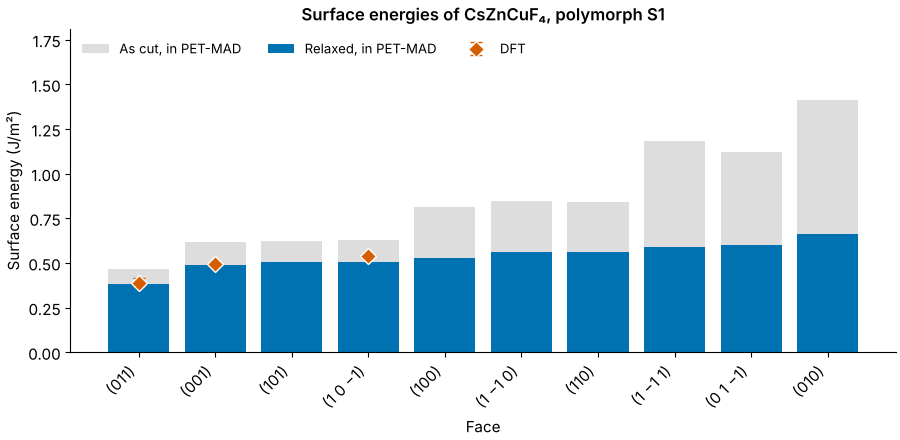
The energy of each face's best cut, before and after relaxing in PET-MAD, and in DFT for the faces that were run there, with their numerical errors where those are larger than the markers.

### The equilibrium shape

By Wulff's construction, the shape of least surface energy for its volume has each face at a distance from the centre in proportion to its γ. A face whose plane lies outside the others' doesn't appear. Where a slab's sides differ, both get their mean energy.

| Face | γ (J/m²) | Share of the area |
| --- | --- | --- |
| (011) | 0.382 | 29% |
| (001) | 0.487 | 14% |
| (101) | 0.503 | 12% |
| (1 0 −1) | 0.505 | 13% |
| (100) | 0.528 | 5% |
| (1 −1 0) | 0.559 | 5% |
| (110) | 0.561 | 7% |
| (1 −1 1) | 0.587 | 4% |
| (0 1 −1) | 0.600 | 10% |
| (010) | 0.663 | none |

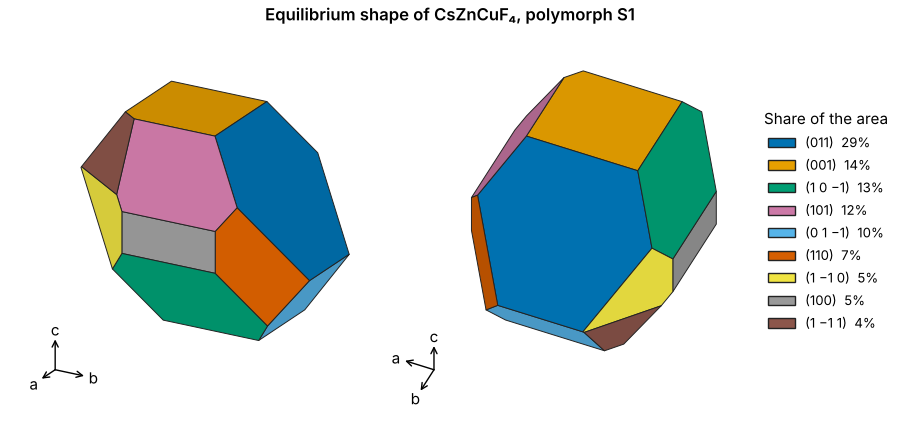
The equilibrium shape by Wulff's construction from PET-MAD's surface energies, seen from two directions. Faces that symmetry makes equal share a colour with their opposites, and the arrows are the cell's edges.

The mean over the area is Σ share × γ = 0.488 J/m², and the faces' spread about it is 15% of that. With the distances in units of γ, the shape has an area of 4.076 and a volume of 0.6633, so its shape factor A/V^(2/3) is 5.36, against (36π)^(1/3) = 4.84 for a sphere. The crystal has 16.09 Å³ an atom, so a particle whose volume is that of a cube of side L has a surface energy per atom of 30.47 meV/Å² × 5.36 × 16.09 Å³/L, which is 53 meV for 5 nm, 13 meV for 20 nm and 3 meV for 100 nm.

### Slabs in DFT

The faces (011), (001) and (1 0 −1) are calculated in r²SCAN+rVV10, in VASP with a 600 eV cutoff. Each run starts from PET-MAD's slab. After each DFT point, the next geometry is the least of PET-MAD's energy with its slope corrected to DFT's forces, within 0.2 Å.

#### The (011) face

The slab has 56 atoms in 2 repeats of the crystal, and as cut is 12.3 Å thick between its outermost atoms, with 16.4 Å of vacuum. Its surface cell is 6.188 by 12.790 Å at 90.0°, with an area of 79.15 Å², and its k-mesh is 3×2×1. The cut breaks 2 Zn–F bonds, 12 Cs–F bonds and 2 Cu–F bonds in each surface cell. For speed the projectors are applied in real space, here and in the crystal's run. A symmetry turns one side into the other, so the slab has no dipole. The 20 atoms nearest the middle are held.

The crystal itself is calculated first, in a cell with the same surface vectors and a 3×2×3 mesh, so that errors of the mesh cancel. VASP printed:

```
  FREE ENERGIE OF THE ION-ELECTRON SYSTEM (eV)
  ---------------------------------------------------
  free  energy   TOTEN  =      -291.54870405 eV

  energy  without entropy=     -291.54870405  energy(sigma->0) =     -291.54870405

 POSITION                                       TOTAL-FORCE (eV/Angst)
 -----------------------------------------------------------------------------------
      4.63859     14.56351      5.24313         0.004102      0.001549      0.005296
      3.22027     12.55528      3.54504         0.005409     -0.006927      0.000524
      4.65214     13.36274      1.24959        -0.003731      0.011884     -0.000913
      1.54395      8.39012      4.44154         0.003731     -0.011884      0.000913
      6.10002      2.47494      2.85589        -0.000513     -0.001457     -0.002575
      3.00272      6.48611      2.84310         0.000590      0.002140     -0.002074
      0.10137      6.48756      2.83524         0.000513      0.001457      0.002575
      3.19866      2.47639      2.84804        -0.000590     -0.002140      0.002074
      4.64838      4.58091      1.54384         0.000384      0.002536      0.000393
      1.55301      4.38159      4.14729        -0.000384     -0.002536     -0.000393
      6.05036     12.54629      3.56159         0.007859      0.004656     -0.007144
      2.97582      9.19758      2.14609        -0.005409      0.006927     -0.000524
      0.14573      9.20657      2.12954        -0.007859     -0.004656      0.007144
      1.55394      4.38058      1.47936        -0.001056      0.002769      0.003710
      4.64745      4.58192      4.21177         0.001056     -0.002769     -0.003710
      1.55750      7.18934      0.44800        -0.004102     -0.001549     -0.005296
      3.09805     10.87643      2.84557         0.000000     -0.000000     -0.000000
      0.00397     10.87643      2.84557        -0.000000     -0.000000      0.000000
      4.64033     11.69082      0.47290         0.001354      0.002538      0.002742
      1.55577     10.06203      5.21823        -0.001354     -0.002538     -0.002742
      3.10069      4.48125      2.84557         0.000000     -0.000000      0.000000
      0.00661      4.48125      2.84557        -0.000000     -0.000000      0.000000
      1.55353      7.74224      2.49412         0.010321      0.000904      0.010074
      4.64256     14.01061      3.19701        -0.010321     -0.000904     -0.010074
      4.64599      7.30318      0.51509        -0.005812     -0.002642      0.004765
      1.55010     14.44967      5.17604         0.005812      0.002642     -0.004765
      1.55148      1.35301      0.84122         0.004722     -0.001327      0.006767
      4.64991      7.60949      4.84991        -0.004722      0.001327     -0.006767
 -----------------------------------------------------------------------------------
    total drift:                               -0.001115     -0.006301     -0.000783
```

Its 28 atoms have −291.5487 eV, or −10.41245 eV each, and its largest force is 0.014 eV/Å. Those leftover forces are taken off the slab's, and the work that they do is added back to its energy, so that only the face moves the atoms.

The slab's point 1:

```
       N       E                     dE             d eps       ncg     rms          rms(c)
DAV:   1    -0.579559408760E+03   -0.57956E+03   -0.12531E+01  4080   0.195E+01    0.782E+00
DAV:   2    -0.579282179116E+03    0.27723E+00   -0.12215E+00  3915   0.114E+01    0.410E+00
DAV:   3    -0.579239841257E+03    0.42338E-01   -0.20776E-01  4200   0.453E+00    0.322E+00
DAV:   4    -0.579213042833E+03    0.26798E-01   -0.15761E-01  4590   0.355E+00    0.159E+00
DAV:   5    -0.579214105457E+03   -0.10626E-02   -0.49173E-02  4725   0.118E+00    0.733E-01
DAV:   6    -0.579210130902E+03    0.39746E-02   -0.14162E-02  4410   0.958E-01    0.247E-01
DAV:   7    -0.579210015608E+03    0.11529E-03   -0.38364E-03  4665   0.330E-01    0.104E-01
DAV:   8    -0.579209966785E+03    0.48823E-04   -0.38242E-04  4170   0.114E-01    0.712E-02
DAV:   9    -0.579210041166E+03   -0.74381E-04   -0.17286E-04  3000   0.200E-01    0.387E-02
DAV:  10    -0.579210061731E+03   -0.20565E-04   -0.14483E-04  3405   0.676E-02    0.283E-02
DAV:  11    -0.579210043719E+03    0.18013E-04   -0.34590E-05  2280   0.922E-02    0.148E-02
DAV:  12    -0.579210049308E+03   -0.55893E-05   -0.34140E-05  2400   0.697E-02
   1 F= -.57921005E+03 E0= -.57921005E+03  d E =-.835818E-13

  FREE ENERGIE OF THE ION-ELECTRON SYSTEM (eV)
  ---------------------------------------------------
  free  energy   TOTEN  =      -579.21004931 eV

  energy  without entropy=     -579.21004931  energy(sigma->0) =     -579.21004931

 POSITION                                       TOTAL-FORCE (eV/Angst)
 -----------------------------------------------------------------------------------
      4.64111      1.83209      8.27736        -0.002794     -0.150536      0.123362
      4.66433      4.99794      9.85711        -0.002190      0.071251      0.178831
      1.55903      8.77923     10.12945         0.000590      0.051745     -0.103380
      4.65452      9.07265     10.15666         0.000368     -0.028562     -0.010486
      0.17000      0.88648     10.75596         0.034272     -0.015855     -0.035625
      2.98602      0.87453     10.78393        -0.039081     -0.006363     -0.030692
      0.13284     11.01541     11.32457         0.023730     -0.039908     -0.075298
      2.98381     11.01192     11.33095        -0.021914     -0.043207     -0.081323
      3.17591      6.91426     11.48321         0.060177      0.042965      0.017516
      6.13526      6.91286     11.49060        -0.060223      0.045545      0.010046
      3.23218      4.24617     12.18305        -0.020204     -0.056103     -0.020772
      6.06227      4.23718     12.19959         0.030025     -0.058029     -0.033551
      1.55962      8.86284     12.78529        -0.000170      0.201090     -0.189910
      4.65406      9.06317     12.84977         0.000024      0.071961     -0.246245
      1.55586      0.08101     13.07954        -0.002213     -0.047775      0.542962
      4.65050      6.25440     13.88113         0.004445      0.040238      0.034548
      1.57602      3.36148     14.77713        -0.004445     -0.040238     -0.034548
      4.67066      9.53488     15.57872         0.002213      0.047775     -0.542962
      1.57247      0.55272     15.80849        -0.000024     -0.071961      0.246245
      4.66690      0.75305     15.87297         0.000170     -0.201090      0.189910
      0.16425      5.37871     16.45867        -0.030025      0.058029      0.033551
      2.99434      5.36972     16.47522         0.020204      0.056103      0.020772
      0.09127      2.70303     17.16766         0.060223     -0.045545     -0.010046
      3.05062      2.70163     17.17505        -0.060177     -0.042965     -0.017516
      3.23742     11.39432     17.32731         0.021914      0.043207      0.081323
      6.08839     11.39084     17.33369        -0.023730      0.039908      0.075298
      3.24051      8.74136     17.87433         0.039081      0.006363      0.030692
      6.05653      8.72941     17.90230        -0.034272      0.015855      0.035625
      1.57200      0.54324     18.50160        -0.000368      0.028562      0.010486
      4.66749      0.83666     18.52881        -0.000590     -0.051745      0.103380
      1.56220      4.61795     18.80115         0.002190     -0.071251     -0.178831
      1.58542      7.78380     20.38090         0.002794      0.150536     -0.123362
      4.65252      3.25799      9.32521         0.000871      0.074557     -0.039406
      3.07430      2.57555     11.46202        -0.003600     -0.042665      0.010344
      0.05326      2.57628     11.45870         0.009337     -0.035998      0.007646
      1.56768      1.75293     13.85623         0.000612      0.205865      0.155719
      4.65885      7.86296     14.80204        -0.000612     -0.205865     -0.155719
      3.15222      7.04033     17.19624         0.003600      0.042665     -0.010344
      6.17327      7.03961     17.19956        -0.009337      0.035998     -0.007646
      1.57400      6.35790     19.33305        -0.000871     -0.074557      0.039406
      1.56043     12.31256     11.22444         0.011286     -0.022169      0.070525
      3.10578      8.94218     11.40977         0.019468     -0.016047      0.035093
      0.01402      8.94287     11.41083        -0.003446     -0.016446      0.032093
      4.65448      5.70151     11.83501         0.001271      0.014214     -0.141641
      1.57205      3.91438     16.82325        -0.001271     -0.014214      0.141641
      3.12075      0.67371     17.24849        -0.019468      0.016047     -0.035093
      0.02435      0.67302     17.24743         0.003446      0.016446     -0.032093
      4.66080     10.09369     17.43382        -0.011286      0.022169     -0.070525
      4.65367     11.88012      9.01711        -0.000919     -0.047745      0.056001
      1.55768      5.86219      9.42657         0.004224      0.026152      0.039938
      4.65652     12.09074     13.48791        -0.007410     -0.071486     -0.179314
      1.56201      6.14057     13.81404         0.005247      0.012471      0.015980
      4.66452      3.47532     14.84422        -0.005247     -0.012471     -0.015980
      1.56471     10.31551     15.17035         0.007410      0.071486      0.179314
      4.66885      3.75370     19.23169        -0.004224     -0.026152     -0.039938
      1.56756     10.52612     19.64115         0.000919      0.047745     -0.056001
 -----------------------------------------------------------------------------------
    total drift:                               -0.001939      0.001189     -0.000328
```

The slab's point 2, which is its lowest:

```
       N       E                     dE             d eps       ncg     rms          rms(c)
DAV:   1    -0.578323717471E+03   -0.57832E+03   -0.16291E+02  2760   0.478E+01    0.234E+00
DAV:   2    -0.579233089225E+03   -0.90937E+00   -0.98051E+00  3765   0.208E+01    0.994E-01
DAV:   3    -0.579248496731E+03   -0.15408E-01   -0.31414E-01  3945   0.498E+00    0.716E-01
DAV:   4    -0.579245816769E+03    0.26800E-02   -0.25283E-02  4305   0.125E+00    0.626E-01
DAV:   5    -0.579241768533E+03    0.40482E-02   -0.58987E-03  4575   0.126E+00    0.421E-01
DAV:   6    -0.579239693929E+03    0.20746E-02   -0.18153E-02  4275   0.253E+00    0.153E-01
DAV:   7    -0.579240283672E+03   -0.58974E-03   -0.69217E-03  4800   0.503E-01    0.124E-01
DAV:   8    -0.579240266953E+03    0.16718E-04   -0.65283E-04  4800   0.218E-01    0.957E-02
DAV:   9    -0.579240315473E+03   -0.48520E-04   -0.71672E-05  2895   0.747E-02    0.769E-02
DAV:  10    -0.579240395910E+03   -0.80437E-04   -0.38598E-04  4245   0.377E-01    0.228E-02
DAV:  11    -0.579240423520E+03   -0.27610E-04   -0.12810E-04  3885   0.629E-02    0.190E-02
DAV:  12    -0.579240457696E+03   -0.34176E-04   -0.12355E-05  1905   0.569E-02    0.147E-02
DAV:  13    -0.579240617388E+03   -0.15969E-03   -0.43714E-05  2325   0.781E-02    0.106E-02
DAV:  14    -0.579240646578E+03   -0.29190E-04   -0.38345E-05  2475   0.483E-02    0.112E-02
DAV:  15    -0.579240705510E+03   -0.58932E-04   -0.89756E-06  1800   0.408E-02    0.913E-03
DAV:  16    -0.579240881150E+03   -0.17564E-03   -0.50705E-05  2520   0.558E-02    0.910E-03
DAV:  17    -0.579240918319E+03   -0.37169E-04   -0.37195E-05  2505   0.446E-02    0.595E-03
DAV:  18    -0.579240932136E+03   -0.13818E-04   -0.10956E-05  1995   0.239E-02
   1 F= -.57924093E+03 E0= -.57924093E+03  d E =-.166866E-28

  FREE ENERGIE OF THE ION-ELECTRON SYSTEM (eV)
  ---------------------------------------------------
  free  energy   TOTEN  =      -579.24093214 eV

  energy  without entropy=     -579.24093214  energy(sigma->0) =     -579.24093214

 POSITION                                       TOTAL-FORCE (eV/Angst)
 -----------------------------------------------------------------------------------
      4.63916      1.81213      8.31834        -0.002522     -0.133275      0.018564
      4.66472      5.00304      9.89233        -0.002680     -0.113457     -0.084457
      1.55975      8.79063     10.10907         0.003976      0.004429      0.013798
      4.65499      9.06411     10.15596         0.007201     -0.018044     -0.011222
      0.18076      0.88410     10.74625         0.007780      0.010487      0.008999
      2.97793      0.87052     10.77735        -0.008419      0.027369      0.015660
      0.13759     11.00477     11.30709        -0.007439     -0.002618     -0.004112
      2.97924     11.00048     11.31287         0.012076     -0.002837     -0.009027
      3.18761      6.92611     11.48770        -0.025020     -0.002444      0.016417
      6.12370      6.92510     11.49441         0.022898     -0.002034      0.011952
      3.23218      4.24617     12.18305        -0.044001     -0.114965     -0.018372
      6.06227      4.23718     12.19959         0.055014     -0.122519     -0.033460
      1.55962      8.86284     12.78529         0.003193      0.208937     -0.188810
      4.65406      9.06317     12.84977         0.003162      0.101830     -0.204369
      1.55586      0.08101     13.07954        -0.003845     -0.069179      0.579229
      4.65050      6.25440     13.88113         0.004709      0.039659      0.047299
      1.57602      3.36148     14.77713        -0.004709     -0.039659     -0.047299
      4.67066      9.53488     15.57872         0.003845      0.069179     -0.579229
      1.57247      0.55272     15.80849        -0.003162     -0.101830      0.204369
      4.66690      0.75305     15.87297        -0.003193     -0.208937      0.188810
      0.16425      5.37871     16.45867        -0.055014      0.122519      0.033460
      2.99434      5.36972     16.47522         0.044001      0.114965      0.018372
      0.10283      2.69079     17.16385        -0.022898      0.002034     -0.011952
      3.03892      2.68978     17.17056         0.025020      0.002444     -0.016417
      3.24199     11.40577     17.34539        -0.012076      0.002837      0.009027
      6.08364     11.40148     17.35117         0.007439      0.002618      0.004112
      3.24860      8.74537     17.88092         0.008419     -0.027369     -0.015660
      6.04577      8.73179     17.91201        -0.007780     -0.010487     -0.008999
      1.57154      0.55178     18.50230        -0.007201      0.018044      0.011222
      4.66677      0.82526     18.54919        -0.003976     -0.004429     -0.013798
      1.56181      4.61285     18.76593         0.002680      0.113457      0.084457
      1.58737      7.80376     20.33992         0.002522      0.133275     -0.018564
      4.65225      3.26771      9.31168         0.000147      0.233354      0.161954
      3.07326      2.56946     11.46654        -0.013224     -0.026755      0.000272
      0.05591      2.57029     11.46182         0.016019     -0.006747      0.003073
      1.56768      1.75293     13.85623         0.000943      0.223788      0.164490
      4.65885      7.86296     14.80204        -0.000943     -0.223788     -0.164490
      3.15327      7.04643     17.19172         0.013224      0.026755     -0.000272
      6.17061      7.04560     17.19644        -0.016019      0.006747     -0.003073
      1.57428      6.34818     19.34659        -0.000147     -0.233354     -0.161954
      1.56076     12.30530     11.23250         0.010193     -0.006896     -0.048077
      3.10748      8.93960     11.41108        -0.020980      0.015143     -0.047854
      0.01575      8.94038     11.41123         0.014703      0.016692     -0.050027
      4.65448      5.70151     11.83501         0.004033      0.006365     -0.041933
      1.57205      3.91438     16.82325        -0.004033     -0.006365      0.041933
      3.11905      0.67629     17.24718         0.020980     -0.015143      0.047854
      0.02262      0.67551     17.24703        -0.014703     -0.016692      0.050027
      4.66047     10.10094     17.42576        -0.010193      0.006896      0.048077
      4.65492     11.86564      9.02936        -0.002532     -0.061618      0.015408
      1.55766      5.86979      9.43586         0.005040      0.037247      0.044715
      4.65652     12.09074     13.48791        -0.007766     -0.080829     -0.208873
      1.56201      6.14057     13.81404         0.004634      0.005283      0.014127
      4.66452      3.47532     14.84422        -0.004634     -0.005283     -0.014127
      1.56471     10.31551     15.17035         0.007766      0.080829      0.208873
      4.66886      3.74610     19.22240        -0.005040     -0.037247     -0.044715
      1.56631     10.54060     19.62890         0.002532      0.061618     -0.015408
 -----------------------------------------------------------------------------------
    total drift:                               -0.001533      0.001620     -0.000466
```

For each point the relaxation's driver returned the following. Its force is the largest on a free atom, after the crystal's are taken off.

| Point | Energy (eV) | Work added back (eV) | Largest force (eV/Å) | Surface energy (J/m²) | Expected further fall (J/m²) | Electronic cycles |
| --- | --- | --- | --- | --- | --- | --- |
| 1 | −579.2100 | −0.0005 | 0.193 | 0.3934 | 0.0030 | 12 |
| 2 | −579.2409 | −0.0003 | 0.281 | 0.3903 | −0.0011 | 18 |

At the lowest point, γ = (E_slab + W − N e_crystal)/2A = (−579.2409 + (−0.0003) − 56 × (−10.41245))/(2 × 79.15) = 0.02436 eV/Å², or 0.390 J/m². PET-MAD gave 0.382. The largest force on a held atom is 0.58 eV/Å. The relaxation ends here, since a further step is expected to gain under 0.004 J/m².

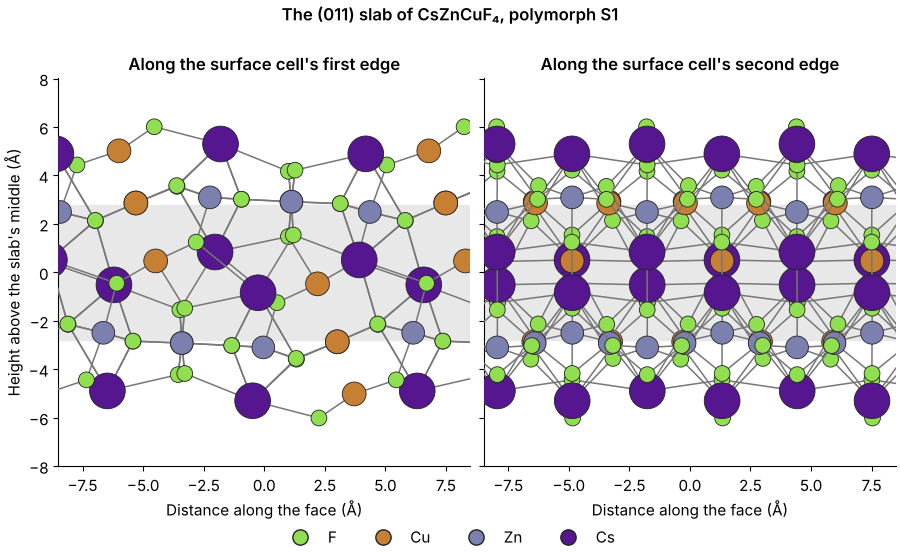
The (011) slab at its lowest point in DFT, seen edge on from two directions, with vacuum above and below. The grey band spans the atoms that were held where the crystal has them.

To test the thickness, the same cut is relaxed in PET-MAD with more repeats and a deeper skin of free atoms, in the cut's own symmetry. It returned:

| Atoms | Thickness (Å) | Energy (eV) | Crystal's energy per atom (eV) | γ (J/m²) |
| --- | --- | --- | --- | --- |
| 56 | 12.28 | −253.7807 | −4.599208 | 0.3821 |
| 84 | 17.97 | −382.7744 | −4.599208 | 0.3602 |
| 112 | 23.66 | −511.5756 | −4.599208 | 0.3579 |

To test the mesh, the first point is run again on 4×3×1, with the crystal on 4×3×4. The crystal's energy and then the slab's:

```
  FREE ENERGIE OF THE ION-ELECTRON SYSTEM (eV)
  ---------------------------------------------------
  free  energy   TOTEN  =      -291.54907905 eV

  energy  without entropy=     -291.54907905  energy(sigma->0) =     -291.54907905

  FREE ENERGIE OF THE ION-ELECTRON SYSTEM (eV)
  ---------------------------------------------------
  free  energy   TOTEN  =      -579.21060417 eV

  energy  without entropy=     -579.21060417  energy(sigma->0) =     -579.21060417
```

With −0.0013 eV of work added back, they give 0.3933 J/m² against 0.3934, a change of −0.0001.

Once relaxed it has F outermost. The atom that moved most is Cu 33, by 0.23 Å. The atoms are numbered in the order of VASP's output. In the table x and y lie in the face and z is the height above the slab's middle, all in Å. The move is from the atom's place in the crystal, and a positive outward move is away from the middle. Neighbours are counted out to the bonds' cutoffs.

| Atom | x | y | z | Move | Outward | Neighbours in the crystal, as cut and relaxed |
| --- | --- | --- | --- | --- | --- | --- |
| F 1 | 4.639 | 1.812 | −6.011 | 0.134 | −0.128 | 5, 2, 2 |
| F 2 | 4.665 | 5.003 | −4.437 | 0.051 | −0.005 | 5, 4, 4 |
| F 3 | 1.560 | 8.791 | −4.220 | 0.072 | +0.008 | 4, 3, 3 |
| F 4 | 4.655 | 9.064 | −4.173 | 0.026 | +0.026 | 4, 3, 3 |
| F 5 | 0.181 | 0.884 | −3.583 | 0.034 | +0.021 | 5, 4, 4 |
| F 6 | 2.978 | 0.871 | −3.552 | 0.022 | +0.007 | 5, 4, 4 |
| F 7 | 0.138 | 11.005 | −3.022 | 0.173 | +0.166 | 4, 4, 4 |
| F 8 | 2.979 | 11.000 | −3.016 | 0.174 | +0.168 | 4, 4, 4 |
| F 9 | 3.188 | 6.926 | −2.841 | 0.036 | −0.002 | 4, 4, 4 |
| F 10 | 6.124 | 6.925 | −2.835 | 0.035 | −0.001 | 4, 4, 4 |
| F 11 | 3.232 | 4.246 | −2.146 | held |  | 5, 5, 5 |
| F 12 | 6.062 | 4.237 | −2.130 | held |  | 5, 5, 5 |
| F 13 | 1.560 | 8.863 | −1.544 | held |  | 4, 4, 4 |
| F 14 | 4.654 | 9.063 | −1.479 | held |  | 4, 4, 4 |
| F 15 | 1.556 | 0.081 | −1.250 | held |  | 5, 5, 5 |
| F 16 | 4.651 | 6.254 | −0.448 | held |  | 5, 5, 5 |
| F 17 | 1.576 | 3.361 | 0.448 | held |  | 5, 5, 5 |
| F 18 | 4.671 | 9.535 | 1.250 | held |  | 5, 5, 5 |
| F 19 | 1.572 | 0.553 | 1.479 | held |  | 4, 4, 4 |
| F 20 | 4.667 | 0.753 | 1.544 | held |  | 4, 4, 4 |
| F 21 | 0.164 | 5.379 | 2.130 | held |  | 5, 5, 5 |
| F 22 | 2.994 | 5.370 | 2.146 | held |  | 5, 5, 5 |
| F 23 | 0.103 | 2.691 | 2.835 | 0.035 | −0.001 | 4, 4, 4 |
| F 24 | 3.039 | 2.690 | 2.841 | 0.036 | −0.002 | 4, 4, 4 |
| F 25 | 3.242 | 11.406 | 3.016 | 0.174 | +0.168 | 4, 4, 4 |
| F 26 | 6.084 | 11.401 | 3.022 | 0.173 | +0.166 | 4, 4, 4 |
| F 27 | 3.249 | 8.745 | 3.552 | 0.022 | +0.007 | 5, 4, 4 |
| F 28 | 6.046 | 8.732 | 3.583 | 0.034 | +0.021 | 5, 4, 4 |
| F 29 | 1.572 | 0.552 | 4.173 | 0.026 | +0.026 | 4, 3, 3 |
| F 30 | 4.667 | 0.825 | 4.220 | 0.072 | +0.008 | 4, 3, 3 |
| F 31 | 1.562 | 4.613 | 4.437 | 0.051 | −0.005 | 5, 4, 4 |
| F 32 | 1.587 | 7.804 | 6.011 | 0.134 | −0.128 | 5, 2, 2 |
| Cu 33 | 4.652 | 3.268 | −5.017 | 0.231 | −0.201 | 3, 2, 2 |
| Cu 34 | 3.073 | 2.569 | −2.863 | 0.041 | +0.017 | 2, 2, 2 |
| Cu 35 | 0.056 | 2.570 | −2.867 | 0.046 | +0.022 | 2, 2, 2 |
| Cu 36 | 1.568 | 1.753 | −0.473 | held |  | 3, 3, 3 |
| Cu 37 | 4.659 | 7.863 | 0.473 | held |  | 3, 3, 3 |
| Cu 38 | 3.153 | 7.046 | 2.863 | 0.041 | +0.017 | 2, 2, 2 |
| Cu 39 | −0.018 | 7.046 | 2.867 | 0.046 | +0.022 | 2, 2, 2 |
| Cu 40 | 1.574 | 6.348 | 5.017 | 0.231 | −0.201 | 3, 2, 2 |
| Zn 41 | 1.561 | 12.305 | −3.097 | 0.129 | −0.100 | 6, 5, 5 |
| Zn 42 | 3.107 | 8.940 | −2.918 | 0.076 | +0.072 | 6, 6, 6 |
| Zn 43 | 0.016 | 8.940 | −2.918 | 0.076 | +0.072 | 6, 6, 6 |
| Zn 44 | 4.654 | 5.702 | −2.494 | held |  | 6, 6, 6 |
| Zn 45 | 1.572 | 3.914 | 2.494 | held |  | 6, 6, 6 |
| Zn 46 | 3.119 | 0.676 | 2.918 | 0.076 | +0.072 | 6, 6, 6 |
| Zn 47 | 0.023 | 0.676 | 2.918 | 0.076 | +0.072 | 6, 6, 6 |
| Zn 48 | 4.660 | 10.101 | 3.097 | 0.130 | −0.100 | 6, 5, 5 |
| Cs 49 | 4.655 | 11.866 | −5.300 | 0.148 | +0.124 | 10, 6, 6 |
| Cs 50 | 1.558 | 5.870 | −4.893 | 0.056 | +0.043 | 9, 7, 7 |
| Cs 51 | 4.657 | 12.091 | −0.841 | held |  | 9, 9, 9 |
| Cs 52 | 1.562 | 6.141 | −0.515 | held |  | 10, 10, 10 |
| Cs 53 | 4.665 | 3.475 | 0.515 | held |  | 10, 10, 10 |
| Cs 54 | 1.565 | 10.316 | 0.841 | held |  | 9, 9, 9 |
| Cs 55 | 4.669 | 3.746 | 4.893 | 0.056 | +0.043 | 9, 7, 7 |
| Cs 56 | 1.566 | 10.541 | 5.300 | 0.148 | +0.124 | 10, 6, 6 |

These are the cut slab's bonds that have an atom within 2 Å of the outermost ones, with the same pairs of atoms after relaxing.

| Bond | Count | Mean and range as cut (Å) | Relaxed (Å) |
| --- | --- | --- | --- |
| Cs–F | 26 | 3.085 (2.83 to 3.58) | 3.090 (2.83 to 3.62) |
| Cu–F | 4 | 1.849 (1.84 to 1.85) | 1.796 (1.76 to 1.83) |
| Zn–F | 10 | 2.047 (2.02 to 2.07) | 2.022 (2.00 to 2.06) |

No surface stress is taken from this slab, since a held atom is under more than 0.5 eV/Å or has lost a neighbour.

By Tersoff and Hamann's rule, an STM's current follows the density of the states between the Fermi level and the bias, at the tip. The tip is set to follow the density that those states have on average 2.5 Å above the outermost atom, or 8 times their largest near 5 Å if that is more. From VASP's partial densities the program returned:

| States | Window on the slab's zero (eV) | Levels in it | Density followed (e/Å³) | Lowest and highest tip (Å) | Corrugation (Å) |
| --- | --- | --- | --- | --- | --- |
| filled | −2.27 to −1.76 | 16 | 9.88e−06 | −1.78 and 2.79 | at least 4.57 |
| empty | 0.14 to 0.65 | 6 | 1.12e−05 | 0.18 and 3.08 | at least 2.90 |

The tip is kept between −2.0 and 5 Å. An image that rests on few levels depends on the k-mesh. A crystal with a gap would have to be doped, or be a thin film on a conductor, to be imaged.

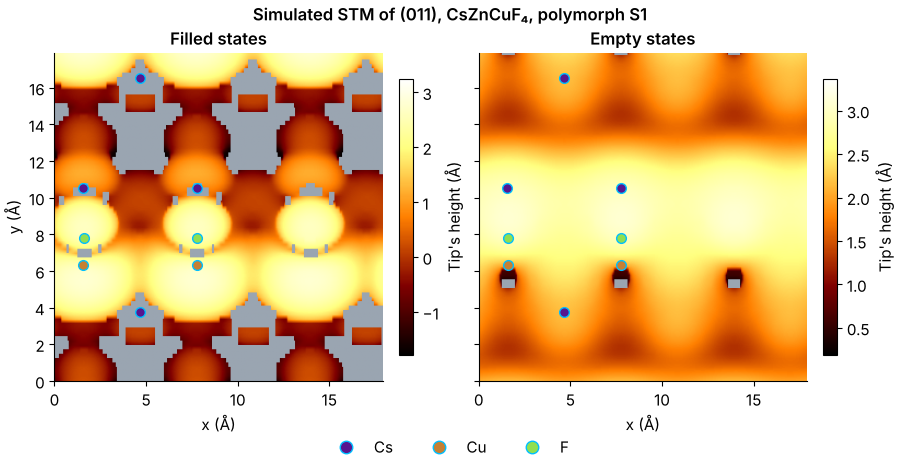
The (011) slab's upper side in a simulated constant-current STM, from its filled and empty states within 0.5 eV of the gap. Heights are from the outermost atom, and the atoms within 1.2 Å of that are marked in the left half. In the grey areas the tip came within 1.5 Å of an atom, or within 0.15 Å of its lowest allowed height, before it reached that current, and gaps of under about 1 Å between such areas are grey too.

#### The (001) face

The slab has 56 atoms in 2 repeats of the crystal, and as cut is 19.8 Å thick between its outermost atoms, with 16.4 Å of vacuum. Its surface cell is 6.188 by 7.244 Å at 89.9°, with an area of 44.82 Å², and its k-mesh is 3×3×1. The cut breaks 2 Zn–F bonds, 5 Cs–F bonds and 1 Cu–F bond in each surface cell. For speed the projectors are applied in real space, here and in the crystal's run. Its two sides differ, so a dipole correction is applied, and the energy is the mean of the two. The 24 atoms nearest the middle are held.

The crystal itself is calculated first, in a cell with the same surface vectors and a 3×3×2 mesh, so that errors of the mesh cancel. VASP printed:

```
  FREE ENERGIE OF THE ION-ELECTRON SYSTEM (eV)
  ---------------------------------------------------
  free  energy   TOTEN  =      -291.54725321 eV

  energy  without entropy=     -291.54725321  energy(sigma->0) =     -291.54725321

 POSITION                                       TOTAL-FORCE (eV/Angst)
 -----------------------------------------------------------------------------------
      4.64919     -0.46068      9.06992         0.003535      0.004621      0.002277
      3.23748      4.20646      9.59722         0.005792     -0.003089      0.009078
      4.66935      2.90252      7.54275        -0.003764      0.004974     -0.011149
      1.54925      3.00308      3.37526         0.003764     -0.004974      0.011149
      6.11193      5.34154      7.04169        -0.001535     -0.002737     -0.001377
      3.00802      0.56933      3.88232         0.000133     -0.001173     -0.001455
      0.10667      0.56405      3.87632         0.001535      0.002737      0.001377
      3.21057      5.33627      7.03570        -0.000133      0.001173      0.001455
      4.66029      5.61355      4.57541        -0.001025      0.002161      0.000521
      1.55831      0.29204      6.34260         0.001025     -0.002161     -0.000521
      6.06757      4.21389      9.61451         0.007873     -0.002382     -0.005222
      2.98111      1.69914      1.32079        -0.005792      0.003089     -0.009078
      0.15102      1.69170      1.30350        -0.007873      0.002382      0.005222
      1.56585      5.43896      4.69291        -0.000926      0.003904     -0.000623
      4.65274      0.46664      6.22510         0.000926     -0.003904      0.000623
      1.56941      6.36628      1.84809        -0.003535     -0.004621     -0.002277
      3.10334      3.28731      0.43450         0.000000      0.000000     -0.000000
      0.00926      3.28731      0.43450         0.000000      0.000000     -0.000000
      4.65753      1.25797      8.37583         0.001515     -0.006421      0.000331
      1.56106      4.64762      2.54218        -0.001515      0.006421     -0.000331
      3.11260      6.57463      5.45901         0.000000      0.000000     -0.000000
      0.01853      6.57463      5.45901         0.000000      0.000000     -0.000000
      1.55882      1.07225      2.67952         0.007434      0.003291      0.004061
      4.65977      4.83335      8.23849        -0.007434     -0.003291     -0.004061
      4.65790      6.48942      1.80016        -0.005527      0.002208      0.004768
      1.56069     -0.58382      9.11785         0.005527     -0.002208     -0.004768
      1.56339      3.06460      6.67679         0.005136      0.004534      0.005439
      4.65521      2.84100      4.24122        -0.005136     -0.004534     -0.005439
 -----------------------------------------------------------------------------------
    total drift:                               -0.002425      0.000824      0.001031
```

Its 28 atoms have −291.5473 eV, or −10.41240 eV each, and its largest force is 0.013 eV/Å. Those leftover forces are taken off the slab's, and the work that they do is added back to its energy, so that only the face moves the atoms.

The slab's point 1:

```
       N       E                     dE             d eps       ncg     rms          rms(c)
DAV:   1    -0.580631140928E+03   -0.58063E+03   -0.11780E+01  5250   0.264E+01    0.737E+00
DAV:   2    -0.580443810146E+03    0.18733E+00   -0.17383E+00  5340   0.114E+01    0.408E+00
DAV:   3    -0.580388252341E+03    0.55558E-01   -0.18723E-01  5385   0.516E+00    0.327E+00
DAV:   4    -0.580347776344E+03    0.40476E-01   -0.12860E-01  5595   0.468E+00    0.175E+00
DAV:   5    -0.580343021697E+03    0.47546E-02   -0.74415E-02  5970   0.221E+00    0.702E-01
DAV:   6    -0.580337478154E+03    0.55435E-02   -0.23729E-02  5715   0.182E+00    0.296E-01
DAV:   7    -0.580336034101E+03    0.14441E-02   -0.46451E-03  5730   0.743E-01    0.113E-01
DAV:   8    -0.580335815714E+03    0.21839E-03   -0.17936E-03  5190   0.318E-01    0.907E-02
DAV:   9    -0.580335279262E+03    0.53645E-03   -0.40923E-04  4845   0.680E-01    0.548E-02
DAV:  10    -0.580335042237E+03    0.23702E-03   -0.54008E-04  5610   0.757E-01    0.385E-02
DAV:  11    -0.580335100475E+03   -0.58238E-04   -0.57109E-04  5580   0.299E-01    0.351E-02
DAV:  12    -0.580335186829E+03   -0.86354E-04   -0.29828E-05  2910   0.278E-01    0.255E-02
DAV:  13    -0.580335496081E+03   -0.30925E-03   -0.21296E-04  3870   0.570E-01    0.172E-02
DAV:  14    -0.580335688335E+03   -0.19225E-03   -0.68987E-04  5655   0.154E-01    0.212E-02
DAV:  15    -0.580335734060E+03   -0.45725E-04   -0.10695E-04  4170   0.602E-02    0.175E-02
DAV:  16    -0.580335917489E+03   -0.18343E-03   -0.26386E-05  2880   0.130E-01    0.120E-02
DAV:  17    -0.580336066798E+03   -0.14931E-03   -0.46628E-05  3540   0.857E-02    0.911E-03
DAV:  18    -0.580336111586E+03   -0.44788E-04   -0.33348E-05  3165   0.334E-02    0.735E-03
DAV:  19    -0.580336124247E+03   -0.12660E-04   -0.90246E-06  2565   0.168E-02
   1 F= -.58033612E+03 E0= -.58033612E+03  d E =-.582521E-30

  FREE ENERGIE OF THE ION-ELECTRON SYSTEM (eV)
  ---------------------------------------------------
  free  energy   TOTEN  =      -580.33612425 eV

  energy  without entropy=     -580.33612425  energy(sigma->0) =     -580.33612425

 dipolmoment           0.000000      0.000000     -0.214281 electrons x Angstroem

 POSITION                                       TOTAL-FORCE (eV/Angst)
 -----------------------------------------------------------------------------------
      4.66453      5.68841      8.06149         0.008662      0.003890     -0.033423
      1.56899      5.58804      8.18265         0.001444     -0.005954     -0.109881
      4.65591      0.40116      9.67377         0.004250     -0.021958     -0.043181
      1.56428      0.28585      9.71965        -0.000525      0.032120     -0.019188
      3.18770      5.26895     10.65082         0.019784     -0.021062      0.007485
      6.13851      5.28023     10.65881        -0.020380     -0.019499      0.003211
      4.68511      2.84560     11.17582        -0.004164      0.009282      0.006498
      4.65488      6.72904     12.62914         0.004870      0.007650     -0.012943
      3.23926      4.21650     13.23260         0.033832     -0.028682     -0.005647
      6.06912      4.22571     13.25231        -0.021268     -0.025367     -0.020578
      0.16294      1.02267     14.96710        -0.009970     -0.023240     -0.037723
      2.99303      1.03011     14.98440        -0.000631     -0.015536     -0.053486
      1.58132      5.69725     15.51170        -0.002563      0.034902     -0.064023
      1.56116      2.33405     17.03887         0.004986     -0.014435      0.009739
      0.12519      7.13868     17.53992         0.000631      0.003880     -0.000748
      3.02655      7.14395     17.54592         0.001580      0.001584     -0.004401
      4.67220      4.94453     18.23901         0.000103      0.001538     -0.006133
      1.57776      4.76993     18.35652        -0.001354      0.001257      0.001183
      4.67127      7.04126     19.88871         0.001581      0.003818      0.015889
      1.57683      6.86667     20.00621        -0.000062      0.005356     -0.017148
      3.22249      4.66724     20.69930         0.002387      0.001181      0.005905
      6.12384      4.67251     20.70530        -0.003650     -0.005687      0.007462
      4.68126      2.23349     21.20635        -0.000931     -0.018361     -0.002567
      4.66719      6.11780     22.74669         0.003614      0.010503      0.018682
      3.25826      3.54610     23.26274        -0.019806     -0.024735      0.034531
      6.06168      3.55807     23.28838         0.033072     -0.018080      0.018517
      0.18418      0.37628     25.01634         0.008284      0.039537      0.008401
      2.99350      0.38552     25.03691        -0.020373      0.037174     -0.004629
      1.59260      5.02618     25.50059        -0.007224      0.023329     -0.026557
      1.56680      1.79213     27.04098         0.004665     -0.026223     -0.021419
      0.07177      6.51214     27.55419         0.009752     -0.022968      0.026140
      3.09190      6.51702     27.56870        -0.009402     -0.025375      0.009593
      4.66264      1.20797     11.97542         0.004617      0.019133      0.004519
      3.11525      2.61828     14.09811        -0.035322      0.025999      0.035297
      0.02117      2.61828     14.09811         0.036404      0.032116      0.032494
      1.57297      3.97859     16.20579        -0.001841      0.009919     -0.000535
      4.66944      0.58894     22.03944        -0.000076     -0.039345      0.015129
      3.15499      1.95174     24.13706         0.004468     -0.027541     -0.026215
      6.18934      1.95396     24.14076        -0.004768     -0.036242     -0.027393
      1.57937      3.27682     25.99608         0.002614     -0.027003      0.077341
      3.15140      6.42316      9.05885        -0.007275      0.011736      0.075241
      6.17747      6.42540      9.05956        -0.012269      0.017662      0.078058
      4.66176      4.74492     11.85129         0.009515      0.000742      0.020006
      1.57073      0.40322     16.34313         0.008050      0.003440      0.020500
      3.12452      5.90560     19.12261        -0.010323     -0.002114     -0.004973
      0.03044      5.90560     19.12261         0.008086     -0.001143     -0.006804
      4.67168      4.16432     21.90210        -0.016423      0.101409      0.008020
      1.58579      6.97962     26.52127        -0.000370      0.074005     -0.029455
      1.55653      3.07784      9.71785         0.001388     -0.028056      0.045121
      1.56971      6.67203     12.69239         0.003828     -0.027891      0.034532
      4.66981      5.82039     15.46377        -0.006083      0.012962     -0.005044
      4.66712      2.17197     17.90482        -0.004343     -0.002536     -0.004944
      1.57530      2.39557     20.34040         0.005688      0.015245      0.000910
      1.57798      6.01819     22.78577         0.007982      0.001402     -0.005009
      4.67787      5.20717     25.60156        -0.007672      0.004013     -0.015392
      4.67394      1.49439     27.82427        -0.007067     -0.037747     -0.010968
 -----------------------------------------------------------------------------------
    total drift:                               -0.008115      0.054760     -0.003660
```

The slab's point 2, which is its lowest:

```
       N       E                     dE             d eps       ncg     rms          rms(c)
DAV:   1    -0.579601183230E+03   -0.57960E+03   -0.14655E+02  3345   0.352E+01    0.428E+00
DAV:   2    -0.580331261339E+03   -0.73008E+00   -0.77416E+00  4710   0.154E+01    0.116E+00
DAV:   3    -0.580346469160E+03   -0.15208E-01   -0.24831E-01  5130   0.387E+00    0.836E-01
DAV:   4    -0.580346169357E+03    0.29980E-03   -0.20761E-02  5265   0.865E-01    0.797E-01
DAV:   5    -0.580344617239E+03    0.15521E-02   -0.33970E-03  5535   0.568E-01    0.588E-01
DAV:   6    -0.580343447935E+03    0.11693E-02   -0.79138E-03  5430   0.130E+00    0.186E-01
DAV:   7    -0.580343776784E+03   -0.32885E-03   -0.28512E-03  5685   0.250E-01    0.111E-01
DAV:   8    -0.580343777037E+03   -0.25329E-06   -0.50030E-04  5925   0.240E-01    0.587E-02
DAV:   9    -0.580343807045E+03   -0.30008E-04   -0.84531E-05  4215   0.115E-01    0.500E-02
DAV:  10    -0.580343868036E+03   -0.60991E-04   -0.13874E-05  2445   0.136E-01    0.257E-02
DAV:  11    -0.580343912683E+03   -0.44647E-04   -0.83028E-05  4080   0.123E-01    0.990E-03
DAV:  12    -0.580343916531E+03   -0.38484E-05   -0.70689E-05  3585   0.392E-02
   1 F= -.58034392E+03 E0= -.58034392E+03  d E =-.110364E-27

  FREE ENERGIE OF THE ION-ELECTRON SYSTEM (eV)
  ---------------------------------------------------
  free  energy   TOTEN  =      -580.34391653 eV

  energy  without entropy=     -580.34391653  energy(sigma->0) =     -580.34391653

 dipolmoment           0.000000      0.000000     -0.226487 electrons x Angstroem

 POSITION                                       TOTAL-FORCE (eV/Angst)
 -----------------------------------------------------------------------------------
      4.66548      5.68563      8.05932        -0.000172     -0.001126      0.000886
      1.56845      5.59536      8.16070        -0.001086      0.006922     -0.017038
      4.65387      0.39893      9.66318         0.001016     -0.005213      0.002911
      1.56341      0.28335      9.72025         0.001291     -0.002047      0.002738
      3.19275      5.26060     10.65072        -0.001476     -0.000443     -0.002003
      6.14207      5.27637     10.65907         0.000875     -0.004559     -0.003909
      4.69396      2.84708     11.17947        -0.003748      0.000494     -0.011440
      4.65909      6.73054     12.62465         0.003550      0.005276      0.002410
      3.24747      4.21126     13.22852         0.003721     -0.004366      0.013501
      6.06611      4.22326     13.25195         0.010529     -0.003802     -0.001461
      0.16294      1.02267     14.96710        -0.007055     -0.026988     -0.032264
      2.99303      1.03011     14.98440        -0.003827     -0.016813     -0.047878
      1.58132      5.69725     15.51170        -0.001895      0.028832     -0.053421
      1.56116      2.33405     17.03887         0.005185     -0.015597      0.010722
      0.12519      7.13868     17.53992         0.000603      0.001517     -0.000754
      3.02655      7.14395     17.54592         0.001622     -0.000651     -0.004293
      4.67220      4.94453     18.23901         0.000107      0.001596     -0.006061
      1.57776      4.76993     18.35652        -0.001271      0.001046      0.000690
      4.67127      7.04126     19.88871         0.001389      0.003293      0.021802
      1.57683      6.86667     20.00621         0.000085      0.001891     -0.012445
      3.22249      4.66724     20.69930         0.006054      0.004101      0.008343
      6.12384      4.67251     20.70530        -0.006243     -0.002020      0.008698
      4.68126      2.23349     21.20635        -0.001446     -0.020567     -0.019066
      4.66723      6.11753     22.74914         0.003833      0.001420      0.003775
      3.25215      3.53334     23.25659         0.006593     -0.005592      0.012451
      6.06641      3.54527     23.28190         0.008073     -0.003228     -0.002381
      0.18367      0.37227     25.02368        -0.008092      0.003237      0.006522
      2.98970      0.38310     25.04457        -0.005401      0.003916     -0.007830
      1.58580      5.00703     25.49739        -0.003052     -0.005214     -0.000141
      1.56400      1.77157     27.05565         0.003087      0.003924     -0.001160
      0.07659      6.47103     27.55744         0.003463      0.007066     -0.002075
      3.07699      6.47430     27.56469        -0.001936      0.002337     -0.004362
      4.66893      1.21100     11.97659         0.001779     -0.007427     -0.001722
      3.11525      2.61828     14.09811        -0.030427     -0.003328      0.043172
      0.02117      2.61828     14.09811         0.037265      0.001650      0.040875
      1.57297      3.97859     16.20579        -0.001372      0.003528      0.001393
      4.66944      0.58894     22.03944         0.001204     -0.043978      0.025376
      3.15773      1.93623     24.12561         0.001576      0.005071     -0.002762
      6.18289      1.93668     24.12702        -0.004097      0.001992     -0.000196
      1.57656      3.27334     26.04095        -0.000640      0.003525     -0.005419
      3.14868      6.41699      9.06060        -0.001994     -0.001770      0.004001
      6.17738      6.42307      9.06132        -0.001501     -0.000390      0.004004
      4.66762      4.74664     11.85176        -0.016080     -0.002649     -0.003397
      1.57073      0.40322     16.34313         0.007303      0.010626      0.024347
      3.12452      5.90560     19.12261        -0.012164     -0.002541     -0.004568
      0.03044      5.90560     19.12261         0.010041     -0.001846     -0.005871
      4.67168      4.16432     21.90210        -0.017799      0.076219      0.017833
      1.57884      6.97234     26.51786         0.015282      0.006378      0.006932
      1.55721      3.06961      9.73225         0.002672     -0.001104      0.009102
      1.57372      6.65640     12.70428         0.004839     -0.001510     -0.008952
      4.66981      5.82039     15.46377        -0.005606      0.013954     -0.005078
      4.66712      2.17197     17.90482        -0.004252     -0.002787     -0.004021
      1.57530      2.39557     20.34040         0.005598      0.012728      0.003853
      1.57849      6.01226     22.78744         0.005256     -0.004307     -0.003507
      4.67357      5.19241     25.58809        -0.005969     -0.005344      0.008135
      4.66723      1.44320     27.83371        -0.005293     -0.015331     -0.008997
 -----------------------------------------------------------------------------------
    total drift:                               -0.010644      0.102370     -0.062897
```

For each point the relaxation's driver returned the following. Its force is the largest on a free atom, after the crystal's are taken off.

| Point | Energy (eV) | Work added back (eV) | Largest force (eV/Å) | Surface energy (J/m²) | Expected further fall (J/m²) | Electronic cycles |
| --- | --- | --- | --- | --- | --- | --- |
| 1 | −580.3361 | −0.0002 | 0.110 | 0.4929 | 0.0013 | 19 |
| 2 | −580.3439 | 0.0001 | 0.017 | 0.4916 | 0.0001 | 12 |

At the lowest point, γ = (E_slab + W − N e_crystal)/2A = (−580.3439 + (0.0001) − 56 × (−10.41240))/(2 × 44.82) = 0.03068 eV/Å², or 0.492 J/m². PET-MAD gave 0.487. The largest force on a held atom is 0.08 eV/Å. The relaxation ends here, since the forces on free atoms are under 0.04 eV/Å.

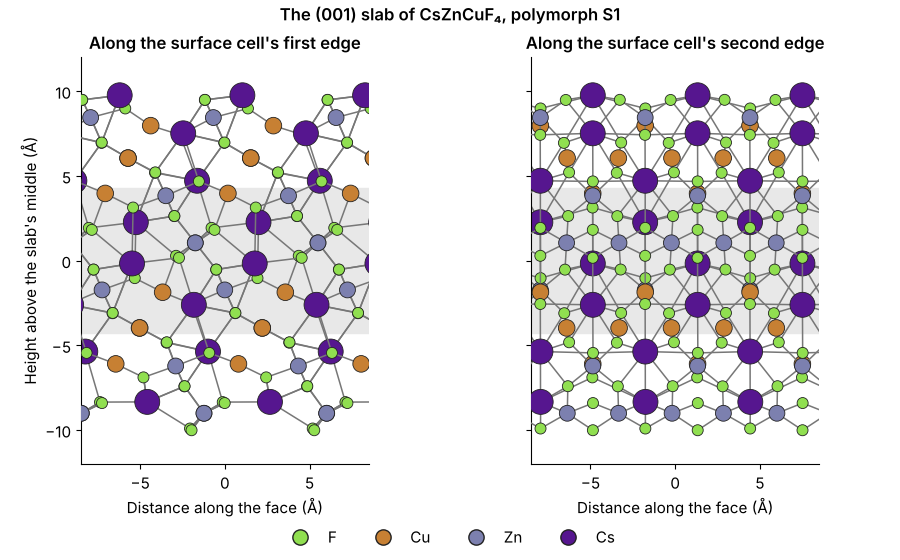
The (001) slab at its lowest point in DFT, seen edge on from two directions, with vacuum above and below. The grey band spans the atoms that were held where the crystal has them.

To test the thickness, the same cut is relaxed in PET-MAD with more repeats and a deeper skin of free atoms, in the cut's own symmetry. It returned:

| Atoms | Thickness (Å) | Energy (eV) | Crystal's energy per atom (eV) | γ (J/m²) |
| --- | --- | --- | --- | --- |
| 56 | 19.76 | −254.8651 | −4.599779 | 0.4866 |
| 84 | 29.81 | −383.6636 | −4.599779 | 0.4857 |
| 112 | 39.86 | −512.4580 | −4.599779 | 0.4856 |

Once relaxed it has Cs and F outermost on top and F below. The atom that moved most is Cs 49, by 0.56 Å. The atoms are numbered in the order of VASP's output. In the table x and y lie in the face and z is the height above the slab's middle, all in Å. The move is from the atom's place in the crystal, and a positive outward move is away from the middle. Neighbours are counted out to the bonds' cutoffs.

| Atom | x | y | z | Move | Outward | Neighbours in the crystal, as cut and relaxed |
| --- | --- | --- | --- | --- | --- | --- |
| F 1 | 4.665 | 5.686 | −10.013 | 0.149 | +0.131 | 4, 2, 2 |
| F 2 | 1.568 | 5.595 | −9.911 | 0.215 | +0.147 | 4, 3, 3 |
| F 3 | 4.654 | 0.399 | −8.409 | 0.189 | +0.177 | 4, 3, 2 |
| F 4 | 1.563 | 0.283 | −8.352 | 0.237 | +0.237 | 4, 4, 4 |
| F 5 | 3.193 | 5.261 | −7.421 | 0.078 | 0.000 | 4, 4, 4 |
| F 6 | 6.142 | 5.276 | −7.413 | 0.072 | −0.003 | 4, 4, 4 |
| F 7 | 4.694 | 2.847 | −6.892 | 0.065 | −0.022 | 5, 4, 4 |
| F 8 | 4.659 | 6.731 | −5.447 | 0.080 | +0.060 | 5, 5, 5 |
| F 9 | 3.247 | 4.211 | −4.843 | 0.020 | −0.017 | 5, 5, 4 |
| F 10 | 6.066 | 4.223 | −4.820 | 0.025 | −0.023 | 5, 5, 4 |
| F 11 | 0.163 | 1.023 | −3.105 | held |  | 5, 5, 5 |
| F 12 | 2.993 | 1.030 | −3.088 | held |  | 5, 5, 5 |
| F 13 | 1.581 | 5.697 | −2.560 | held |  | 5, 5, 5 |
| F 14 | 1.561 | 2.334 | −1.033 | held |  | 5, 5, 5 |
| F 15 | 0.125 | 7.139 | −0.532 | held |  | 4, 4, 4 |
| F 16 | 3.027 | 7.144 | −0.526 | held |  | 4, 4, 4 |
| F 17 | 4.672 | 4.945 | 0.167 | held |  | 4, 4, 4 |
| F 18 | 1.578 | 4.770 | 0.285 | held |  | 4, 4, 4 |
| F 19 | 4.671 | 7.041 | 1.817 | held |  | 4, 4, 4 |
| F 20 | 1.577 | 6.867 | 1.934 | held |  | 4, 4, 4 |
| F 21 | 3.222 | 4.667 | 2.627 | held |  | 4, 4, 4 |
| F 22 | 6.124 | 4.673 | 2.633 | held |  | 4, 4, 4 |
| F 23 | 4.681 | 2.233 | 3.134 | held |  | 5, 5, 5 |
| F 24 | 4.667 | 6.118 | 4.677 | 0.016 | +0.016 | 5, 5, 5 |
| F 25 | 3.252 | 3.533 | 5.185 | 0.006 | −0.004 | 5, 5, 5 |
| F 26 | 6.066 | 3.545 | 5.210 | 0.014 | +0.004 | 5, 5, 5 |
| F 27 | 0.184 | 0.372 | 6.952 | 0.022 | +0.008 | 5, 5, 5 |
| F 28 | 2.990 | 0.383 | 6.973 | 0.029 | +0.011 | 5, 5, 5 |
| F 29 | 1.586 | 5.007 | 7.425 | 0.067 | −0.063 | 5, 5, 5 |
| F 30 | 1.564 | 1.772 | 8.984 | 0.112 | −0.032 | 5, 4, 4 |
| F 31 | 0.077 | 6.471 | 9.486 | 0.068 | −0.031 | 4, 3, 3 |
| F 32 | 3.077 | 6.474 | 9.493 | 0.049 | −0.030 | 4, 3, 3 |
| Cu 33 | 4.669 | 1.211 | −6.095 | 0.050 | +0.014 | 3, 3, 2 |
| Cu 34 | 3.115 | 2.618 | −3.974 | held |  | 2, 2, 2 |
| Cu 35 | 0.021 | 2.618 | −3.974 | held |  | 2, 2, 2 |
| Cu 36 | 1.573 | 3.979 | −1.866 | held |  | 3, 3, 3 |
| Cu 37 | 4.669 | 0.589 | 3.968 | held |  | 3, 3, 3 |
| Cu 38 | 3.158 | 1.936 | 6.054 | 0.040 | −0.022 | 2, 2, 2 |
| Cu 39 | −0.005 | 1.937 | 6.055 | 0.045 | −0.020 | 2, 2, 2 |
| Cu 40 | 1.577 | 3.273 | 7.969 | 0.217 | −0.214 | 3, 2, 2 |
| Zn 41 | 3.149 | 6.417 | −9.011 | 0.162 | +0.013 | 6, 5, 5 |
| Zn 42 | −0.011 | 6.423 | −9.011 | 0.155 | +0.012 | 6, 5, 5 |
| Zn 43 | 4.668 | 4.747 | −6.220 | 0.087 | +0.001 | 6, 6, 6 |
| Zn 44 | 1.571 | 0.403 | −1.729 | held |  | 6, 6, 6 |
| Zn 45 | 3.125 | 5.906 | 1.051 | held |  | 6, 6, 6 |
| Zn 46 | 0.030 | 5.906 | 1.051 | held |  | 6, 6, 6 |
| Zn 47 | 4.672 | 4.164 | 3.830 | held |  | 6, 6, 6 |
| Zn 48 | 1.579 | 6.972 | 8.446 | 0.126 | +0.126 | 6, 6, 6 |
| Cs 49 | 1.557 | 3.070 | −8.340 | 0.559 | +0.559 | 9, 8, 6 |
| Cs 50 | 1.574 | 6.656 | −5.368 | 0.029 | +0.028 | 10, 10, 10 |
| Cs 51 | 4.670 | 5.820 | −2.608 | held |  | 10, 10, 10 |
| Cs 52 | 4.667 | 2.172 | −0.167 | held |  | 9, 9, 9 |
| Cs 53 | 1.575 | 2.396 | 2.268 | held |  | 9, 9, 9 |
| Cs 54 | 1.578 | 6.012 | 4.716 | 0.022 | +0.006 | 10, 10, 10 |
| Cs 55 | 4.674 | 5.192 | 7.516 | 0.086 | +0.075 | 10, 9, 9 |
| Cs 56 | 4.667 | 1.443 | 9.762 | 0.135 | −0.120 | 9, 6, 6 |

These are the cut slab's bonds that have an atom within 2 Å of the outermost ones, with the same pairs of atoms after relaxing.

| Bond | Count | Mean and range as cut (Å) | Relaxed (Å) |
| --- | --- | --- | --- |
| Cs–F | 17 | 3.127 (2.79 to 3.58) | 3.180 (2.74 to 4.07) |
| Cu–F | 3 | 1.996 (1.84 to 2.29) | 2.027 (1.81 to 2.45) |
| Zn–F | 16 | 2.036 (1.95 to 2.12) | 2.025 (1.89 to 2.21) |

The surface stress f is the face's pull on the crystal along it. VASP printed these stresses for the slab's lowest point and then for the crystal, where a negative one is tension. x and y are those of the coordinates above, in which the surface cell's edges are (6.188, 0.000) and (0.007, 7.244) Å.

```
  Direction    XX          YY          ZZ          XY          YZ          ZX
  in kB      -7.41251    -2.98848    -2.43720    -0.03503    -0.18238    -0.05755

  Direction    XX          YY          ZZ          XY          YZ          ZX
  in kB      -3.53881    -3.00779    -3.13429    -0.07308    -0.07255    -0.17093
```

With the slab's cell of 1620.1 Å³, and the 900.9 Å³ that its atoms fill in the crystal, f = −0.01 (σ_slab V_slab − σ_crystal V_crystal)/2A in N/m. So f_xx = −0.01 × (−7.413 × 1620.1 − (−3.539) × 900.9)/(2 × 44.82) = 0.98 N/m, and likewise f_yy = 0.24 and f_xy = 0.00. Its principal values are 0.24 and 0.98 N/m. A positive value means that the face would shrink, and each is the mean of the slab's two sides.

At point 1, one step from the lowest, the slab's stress was:

```
  Direction    XX          YY          ZZ          XY          YZ          ZX
  in kB      -7.60656    -3.27893    -2.60385    -0.04242    -0.21832    -0.07454
```

That step changes a principal value by at most 0.05 N/m.

The error bar of this face's principal stresses, in N/m, is 0.052 for the last step. It leaves out the mesh, the thickness and the held atoms.

By Tersoff and Hamann's rule, an STM's current follows the density of the states between the Fermi level and the bias, at the tip. The tip is set to follow the density that those states have on average 2.5 Å above the outermost atom, or 8 times their largest near 5 Å if that is more. From VASP's partial densities the program returned:

| States | Window on the slab's zero (eV) | Levels in it | Density followed (e/Å³) | Lowest and highest tip (Å) | Corrugation (Å) |
| --- | --- | --- | --- | --- | --- |
| filled | −1.50 to −0.99 | 18 | 1.29e−05 | −1.44 and 1.87 | at least 3.31 |
| empty | 0.87 to 1.38 | 6 | 2.68e−05 | 1.46 and 3.18 | 1.72 |

The tip is kept between −2.0 and 5 Å. An image that rests on few levels depends on the k-mesh. A crystal with a gap would have to be doped, or be a thin film on a conductor, to be imaged.

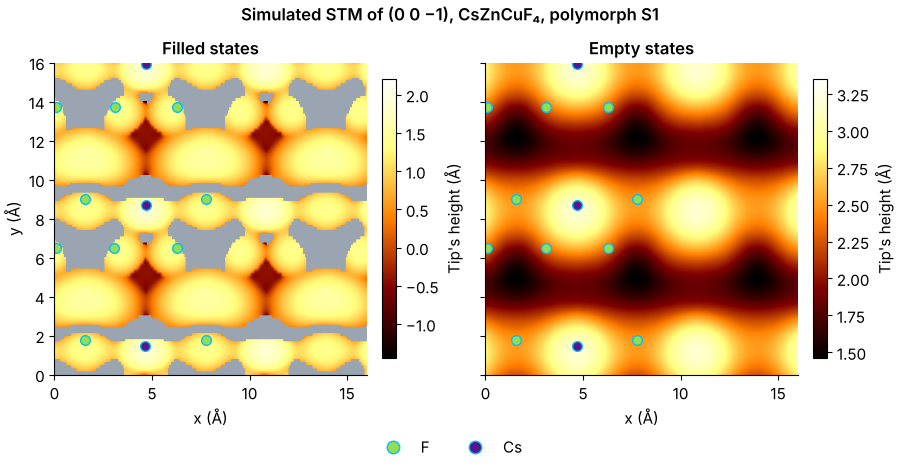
The (001) slab's upper side, which is (0 0 −1), in a simulated constant-current STM, from its filled and empty states within 0.5 eV of the gap. Heights are from the outermost atom, and the atoms within 1.2 Å of that are marked in the left half. In the grey areas the tip came within 1.5 Å of an atom, or within 0.15 Å of its lowest allowed height, before it reached that current, and gaps of under about 1 Å between such areas are grey too.

#### The (1 0 −1) face

The slab has 56 atoms in 2 repeats of the crystal, and as cut is 9.7 Å thick between its outermost atoms, with 16.4 Å of vacuum. Its surface cell is 7.244 by 11.814 Å at 93.3°, with an area of 85.44 Å², and its k-mesh is 3×2×1. The cut breaks 4 Zn–F bonds and 12 Cs–F bonds in each surface cell. For speed the projectors are applied in real space, here and in the crystal's run. Its two sides differ, so a dipole correction is applied, and the energy is the mean of the two. The 25 atoms nearest the middle are held.

The crystal itself is calculated first, in a cell with the same surface vectors and a 3×2×4 mesh, so that errors of the mesh cancel. VASP printed:

```
  FREE ENERGIE OF THE ION-ELECTRON SYSTEM (eV)
  ---------------------------------------------------
  free  energy   TOTEN  =      -291.54999335 eV

  energy  without entropy=     -291.54999335  energy(sigma->0) =     -291.54999335

 POSITION                                       TOTAL-FORCE (eV/Angst)
 -----------------------------------------------------------------------------------
      0.21258      0.64851      1.89122         0.004606      0.000189      0.004911
      4.87843      1.83913      0.96094        -0.003898      0.002223      0.008745
      3.57580     -0.66154      1.10618         0.005181     -0.005081     -0.008047
      3.00450      5.97649      1.53799        -0.005181      0.005081      0.008047
      5.34147      9.95239      2.07098        -0.002536      0.000071     -0.000692
      0.57207      5.64353      3.04820        -0.001546     -0.003696     -0.000742
      0.56415      7.15752      0.57319         0.002536     -0.000071      0.000692
      5.33920      8.22636      4.86812         0.001546      0.003696      0.000742
      5.61781      5.37134      4.81486         0.002930     -0.003656     -0.000635
      0.29347      8.49855      3.10146        -0.002930      0.003656      0.000635
      4.88845      0.37209      3.38115        -0.001710     -0.012323      0.001316
      1.70186      3.47581      1.68323         0.003898     -0.002223     -0.008745
      1.69749      1.70284      4.53517         0.001710      0.012323     -0.001316
      5.44039      7.09156      2.24014         0.003700     -0.000256     -0.000434
      0.46523     10.01834      0.40403        -0.003700      0.000256      0.000434
      6.36771      4.66643      0.75295        -0.004606     -0.000189     -0.004911
      3.29015      2.65747      1.32208         0.000000     -0.000000     -0.000000
      3.29297      1.03747      3.95816         0.000000     -0.000000     -0.000000
      1.93125      0.05362      1.53358        -0.005555     -0.000068      0.002772
      4.64905      5.26132      1.11059         0.005555      0.000068     -0.002772
      6.57747      6.93495      3.95816         0.000000     -0.000000     -0.000000
      6.57464      8.55495      1.32208         0.000000     -0.000000     -0.000000
      1.07367      5.37780      1.18337         0.005477      0.009126      0.006333
      5.50662     -0.06285      1.46080        -0.005477     -0.009126     -0.006333
      6.49367      3.00857      3.35908         0.002490      0.006777     -0.002264
      0.09228     -0.93364      4.55725        -0.002490     -0.006777      0.002264
      3.06603      8.78194      3.27861         0.003903      0.001857      0.006439
      2.84525      5.08796      4.63771        -0.003903     -0.001857     -0.006439
 -----------------------------------------------------------------------------------
    total drift:                               -0.001710     -0.000098     -0.000103
```

Its 28 atoms have −291.5500 eV, or −10.41250 eV each, and its largest force is 0.013 eV/Å. Those leftover forces are taken off the slab's, and the work that they do is added back to its energy, so that only the face moves the atoms.

The slab's point 1:

```
       N       E                     dE             d eps       ncg     rms          rms(c)
DAV:   1    -0.579598793114E+03   -0.57960E+03   -0.15023E+01  4500   0.724E+01    0.132E+01
DAV:   2    -0.578322731785E+03    0.12761E+01   -0.69348E+00  3900   0.265E+01    0.502E+00
DAV:   3    -0.578087863880E+03    0.23487E+00   -0.21046E+00  4815   0.114E+01    0.407E+00
DAV:   4    -0.577844616130E+03    0.24325E+00   -0.32686E-01  4605   0.866E+00    0.271E+00
DAV:   5    -0.577564706125E+03    0.27991E+00   -0.23382E-01  4800   0.120E+01    0.138E+00
DAV:   6    -0.577421203416E+03    0.14350E+00   -0.33568E-01  4920   0.103E+01    0.975E-01
DAV:   7    -0.577386268459E+03    0.34935E-01   -0.22561E-01  4695   0.477E+00    0.793E-01
DAV:   8    -0.577326692966E+03    0.59575E-01   -0.28690E-02  4680   0.544E+00    0.469E-01
DAV:   9    -0.577274141009E+03    0.52552E-01   -0.32142E-02  4815   0.651E+00    0.395E-01
DAV:  10    -0.577261479940E+03    0.12661E-01   -0.45331E-02  4725   0.320E+00    0.550E-01
DAV:  11    -0.577265027232E+03   -0.35473E-02   -0.36198E-02  4335   0.965E-01    0.377E-01
DAV:  12    -0.577267249912E+03   -0.22227E-02   -0.52749E-03  4650   0.357E+00    0.173E+00
DAV:  13    -0.577285015778E+03   -0.17766E-01   -0.78157E-03  4800   0.108E+00    0.289E+00
DAV:  14    -0.577296021622E+03   -0.11006E-01   -0.36735E-03  4515   0.637E-01    0.356E+00
DAV:  15    -0.577269844450E+03    0.26177E-01   -0.63281E-03  4650   0.120E+00    0.175E+00
DAV:  16    -0.577262543186E+03    0.73013E-02   -0.65848E-03  4710   0.117E+00    0.270E-01
DAV:  17    -0.577263387627E+03   -0.84444E-03   -0.40723E-03  4170   0.550E-01    0.290E-01
DAV:  18    -0.577263472151E+03   -0.84524E-04   -0.49919E-04  4155   0.275E-01    0.228E-01
DAV:  19    -0.577264523029E+03   -0.10509E-02   -0.44199E-04  3690   0.515E-01    0.295E-01
DAV:  20    -0.577265126362E+03   -0.60333E-03   -0.16885E-03  4605   0.748E-01    0.413E-01
DAV:  21    -0.577265432987E+03   -0.30662E-03   -0.14491E-03  4305   0.198E-01    0.282E-01
DAV:  22    -0.577265390396E+03    0.42590E-04   -0.92821E-05  3135   0.629E-02    0.211E-01
DAV:  23    -0.577265617656E+03   -0.22726E-03   -0.17103E-05  2070   0.112E-01    0.311E-01
DAV:  24    -0.577266391395E+03   -0.77374E-03   -0.12385E-03  4500   0.399E-01    0.743E-02
DAV:  25    -0.577267136226E+03   -0.74483E-03   -0.69239E-04  4440   0.134E-01    0.186E-01
DAV:  26    -0.577267201640E+03   -0.65414E-04   -0.80411E-05  2595   0.622E-02    0.204E-01
DAV:  27    -0.577267321404E+03   -0.11976E-03   -0.10853E-04  3345   0.780E-02    0.217E-01
DAV:  28    -0.577267407536E+03   -0.86132E-04   -0.14957E-04  3615   0.209E-01    0.159E-01
DAV:  29    -0.577267551037E+03   -0.14350E-03   -0.76486E-05  2595   0.115E-01    0.106E-01
DAV:  30    -0.577267657408E+03   -0.10637E-03   -0.69109E-05  2700   0.960E-02    0.343E-02
DAV:  31    -0.577267745379E+03   -0.87971E-04   -0.84370E-05  2925   0.616E-02    0.319E-02
DAV:  32    -0.577267778414E+03   -0.33035E-04   -0.29668E-05  2295   0.327E-02    0.343E-02
DAV:  33    -0.577267821210E+03   -0.42796E-04   -0.13389E-05  2040   0.269E-02    0.208E-02
DAV:  34    -0.577267857827E+03   -0.36617E-04   -0.12015E-05  2085   0.293E-02    0.140E-02
DAV:  35    -0.577267886066E+03   -0.28240E-04   -0.12669E-05  2070   0.332E-02    0.121E-02
DAV:  36    -0.577267900170E+03   -0.14104E-04   -0.22148E-05  2250   0.230E-02
   1 F= -.57726790E+03 E0= -.57726597E+03  d E =-.385978E-02

  FREE ENERGIE OF THE ION-ELECTRON SYSTEM (eV)
  ---------------------------------------------------
  free  energy   TOTEN  =      -577.26790017 eV

  energy  without entropy=     -577.26404039  energy(sigma->0) =     -577.26597028

 dipolmoment           0.000000      0.000000     -1.692182 electrons x Angstroem

 POSITION                                       TOTAL-FORCE (eV/Angst)
 -----------------------------------------------------------------------------------
      0.72264     10.07284      8.90716        -0.084604     -0.368195     -0.022324
      0.52934      7.21553      8.34785        -0.010257     -0.032364      0.017623
      6.38276      4.72746      8.66126        -0.032814      0.010924      0.055329
      4.91302      1.97632      8.84744         0.115881     -0.010131      0.079792
      2.97982     11.45358      8.78226         0.161874     -0.055126      0.041852
      2.94656      5.92090      9.31902        -0.032119      0.026703      0.084978
      1.64294      3.55446      9.23680        -0.107453      0.142363      0.014362
      0.13864      0.69505      9.53522        -0.112963      0.029894      0.111666
      5.29741     10.01569      9.46322        -0.005828     -0.058600      0.087817
      5.50657      7.24354     10.01384         0.079755      0.099100      0.176658
      0.59242      5.65503     10.90688        -0.019244      0.033318      0.170000
      0.33073      8.50762     11.12163         0.061663      0.011244      0.201314
      4.88845      0.37209     11.16712        -0.012055     -0.084623      0.557258
      1.69749      1.70284     12.32114        -0.084163      0.024040      0.329293
      5.61781      5.37134     12.60083         0.004665      0.057770      0.258574
      5.33920      8.22636     12.65409        -0.143144      0.083179      0.421164
      0.47089      6.77833     13.46215         0.066707     -0.034020      0.606390
      0.56980      3.91751     13.63131         0.002908     -0.052369      0.416238
      6.37336      1.42642     13.81107         0.189374     -0.009681      0.347620
      4.20941     10.39409     14.01906         0.100764      0.006086      0.119636
      2.90678      7.89341     14.16430         0.039488     -0.066836      0.149396
      3.01015      2.73648     14.59611        -0.237264     -0.030354      0.275525
      1.70751      0.23580     14.74135        -0.251545      0.226698      0.197969
     -0.45643      9.20346     14.94934        -0.086775     -0.054833      0.198600
      5.34712      6.71238     15.12910        -0.027443      0.024207      0.322133
      5.36504      3.89242     15.17404        -0.010679     -0.004124     -0.000341
      0.60825      2.48336     16.19850        -0.006824      0.025867      0.042574
      0.23299      5.22096     16.23343         0.001448     -0.001195      0.077061
      4.19839      8.97274     16.43048        -0.016287     -0.031990      0.065459
      1.03366     10.33654     17.50320         0.031807     -0.004053      0.057874
      5.52430      2.08176     17.66153        -0.003318      0.019173      0.071306
      5.34959      4.95211     17.94500        -0.011459      0.065884      0.199383
      4.67311      5.33549      9.00922        -0.044936     -0.138349     -0.068532
      3.24478      2.68721      9.09780         0.012389     -0.082038      0.041668
      1.93663      0.19964      9.20415         0.071983      0.269402      0.082994
      3.29297      1.03747     11.74413         0.050320     -0.001031     -0.248437
      4.65470      2.02131     14.16871        -0.037165     -0.256475     -0.233655
      2.62113     11.21242     14.38020         0.162074     -0.039280     -0.120656
      1.26223      8.60857     14.59170        -0.055427     -0.211999     -0.221303
      2.45819      9.65328     16.57994         0.038281      0.001257     -0.035147
      0.97210      5.46281      8.99896         0.067620     -0.057604     -0.089735
     -0.46604      8.63770      9.26130         0.018630      0.090776     -0.177953
      5.49241      0.10114      9.25465        -0.042590      0.029717     -0.255026
      6.57747      6.93495     11.74413        -0.181031     -0.243088     -0.174254
      1.07932      2.13779     14.24149        -0.073520      0.130721     -0.211355
      6.58029      5.31494     14.38020         0.211754      0.250613     -0.657640
      4.83760      8.49210     14.51892        -0.002131      0.024108     -0.533091
      6.32043      3.66330     16.90075         0.032372     -0.065962     -0.177543
      3.06603      8.78194     11.06458         0.116600      0.191359     -0.794486
      6.49367      3.00857     11.14504         0.096433      0.025519     -0.523486
     -0.58239     10.86132     12.34321        -0.056405      0.110163     -0.507388
      2.84525      5.08796     12.42368         0.069478     -0.002231     -0.378086
      3.05325      5.42020     16.22104         0.023803     -0.027056     -0.110082
      5.86370     11.53747     16.39000        -0.025352      0.029205     -0.078775
      6.54404      7.56789     17.65444         0.020076     -0.023526     -0.125221
      2.84624      1.35677     17.56763        -0.033351      0.007844     -0.134992
 -----------------------------------------------------------------------------------
    total drift:                                0.021228      0.000835     -0.037266
```

The slab's point 2, which is its lowest:

```
       N       E                     dE             d eps       ncg     rms          rms(c)
DAV:   1    -0.568038213636E+03   -0.56804E+03   -0.10989E+03  2715   0.112E+02    0.182E+01
DAV:   2    -0.577251938049E+03   -0.92137E+01   -0.94587E+01  3915   0.533E+01    0.691E+00
DAV:   3    -0.577374600616E+03   -0.12266E+00   -0.31543E+00  3945   0.120E+01    0.322E+00
DAV:   4    -0.577375284552E+03   -0.68394E-03   -0.38231E-01  4050   0.348E+00    0.316E+00
DAV:   5    -0.577365271647E+03    0.10013E-01   -0.57643E-02  4830   0.142E+00    0.292E+00
DAV:   6    -0.577348921503E+03    0.16350E-01   -0.23181E-02  4770   0.216E+00    0.228E+00
DAV:   7    -0.577343383066E+03    0.55384E-02   -0.64614E-02  4755   0.307E+00    0.109E+00
DAV:   8    -0.577342896796E+03    0.48627E-03   -0.24304E-02  4635   0.104E+00    0.585E-01
DAV:   9    -0.577342767732E+03    0.12906E-03   -0.30213E-03  4455   0.381E-01    0.404E-01
DAV:  10    -0.577342706609E+03    0.61122E-04   -0.20601E-03  4515   0.487E-01    0.191E-01
DAV:  11    -0.577342785554E+03   -0.78944E-04   -0.80411E-04  4725   0.218E-01    0.119E-01
DAV:  12    -0.577342925118E+03   -0.13956E-03   -0.15242E-04  3315   0.116E-01    0.585E-02
DAV:  13    -0.577343160940E+03   -0.23582E-03   -0.18522E-04  3630   0.947E-02    0.242E-02
DAV:  14    -0.577343265813E+03   -0.10487E-03   -0.62452E-05  2625   0.507E-02    0.182E-02
DAV:  15    -0.577343427178E+03   -0.16136E-03   -0.61021E-05  2640   0.571E-02    0.131E-02
DAV:  16    -0.577343594454E+03   -0.16728E-03   -0.43898E-05  2760   0.523E-02    0.159E-02
DAV:  17    -0.577343703019E+03   -0.10856E-03   -0.38520E-05  2400   0.354E-02    0.144E-02
DAV:  18    -0.577343826907E+03   -0.12389E-03   -0.41672E-05  2490   0.352E-02    0.993E-03
DAV:  19    -0.577343872696E+03   -0.45789E-04   -0.20858E-05  2310   0.260E-02    0.113E-02
DAV:  20    -0.577343925995E+03   -0.53299E-04   -0.56889E-06  1920   0.318E-02    0.104E-02
DAV:  21    -0.577344020260E+03   -0.94265E-04   -0.24257E-05  2205   0.420E-02    0.716E-03
DAV:  22    -0.577344046591E+03   -0.26331E-04   -0.22440E-05  2400   0.227E-02    0.642E-03
DAV:  23    -0.577344057052E+03   -0.10461E-04   -0.58624E-06  2055   0.182E-02
   1 F= -.57734406E+03 E0= -.57734386E+03  d E =-.400600E-03

  FREE ENERGIE OF THE ION-ELECTRON SYSTEM (eV)
  ---------------------------------------------------
  free  energy   TOTEN  =      -577.34405705 eV

  energy  without entropy=     -577.34365645  energy(sigma->0) =     -577.34385675

 dipolmoment           0.000000      0.000000     -1.619905 electrons x Angstroem

 POSITION                                       TOTAL-FORCE (eV/Angst)
 -----------------------------------------------------------------------------------
      0.78088      9.99826      8.91007         0.015389      0.025679      0.006113
      0.51954      7.16247      8.36647        -0.002631     -0.000653      0.006214
      6.34836      4.69592      8.70942         0.000189     -0.007442     -0.007760
      4.93425      1.96629      8.88405         0.036578     -0.001427     -0.004141
      3.00751     11.42599      8.81812        -0.000153     -0.015616      0.000108
      2.93733      5.89490      9.39048        -0.005453      0.006733      0.007006
      1.63711      3.54587      9.25943        -0.014105      0.007930      0.005266
      0.16456      0.67435      9.60484         0.008143     -0.015696      0.025216
      5.33370     10.01947      9.51013         0.012770     -0.008963      0.001543
      5.52620      7.28537     10.05514        -0.011278     -0.034579     -0.017032
      0.59026      5.64006     10.94089        -0.005061      0.001675      0.008761
      0.36066      8.51261     11.18944        -0.005913      0.005583      0.006570
      4.88845      0.37209     11.16712        -0.009555     -0.073326      0.577720
      1.69749      1.70284     12.32114        -0.081998      0.036584      0.375490
      5.61781      5.37134     12.60083        -0.020535      0.026643      0.319423
      5.33920      8.22636     12.65409        -0.196998      0.118828      0.547878
      0.47089      6.77833     13.46215         0.077410     -0.056069      0.723459
      0.56980      3.91751     13.63131         0.003477     -0.057351      0.439020
      6.37336      1.42642     13.81107         0.170242     -0.002693      0.361186
      4.20941     10.39409     14.01906         0.039368      0.024932      0.162984
      2.90678      7.89341     14.16430         0.008911     -0.030029      0.193254
      3.01015      2.73648     14.59611        -0.233413     -0.046721      0.274779
      1.70751      0.23580     14.74135        -0.204440      0.195818      0.197869
     -0.45643      9.20346     14.94934        -0.044178     -0.043821      0.207856
      5.34712      6.71238     15.12910        -0.014086      0.009518      0.301315
      5.36276      3.88874     15.17651         0.005919      0.010872      0.012452
      0.59814      2.48882     16.19207        -0.008092     -0.005784      0.009032
      0.23503      5.21131     16.23947        -0.004094      0.005769      0.007818
      4.20758      8.96188     16.43942        -0.051717      0.002637     -0.000310
      1.05469     10.33634     17.50469         0.046107     -0.009931     -0.032920
      5.52871      2.09476     17.69036         0.010904      0.000590      0.023831
      5.37302      4.96376     17.99393         0.006880     -0.000373      0.009324
      4.62413      5.25040      9.02826         0.016373      0.024603      0.022651
      3.24836      2.65848      9.14816        -0.011667     -0.024753      0.006711
      1.97522      0.20422      9.26989        -0.017058     -0.024495      0.005700
      3.29297      1.03747     11.74413         0.084248     -0.022806     -0.306113
      4.65470      2.02131     14.16871        -0.011476     -0.259613     -0.270865
      2.62113     11.21242     14.38020         0.175068     -0.050440     -0.163423
      1.26223      8.60857     14.59170        -0.061033     -0.241196     -0.279773
      2.47382      9.64979     16.57793         0.010366      0.002213      0.021884
      0.96229      5.42608      9.02391         0.001560     -0.011135      0.013956
     -0.43935      8.62467      9.28023         0.024216     -0.007075     -0.030813
      5.51839      0.09231      9.24198        -0.019609      0.016382      0.008167
      6.57747      6.93495     11.74413        -0.146041     -0.221257     -0.065547
      1.07932      2.13779     14.24149        -0.118904      0.168368     -0.275722
      6.58029      5.31494     14.38020         0.241156      0.240970     -0.704610
      4.83760      8.49210     14.51892         0.018048      0.006674     -0.604473
      6.31276      3.66915     16.90701        -0.009343      0.010954     -0.009947
      3.06603      8.78194     11.06458         0.183690      0.206034     -0.806656
      6.49367      3.00857     11.14504         0.087671     -0.009700     -0.413182
     -0.58239     10.86132     12.34321        -0.076213      0.115103     -0.507911
      2.84525      5.08796     12.42368         0.092301      0.003717     -0.378695
      3.06211      5.40297     16.17993         0.002595     -0.008381      0.003374
      5.85372     11.55043     16.37054         0.004012      0.013482     -0.008260
      6.58143      7.56394     17.60823         0.006786     -0.006745      0.005440
      2.85498      1.35870     17.48185        -0.005332      0.009779     -0.011218
 -----------------------------------------------------------------------------------
    total drift:                                0.008809     -0.008171      0.007926
```

For each point the relaxation's driver returned the following. Its force is the largest on a free atom, after the crystal's are taken off.

| Point | Energy (eV) | Work added back (eV) | Largest force (eV/Å) | Surface energy (J/m²) | Expected further fall (J/m²) | Electronic cycles |
| --- | --- | --- | --- | --- | --- | --- |
| 1 | −577.2660 | −0.0002 | 0.378 | 0.5470 | 0.0069 | 36 |
| 2 | −577.3439 | 0.0002 | 0.059 | 0.5397 | 0.0004 | 23 |

At the lowest point, γ = (E_slab + W − N e_crystal)/2A = (−577.3439 + (0.0002) − 56 × (−10.41250))/(2 × 85.44) = 0.03369 eV/Å², or 0.540 J/m². PET-MAD gave 0.505. The largest force on a held atom is 0.85 eV/Å. The relaxation ends here, since a further step is expected to gain under 0.004 J/m².

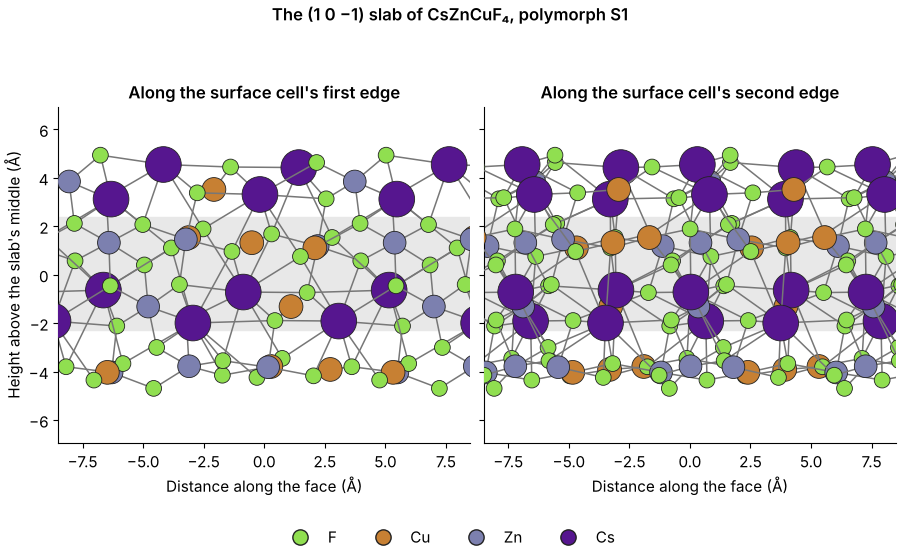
The (1 0 −1) slab at its lowest point in DFT, seen edge on from two directions, with vacuum above and below. The grey band spans the atoms that were held where the crystal has them.

The crystal has a gap of 1.78 eV, but this slab has only 0.10 eV, from −0.667 to −0.569 eV. The vacuum levels of its two sides differ by 3.43 eV, so it is polar, and charge can cross it by an amount that depends on the thickness. PET-MAD has no long-range field and can't test that, so this γ is rough and has no error bar.

Once relaxed it has F and Cs outermost on top and F below. The atom that moved most is F 1, by 0.79 Å. The atoms are numbered in the order of VASP's output. In the table x and y lie in the face and z is the height above the slab's middle, all in Å. The move is from the atom's place in the crystal, and a positive outward move is away from the middle. Neighbours are counted out to the bonds' cutoffs.

| Atom | x | y | z | Move | Outward | Neighbours in the crystal, as cut and relaxed |
| --- | --- | --- | --- | --- | --- | --- |
| F 1 | 0.781 | 9.998 | −4.148 | 0.786 | −0.720 | 4, 2, 3 |
| F 2 | 0.520 | 7.162 | −4.692 | 0.045 | −0.007 | 4, 2, 2 |
| F 3 | 6.348 | 4.696 | −4.349 | 0.174 | −0.171 | 5, 3, 3 |
| F 4 | 4.934 | 1.966 | −4.174 | 0.195 | −0.137 | 5, 3, 3 |
| F 5 | 3.008 | 11.426 | −4.240 | 0.320 | +0.074 | 5, 3, 3 |
| F 6 | 2.937 | 5.895 | −3.668 | 0.125 | −0.067 | 5, 4, 4 |
| F 7 | 1.637 | 3.546 | −3.799 | 0.230 | +0.210 | 5, 4, 4 |
| F 8 | 0.165 | 0.674 | −3.453 | 0.091 | +0.072 | 5, 4, 4 |
| F 9 | 5.334 | 10.019 | −3.548 | 0.353 | +0.347 | 4, 4, 4 |
| F 10 | 5.526 | 7.285 | −3.003 | 0.214 | −0.029 | 4, 4, 3 |
| F 11 | 0.590 | 5.640 | −2.117 | 0.108 | −0.107 | 4, 4, 4 |
| F 12 | 0.361 | 8.513 | −1.869 | 0.310 | −0.302 | 4, 4, 4 |
| F 13 | 4.888 | 0.372 | −1.891 | held |  | 5, 5, 5 |
| F 14 | 1.697 | 1.703 | −0.737 | held |  | 5, 5, 5 |
| F 15 | 5.618 | 5.371 | −0.457 | held |  | 4, 4, 4 |
| F 16 | 5.339 | 8.226 | −0.404 | held |  | 4, 4, 4 |
| F 17 | 0.471 | 6.778 | 0.404 | held |  | 4, 4, 4 |
| F 18 | 0.570 | 3.918 | 0.573 | held |  | 4, 4, 4 |
| F 19 | 6.373 | 1.426 | 0.753 | held |  | 5, 5, 5 |
| F 20 | 4.209 | 10.394 | 0.961 | held |  | 5, 5, 5 |
| F 21 | 2.907 | 7.893 | 1.106 | held |  | 5, 5, 5 |
| F 22 | 3.010 | 2.736 | 1.538 | held |  | 5, 5, 5 |
| F 23 | 1.708 | 0.236 | 1.683 | held |  | 5, 5, 5 |
| F 24 | −0.456 | 9.203 | 1.891 | held |  | 5, 5, 5 |
| F 25 | 5.347 | 6.712 | 2.071 | held |  | 4, 4, 4 |
| F 26 | 5.363 | 3.889 | 2.118 | 0.152 | −0.122 | 4, 4, 4 |
| F 27 | 0.598 | 2.489 | 3.134 | 0.123 | +0.086 | 4, 4, 4 |
| F 28 | 0.235 | 5.211 | 3.181 | 0.113 | +0.080 | 4, 4, 4 |
| F 29 | 4.208 | 8.962 | 3.381 | 0.037 | 0.000 | 5, 5, 4 |
| F 30 | 1.055 | 10.336 | 4.447 | 0.121 | −0.089 | 5, 4, 4 |
| F 31 | 5.529 | 2.095 | 4.632 | 0.209 | −0.183 | 4, 3, 3 |
| F 32 | 5.373 | 4.964 | 4.936 | 0.077 | +0.068 | 4, 3, 3 |
| Cu 33 | 4.624 | 5.250 | −4.030 | 0.134 | −0.132 | 3, 3, 2 |
| Cu 34 | 3.248 | 2.658 | −3.910 | 0.058 | −0.040 | 2, 2, 2 |
| Cu 35 | 1.975 | 0.204 | −3.788 | 0.165 | +0.050 | 3, 3, 3 |
| Cu 36 | 3.293 | 1.037 | −1.314 | held |  | 2, 2, 2 |
| Cu 37 | 4.655 | 2.021 | 1.111 | held |  | 3, 3, 3 |
| Cu 38 | 2.621 | 11.212 | 1.322 | held |  | 2, 2, 2 |
| Cu 39 | 1.262 | 8.609 | 1.534 | held |  | 3, 3, 3 |
| Cu 40 | 2.474 | 9.650 | 3.520 | 0.467 | −0.438 | 2, 2, 2 |
| Zn 41 | 0.962 | 5.426 | −4.034 | 0.133 | −0.055 | 6, 5, 5 |
| Zn 42 | 6.804 | 8.625 | −3.778 | 0.295 | −0.172 | 6, 5, 5 |
| Zn 43 | 4.844 | 11.887 | −3.816 | 0.156 | +0.005 | 6, 5, 5 |
| Zn 44 | 6.577 | 6.935 | −1.314 | held |  | 6, 6, 6 |
| Zn 45 | 1.079 | 2.138 | 1.183 | held |  | 6, 6, 6 |
| Zn 46 | 6.580 | 5.315 | 1.322 | held |  | 6, 6, 6 |
| Zn 47 | 4.838 | 8.492 | 1.461 | held |  | 6, 6, 6 |
| Zn 48 | 6.313 | 3.669 | 3.849 | 0.293 | −0.109 | 6, 5, 5 |
| Cs 49 | 3.066 | 8.782 | −1.994 | held |  | 9, 9, 10 |
| Cs 50 | 6.494 | 3.009 | −1.913 | held |  | 10, 10, 10 |
| Cs 51 | −0.582 | 10.861 | −0.715 | held |  | 10, 10, 10 |
| Cs 52 | 2.845 | 5.088 | −0.634 | held |  | 9, 9, 9 |
| Cs 53 | 3.062 | 5.403 | 3.122 | 0.210 | −0.157 | 9, 7, 6 |
| Cs 54 | 5.854 | 11.550 | 3.312 | 0.057 | −0.047 | 10, 8, 8 |
| Cs 55 | 6.581 | 7.564 | 4.550 | 0.103 | −0.007 | 10, 6, 6 |
| Cs 56 | 2.855 | 1.359 | 4.424 | 0.534 | −0.214 | 9, 5, 5 |

These are the cut slab's bonds that have an atom within 2 Å of the outermost ones, with the same pairs of atoms after relaxing.

| Bond | Count | Mean and range as cut (Å) | Relaxed (Å) |
| --- | --- | --- | --- |
| Cs–F | 38 | 3.084 (2.79 to 3.58) | 3.072 (2.78 to 3.75) |
| Cu–F | 10 | 1.927 (1.82 to 2.29) | 1.937 (1.83 to 2.45) |
| Zn–F | 24 | 2.033 (1.95 to 2.12) | 2.001 (1.87 to 2.08) |

No surface stress is taken from this slab, since a held atom is under more than 0.5 eV/Å or has lost a neighbour.

### What the slabs give

| Face | DFT (J/m²) | PET-MAD (J/m²) | Ratio | 2γ in DFT (meV/Å²) |
| --- | --- | --- | --- | --- |
| (011) | 0.390 | 0.382 | 1.02 | 48.7 |
| (001) | 0.492 | 0.487 | 1.01 | 61.4 |
| (1 0 −1) | 0.540 | 0.505 | 1.07 | 67.4 |

The errors of (011) in J/m² are −0.001 for further relaxation, 0.024 for the thickness and 0.000 for the mesh, which combine as √(−0.001² + 0.024² + 0.000²) = 0.024. The errors of (001) in J/m² are 0.000 for further relaxation, 0.001 for the thickness and 0.000 for the mesh, which combine as √(0.000² + 0.001² + 0.000²) = 0.001 (rounded up to 0.01). The mesh's was found on (011), and is taken for every face. The error bars cover further relaxation, the thickness and the mesh. They don't cover the functional's own error.

The least work that parts the crystal along (011) is that of making two faces, 2γ = 0.781 J/m². A real crack takes more.

### Result

Of the 3 faces calculated in r²SCAN+rVV10, the lowest is (011) at 0.39 ± 0.02 J/m², with F outermost. Its cut breaks 2 Zn–F bonds, 12 Cs–F bonds and 2 Cu–F bonds in each surface cell. Making two such faces takes 2γ = 0.78 J/m², or 49 meV/Å². Next come (001) at 0.49 ± 0.01 and (1 0 −1) at roughly 0.54 J/m². PET-MAD gives 0.38, 0.49 and 0.51 for these. The error bars cover further relaxation, the thickness and the mesh. They don't cover the functional's own error. In PET-MAD the 10 faces run from 0.38 to 0.66 J/m².

By PET-MAD's energies the equilibrium crystal has the most area on (011) (29% of its area), (001) (14%) and (1 0 −1) (13%), with a mean of 0.49 J/m².

### Limits

The faces are clean, in vacuum and at 0 K, and have the crystal's own composition. A rearrangement that one shake missed, a reconstruction in a larger cell, another termination or adsorbed molecules could lower them. The relaxation of (011) ended with forces of up to 0.28 eV/Å. Its next step was expected to gain −0.001 J/m², and later ones could gain more. The two sides of (001) differ, so its energy is their mean. The two sides of (1 0 −1) differ, so its energy is their mean. In PET-MAD an atom moves over 2 Å on (1 −1 1), which may be a reaction. DFT didn't check that, and the ranking depends on it. The (1 0 −1) slab is polar and has lost the crystal's gap, so its γ may change with the thickness, and a real face would probably reconstruct or take up ions.

Further known sources of error: the slab's atoms that were held still; forms, sites, paths or phases that the search missed.

## Band edges against the vacuum of CsZnCuF₄, polymorph S1

### Set-up

The slabs are cut from polymorph S1, as DFT relaxed it. The slabs are those of the surface energies, with the same indices.

A crystal's levels have no zero of their own, so a slab ties them to the vacuum. A thin slab's own levels are moved by its faces and by confinement, so the crystal's edges are carried into it instead, by the potential at the cores of the atoms in its middle. The ionisation energy runs from the valence top to the vacuum, and the electron affinity from the conduction bottom. Both depend on the face, through its dipole.

### The crystal

In r²SCAN+rVV10 on a 4×3×3 mesh, VASP printed the potential at each atom's core, and the levels at the k-points of the two edges:

```
 average (electrostatic) potential at core
       1-120.0442       2-120.3974       3-120.1151       4-120.1151       5-119.5758
       6-119.5734       7-119.5758       8-119.5734       9-119.3891      10-119.3891
      11-120.4083      12-120.3974      13-120.4083      14-119.3255      15-119.3255
      16-120.0442      17 -61.7899      18 -61.7940      19 -61.2316      20 -61.2316
      21 -69.6667      22 -69.6696      23 -70.1761      24 -70.1761      25 -74.7638
      26 -74.7638      27 -75.0904      28 -75.0904

 k-point     1 :       0.0000    0.0000    0.0000
  band No.  band energies     occupation 
    118       1.6621      2.00000
    119       1.7534      2.00000
    120       2.2697      2.00000
    121       4.0470      0.00000
    122       5.0396      0.00000
    123       5.6920      0.00000
```

The highest filled level is 2.270 eV and the lowest empty one 4.047, on the crystal's own zero. The band structure of this state, which has more k-points and is given with its DFT results, found its top 0.000 eV above the mesh's, so at 2.270 eV, and a gap of 1.777.

### The (011) face

The slab has 56 atoms in 2 repeats of the crystal, and as cut is 12.3 Å thick. No thicker one was run in DFT.

This is VASP's electrostatic energy of an electron, averaged over planes, on the slab's own zero. Each pair is a height above the slab's middle in Å and the energy in eV.

```
−13.83 2.564; −13.33 2.564; −12.83 2.564; −12.33 2.564; −11.83 2.564; −11.33 2.564; −10.83 2.563; −10.33 2.563; −9.83 2.562; −9.33 2.562; −8.83 2.561; −8.33 2.560; −7.83 2.555; −7.33 2.530; −6.83 2.376; −6.33 1.294; −5.83 −0.762; −5.33 −2.247; −4.83 −2.616; −4.33 −2.669; −3.83 −1.571; −3.33 −5.215; −2.83 −7.861; −2.33 −3.871; −1.83 −1.663; −1.33 −3.073; −0.83 −3.784; −0.33 −4.923; 0.17 −4.725; 0.67 −4.368; 1.17 −3.251; 1.67 −1.833; 2.17 −2.928; 2.67 −6.699; 3.17 −6.734; 3.67 −2.337; 4.17 −2.113; 4.67 −2.669; 5.17 −2.564; 5.67 −1.229; 6.17 0.569; 6.67 2.237; 7.17 2.507; 7.67 2.551; 8.17 2.559; 8.67 2.561; 9.17 2.562; 9.67 2.562; 10.17 2.563; 10.67 2.563; 11.17 2.563; 11.67 2.564; 12.17 2.564; 12.67 2.564; 13.17 2.564; 13.67 2.564
```

The vacuum level, read 1.5 Å from the cell's edge, is 2.564 eV. It changes by 0.000 eV over the next 0.7 Å inward.

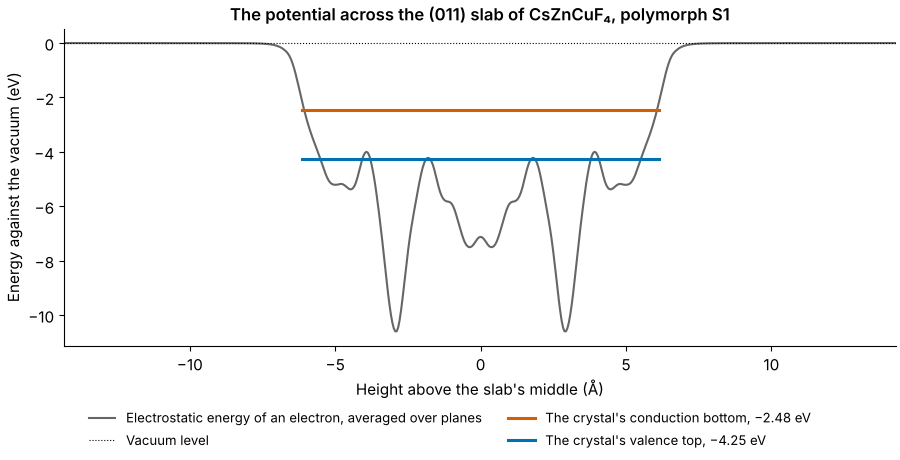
The potential across the (011) slab in r²SCAN+rVV10, with the crystal's band edges placed on it.

VASP printed the potential at each atom's core, and the levels at the k-points of the slab's highest filled one and its lowest empty one:

```
 average (electrostatic) potential at core
       1-122.8309       2-124.0295       3-122.7455       4-122.8474       5-124.3704
       6-124.3625       7-123.6728       8-123.6702       9-123.3938      10-123.3947
      11-124.2295      12-124.2347      13-123.1649      14-123.1521      15-124.5896
      16-123.9275      17-123.9275      18-124.5896      19-123.1522      20-123.1649
      21-124.2347      22-124.2295      23-123.3948      24-123.3938      25-123.6702
      26-123.6728      27-124.3625      28-124.3704      29-122.8474      30-122.7455
      31-124.0295      32-122.8309      33 -65.2984      34 -65.6659      35 -65.6668
      36 -65.2341      37 -65.2340      38 -65.6659      39 -65.6669      40 -65.2985
      41 -74.5305      42 -73.4995      43 -73.5039      44 -74.0118      45 -74.0118
      46 -73.4998      47 -73.5042      48 -74.5305      49 -79.2195      50 -79.4627
      51 -79.3776      52 -78.5971      53 -78.5971      54 -79.3775      55 -79.4627
      56 -79.2195

 k-point     3 :       0.0000    0.5000    0.0000
  band No.  band energies     occupation 
    238      -2.1005      2.00000
    239      -1.8151      2.00000
    240      -1.7657      2.00000
    241       0.2750      0.00000
    242       0.4672      0.00000
    243       1.0520      0.00000

 k-point     1 :       0.0000    0.0000    0.0000
  band No.  band energies     occupation 
    238      -2.0949      2.00000
    239      -1.8076      2.00000
    240      -1.7744      2.00000
    241       0.1511      0.00000
    242       0.4981      0.00000
    243       1.1481      0.00000
```

The potential at each atom's core, in eV, is compared with that at the same site of the crystal. The atoms marked as inner give the shift between the two zeros, and the others show how far the face's influence reaches.

| Atom | Height (Å) | In the slab | In the crystal | Shift | Inner |
| --- | --- | --- | --- | --- | --- |
| F 1 | −6.01 | −122.831 | −120.044 | −2.787 |  |
| Cs 49 | −5.30 | −79.219 | −74.764 | −4.456 |  |
| Cu 33 | −5.02 | −65.298 | −61.232 | −4.067 |  |
| Cs 50 | −4.89 | −79.463 | −75.090 | −4.372 |  |
| F 2 | −4.44 | −124.029 | −120.115 | −3.914 |  |
| F 3 | −4.22 | −122.746 | −119.326 | −3.420 |  |
| F 4 | −4.17 | −122.847 | −119.389 | −3.458 |  |
| F 5 | −3.58 | −124.370 | −120.408 | −3.962 |  |
| F 6 | −3.55 | −124.362 | −120.397 | −3.965 |  |
| Zn 41 | −3.10 | −74.531 | −70.176 | −4.354 |  |
| F 7 | −3.02 | −123.673 | −119.576 | −4.097 |  |
| F 8 | −3.02 | −123.670 | −119.573 | −4.097 |  |
| Zn 42 | −2.92 | −73.499 | −69.667 | −3.833 |  |
| Zn 43 | −2.92 | −73.504 | −69.670 | −3.834 |  |
| Cu 35 | −2.87 | −65.667 | −61.794 | −3.873 |  |
| Cu 34 | −2.86 | −65.666 | −61.790 | −3.876 |  |
| F 9 | −2.84 | −123.394 | −119.573 | −3.820 |  |
| F 10 | −2.83 | −123.395 | −119.576 | −3.819 |  |
| Zn 44 | −2.49 | −74.012 | −70.176 | −3.836 | yes |
| F 11 | −2.15 | −124.230 | −120.397 | −3.832 | yes |
| F 12 | −2.13 | −124.235 | −120.408 | −3.826 | yes |
| F 13 | −1.54 | −123.165 | −119.389 | −3.776 | yes |
| F 14 | −1.48 | −123.152 | −119.326 | −3.827 | yes |
| F 15 | −1.25 | −124.590 | −120.115 | −4.475 | yes |
| Cs 51 | −0.84 | −79.378 | −75.090 | −4.287 | yes |
| Cs 52 | −0.52 | −78.597 | −74.764 | −3.833 | yes |
| Cu 36 | −0.47 | −65.234 | −61.232 | −4.002 | yes |
| F 16 | −0.45 | −123.927 | −120.044 | −3.883 | yes |
| F 17 | 0.45 | −123.927 | −120.044 | −3.883 | yes |
| Cu 37 | 0.47 | −65.234 | −61.232 | −4.002 | yes |
| Cs 53 | 0.52 | −78.597 | −74.764 | −3.833 | yes |
| Cs 54 | 0.84 | −79.377 | −75.090 | −4.287 | yes |
| F 18 | 1.25 | −124.590 | −120.115 | −4.475 | yes |
| F 19 | 1.48 | −123.152 | −119.326 | −3.827 | yes |
| F 20 | 1.54 | −123.165 | −119.389 | −3.776 | yes |
| F 21 | 2.13 | −124.235 | −120.408 | −3.826 | yes |
| F 22 | 2.15 | −124.230 | −120.397 | −3.832 | yes |
| Zn 45 | 2.49 | −74.012 | −70.176 | −3.836 | yes |
| F 23 | 2.83 | −123.395 | −119.576 | −3.819 |  |
| F 24 | 2.84 | −123.394 | −119.573 | −3.820 |  |
| Cu 38 | 2.86 | −65.666 | −61.790 | −3.876 |  |
| Cu 39 | 2.87 | −65.667 | −61.794 | −3.873 |  |
| Zn 47 | 2.92 | −73.504 | −69.670 | −3.835 |  |
| Zn 46 | 2.92 | −73.500 | −69.667 | −3.833 |  |
| F 25 | 3.02 | −123.670 | −119.573 | −4.097 |  |
| F 26 | 3.02 | −123.673 | −119.576 | −4.097 |  |
| Zn 48 | 3.10 | −74.531 | −70.176 | −4.354 |  |
| F 27 | 3.55 | −124.362 | −120.397 | −3.965 |  |
| F 28 | 3.58 | −124.370 | −120.408 | −3.962 |  |
| F 29 | 4.17 | −122.847 | −119.389 | −3.458 |  |
| F 30 | 4.22 | −122.746 | −119.326 | −3.420 |  |
| F 31 | 4.44 | −124.029 | −120.115 | −3.914 |  |
| Cs 55 | 4.89 | −79.463 | −75.090 | −4.372 |  |
| Cu 40 | 5.02 | −65.299 | −61.232 | −4.067 |  |
| Cs 56 | 5.30 | −79.219 | −74.764 | −4.456 |  |
| F 32 | 6.01 | −122.831 | −120.044 | −2.787 |  |

The 20 inner atoms' mean shift is −3.958 eV, with a scatter of 0.223.

So the crystal's valence top lies at 2.270 + (−3.958) = −1.688 eV on the slab's zero. The ionisation energy is 2.564 − (−1.688) = 4.252 eV. The electron affinity is that less the gap, 4.252 − 1.777 = 2.475 eV.

To test the mesh, the slab's starting geometry is run on 3×2×1 and on 4×3×1. The cores' potentials and the planar averages, on each in turn:

```
 average (electrostatic) potential at core
       1-122.7893       2-123.9900       3-122.8201       4-122.8921       5-124.3968
       6-124.3893       7-123.6592       8-123.6587       9-123.3767      10-123.3791
      11-124.2439      12-124.2508      13-123.1385      14-123.1528      15-124.5381
      16-123.9257      17-123.9257      18-124.5381      19-123.1528      20-123.1385
      21-124.2508      22-124.2439      23-123.3791      24-123.3767      25-123.6587
      26-123.6592      27-124.3893      28-124.3968      29-122.8921      30-122.8201
      31-123.9900      32-122.7893      33 -65.2628      34 -65.6655      35 -65.6664
      36 -65.2146      37 -65.2146      38 -65.6655      39 -65.6664      40 -65.2627
      41 -74.5502      42 -73.5200      43 -73.5236      44 -74.0430      45 -74.0430
      46 -73.5202      47 -73.5238      48 -74.5504      49 -79.2810      50 -79.4469
      51 -79.3139      52 -78.5790      53 -78.5790      54 -79.3139      55 -79.4469
      56 -79.2810

−12.83 2.565; −11.33 2.564; −9.83 2.562; −8.33 2.560; −6.83 2.357; −5.33 −2.274; −3.83 −1.574; −2.33 −3.833; −0.83 −3.758; 0.67 −4.342; 2.17 −2.895; 3.67 −2.346; 5.17 −2.590; 6.67 2.205; 8.17 2.559; 9.67 2.562; 11.17 2.563; 12.67 2.565

 average (electrostatic) potential at core
       1-122.7857       2-123.9856       3-122.8179       4-122.8899       5-124.3907
       6-124.3831       7-123.6542       8-123.6536       9-123.3723      10-123.3746
      11-124.2364      12-124.2433      13-123.1316      14-123.1462      15-124.5296
      16-123.9171      17-123.9171      18-124.5296      19-123.1462      20-123.1316
      21-124.2433      22-124.2364      23-123.3746      24-123.3723      25-123.6536
      26-123.6542      27-124.3831      28-124.3907      29-122.8899      30-122.8178
      31-123.9856      32-122.7857      33 -65.2577      34 -65.6588      35 -65.6597
      36 -65.2065      37 -65.2065      38 -65.6588      39 -65.6598      40 -65.2576
      41 -74.5438      42 -73.5159      43 -73.5195      44 -74.0367      45 -74.0367
      46 -73.5162      47 -73.5198      48 -74.5440      49 -79.2803      50 -79.4453
      51 -79.3054      52 -78.5712      53 -78.5712      54 -79.3054      55 -79.4453
      56 -79.2803

−12.83 2.562; −11.33 2.560; −9.83 2.558; −8.33 2.556; −6.83 2.356; −5.33 −2.272; −3.83 −1.570; −2.33 −3.827; −0.83 −3.752; 0.67 −4.335; 2.17 −2.890; 3.67 −2.342; 5.17 −2.588; 6.67 2.203; 8.17 2.555; 9.67 2.557; 11.17 2.560; 12.67 2.562
```

The vacuum level less the inner cores' mean is 2.565 − (−104.040) = 106.605 eV on the first, and 2.562 − (−104.032) = 106.594 on the second.

At each point of the relaxation the driver returned the mean vacuum level and the held cores' mean potential, in eV.

| Point | Vacuum | Cores | Difference |
| --- | --- | --- | --- |
| 1 | 2.565 | −104.040 | 106.605 |
| 2 | 2.564 | −104.052 | 106.616 |

For both energies the error in eV is 0.223 for the inner cores' scatter, 0.011 for the last step of the relaxation and 0.011 for the mesh, which combine as √(0.223² + 0.011² + 0.011²) = 0.224. The slab's highest filled level lies 0.08 eV below the crystal's valence top. Within the atoms' spheres it is 84% Cu d, 10% F p and 5% Cu s, with 25% on the 32% of the atoms that lie within 2.5 Å of the outermost. The slab's lowest empty level lies 0.06 eV above the crystal's conduction bottom. Within the atoms' spheres it is 49% Cu d, 15% F p and 11% Cu s, with 15% on the 32% of the atoms that lie within 2.5 Å of the outermost.

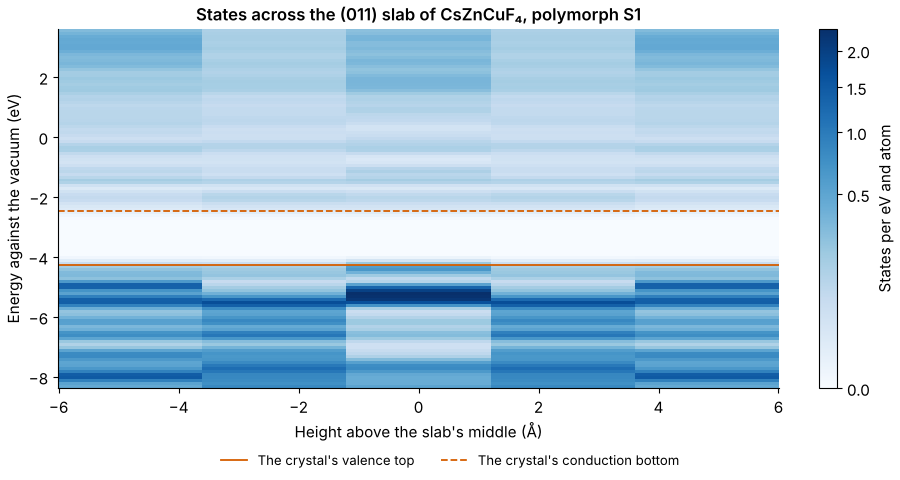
The density of states in slices across the (011) slab in r²SCAN+rVV10, counting only what lies within the atoms' spheres, with each atom shared between its two nearest slices. It comes from a 3×2×1 mesh with each level broadened by a Gaussian of 0.1 eV, so edges are blurred and a wide band can show false dips. The colour scale is stretched at its low end, so that faint states show.

These are the states per eV and atom near the edges, by slices of height in Å, for the upper half of the slab. Energies are in eV from the crystal's valence top.

| Energy | −1.2 to 1.2 | 1.2 to 3.6 | 3.6 to 6.0 |
| --- | --- | --- | --- |
| −2.48 | 0.201 | 0.667 | 0.504 |
| −2.28 | 0.274 | 0.942 | 0.692 |
| −2.08 | 0.131 | 0.440 | 0.332 |
| −1.88 | 0.205 | 0.841 | 0.554 |
| −1.68 | 0.081 | 0.533 | 0.266 |
| −1.48 | 0.163 | 0.775 | 0.407 |
| −1.28 | 1.697 | 1.734 | 1.426 |
| −1.08 | 2.295 | 0.668 | 0.941 |
| −0.88 | 1.980 | 0.246 | 0.692 |
| −0.68 | 0.535 | 0.103 | 1.392 |
| −0.48 | 0.088 | 0.150 | 0.262 |
| −0.28 | 0.381 | 0.218 | 0.312 |
| −0.08 | 0.582 | 0.155 | 0.173 |
| 0.12 | 0.032 | 0.009 | 0.010 |
| 0.32 | 0.000 | 0.000 | 0.000 |
| 0.52 | 0.000 | 0.000 | 0.000 |
| 0.72 | 0.000 | 0.000 | 0.000 |
| 0.92 | 0.000 | 0.000 | 0.000 |
| 1.12 | 0.000 | 0.000 | 0.000 |
| 1.32 | 0.000 | 0.000 | 0.000 |
| 1.52 | 0.000 | 0.000 | 0.000 |
| 1.72 | 0.012 | 0.010 | 0.006 |
| 1.92 | 0.037 | 0.036 | 0.021 |
| 2.12 | 0.095 | 0.108 | 0.066 |
| 2.32 | 0.088 | 0.107 | 0.068 |
| 2.52 | 0.020 | 0.023 | 0.017 |
| 2.72 | 0.131 | 0.119 | 0.134 |
| 2.92 | 0.117 | 0.077 | 0.105 |
| 3.12 | 0.146 | 0.064 | 0.100 |
| 3.32 | 0.052 | 0.047 | 0.051 |
| 3.52 | 0.019 | 0.040 | 0.040 |
| 3.72 | 0.076 | 0.056 | 0.086 |
| 3.92 | 0.149 | 0.126 | 0.161 |
| 4.12 | 0.109 | 0.083 | 0.072 |

### The (001) face

The slab has 56 atoms in 2 repeats of the crystal, and as cut is 19.8 Å thick. No thicker one was run in DFT.

This is VASP's electrostatic energy of an electron, averaged over planes, on the slab's own zero. Each pair is a height above the slab's middle in Å and the energy in eV.

```
−17.57 4.496; −17.07 4.496; −16.57 4.496; −16.07 4.496; −15.57 4.496; −15.07 4.496; −14.57 4.496; −14.07 4.497; −13.57 4.498; −13.07 4.500; −12.57 4.502; −12.07 4.503; −11.57 4.491; −11.07 4.393; −10.57 3.674; −10.07 −0.322; −9.57 −1.222; −9.07 −3.290; −8.57 −6.681; −8.07 −3.212; −7.57 −1.667; −7.07 −1.163; −6.57 −1.420; −6.07 −3.003; −5.57 −4.750; −5.07 −4.649; −4.57 −2.796; −4.07 −0.870; −3.57 −1.277; −3.07 −4.721; −2.57 −4.720; −2.07 −3.616; −1.57 −1.874; −1.07 −1.848; −0.57 −3.950; −0.07 −3.774; 0.43 −4.202; 0.93 −2.227; 1.43 −2.807; 1.93 −4.513; 2.43 −3.813; 2.93 −2.922; 3.43 −1.644; 3.93 −2.743; 4.43 −4.413; 4.93 −5.160; 5.43 −3.239; 5.93 −0.821; 6.43 −0.758; 6.93 −4.325; 7.43 −5.046; 7.93 −3.821; 8.43 −2.083; 8.93 −2.434; 9.43 −4.241; 9.93 −1.056; 10.43 1.772; 10.93 3.237; 11.43 3.532; 11.93 3.577; 12.43 3.583; 12.93 3.583; 13.43 3.583; 13.93 3.582; 14.43 3.582; 14.93 3.582; 15.43 3.582; 15.93 3.582; 16.43 3.582; 16.93 3.582; 17.43 3.582
```

The vacuum level, read 1.5 Å from the cell's edge, is 4.496 eV below the slab and 3.582 above it. It changes by 0.000 eV over the next 0.7 Å inward.

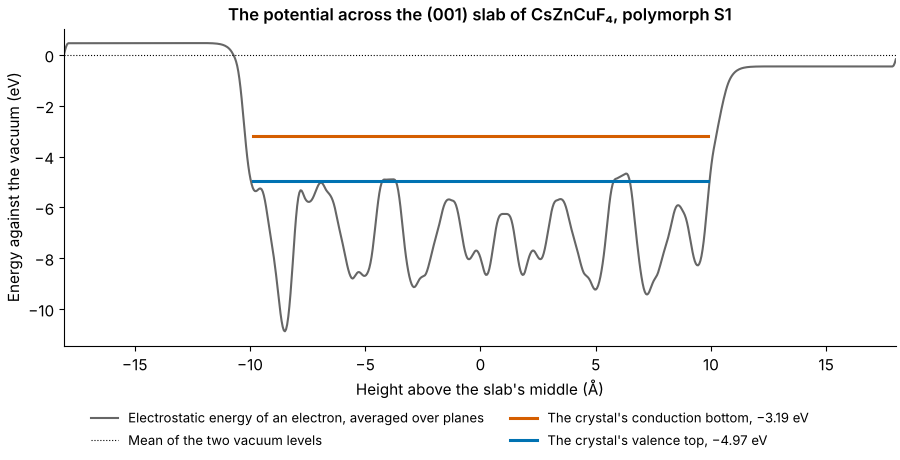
The potential across the (001) slab in r²SCAN+rVV10, with the crystal's band edges placed on it. The step at the cell's edge is the dipole correction.

VASP printed the potential at each atom's core, and the levels at the k-points of the slab's highest filled one and its lowest empty one:

```
 average (electrostatic) potential at core
       1-122.6151       2-122.7235       3-122.8077       4-123.0789       5-123.0960
       6-123.1061       7-123.2855       8-123.3535       9-123.5979      10-123.6075
      11-123.6240      12-123.6172      13-123.2476      14-123.3119      15-122.7763
      16-122.7740      17-122.5898      18-122.5200      19-122.5348      20-122.5796
      21-122.7582      22-122.7629      23-123.3280      24-123.2074      25-123.6019
      26-123.6178      27-123.3905      28-123.3744      29-123.2174      30-123.3389
      31-121.5452      32-121.5336      33 -64.5321      34 -64.9746      35 -64.9727
      36 -64.4166      37 -64.4727      38 -65.0589      39 -65.0601      40 -64.8258
      41 -73.5662      42 -73.5703      43 -73.4527      44 -73.3827      45 -72.8654
      46 -72.8688      47 -73.3586      48 -72.9914      49 -78.4318      50 -78.1464
      51 -77.9676      52 -78.2884      53 -78.2895      54 -77.9009      55 -78.0037
      56 -78.6970

 k-point     1 :       0.0000    0.0000    0.0000
  band No.  band energies     occupation 
    238      -1.4401      2.00000
    239      -1.0990      2.00000
    240      -1.0025      2.00000
    241       0.8812      0.00000
    242       0.9602      0.00000
    243       1.6182      0.00000
```

The potential at each atom's core, in eV, is compared with that at the same site of the crystal. The atoms marked as inner give the shift between the two zeros, and the others show how far the face's influence reaches.

| Atom | Height (Å) | In the slab | In the crystal | Shift | Inner |
| --- | --- | --- | --- | --- | --- |
| F 1 | −10.01 | −122.615 | −119.389 | −3.226 |  |
| F 2 | −9.91 | −122.724 | −119.326 | −3.398 |  |
| Zn 41 | −9.01 | −73.566 | −69.667 | −3.899 |  |
| Zn 42 | −9.01 | −73.570 | −69.670 | −3.901 |  |
| F 3 | −8.41 | −122.808 | −119.326 | −3.482 |  |
| F 4 | −8.35 | −123.079 | −119.389 | −3.690 |  |
| Cs 49 | −8.34 | −78.432 | −75.090 | −3.341 |  |
| F 5 | −7.42 | −123.096 | −119.573 | −3.523 |  |
| F 6 | −7.41 | −123.106 | −119.576 | −3.530 |  |
| F 7 | −6.89 | −123.285 | −120.115 | −3.170 |  |
| Zn 43 | −6.22 | −73.453 | −70.176 | −3.277 |  |
| Cu 33 | −6.10 | −64.532 | −61.232 | −3.300 |  |
| F 8 | −5.45 | −123.353 | −120.044 | −3.309 |  |
| Cs 50 | −5.37 | −78.146 | −74.764 | −3.383 |  |
| F 9 | −4.84 | −123.598 | −120.397 | −3.200 |  |
| F 10 | −4.82 | −123.608 | −120.408 | −3.199 |  |
| Cu 34 | −3.97 | −64.975 | −61.790 | −3.185 | yes |
| Cu 35 | −3.97 | −64.973 | −61.794 | −3.179 | yes |
| F 11 | −3.10 | −123.624 | −120.408 | −3.216 | yes |
| F 12 | −3.09 | −123.617 | −120.397 | −3.220 | yes |
| Cs 51 | −2.61 | −77.968 | −74.764 | −3.204 | yes |
| F 13 | −2.56 | −123.248 | −120.044 | −3.203 | yes |
| Cu 36 | −1.87 | −64.417 | −61.232 | −3.185 | yes |
| Zn 44 | −1.73 | −73.383 | −70.176 | −3.207 | yes |
| F 14 | −1.03 | −123.312 | −120.115 | −3.197 | yes |
| F 15 | −0.53 | −122.776 | −119.576 | −3.201 | yes |
| F 16 | −0.53 | −122.774 | −119.573 | −3.201 | yes |
| Cs 52 | −0.17 | −78.288 | −75.090 | −3.198 | yes |
| F 17 | 0.17 | −122.590 | −119.389 | −3.201 | yes |
| F 18 | 0.28 | −122.520 | −119.326 | −3.194 | yes |
| Zn 45 | 1.05 | −72.865 | −69.667 | −3.199 | yes |
| Zn 46 | 1.05 | −72.869 | −69.670 | −3.199 | yes |
| F 19 | 1.82 | −122.535 | −119.326 | −3.209 | yes |
| F 20 | 1.93 | −122.580 | −119.389 | −3.191 | yes |
| Cs 53 | 2.27 | −78.290 | −75.090 | −3.199 | yes |
| F 21 | 2.63 | −122.758 | −119.573 | −3.185 | yes |
| F 22 | 2.63 | −122.763 | −119.576 | −3.187 | yes |
| F 23 | 3.13 | −123.328 | −120.115 | −3.213 | yes |
| Zn 47 | 3.83 | −73.359 | −70.176 | −3.182 | yes |
| Cu 37 | 3.97 | −64.473 | −61.232 | −3.241 | yes |
| F 24 | 4.68 | −123.207 | −120.044 | −3.163 |  |
| Cs 54 | 4.72 | −77.901 | −74.764 | −3.137 |  |
| F 25 | 5.18 | −123.602 | −120.397 | −3.204 |  |
| F 26 | 5.21 | −123.618 | −120.408 | −3.210 |  |
| Cu 38 | 6.05 | −65.059 | −61.790 | −3.269 |  |
| Cu 39 | 6.06 | −65.060 | −61.794 | −3.266 |  |
| F 27 | 6.95 | −123.391 | −120.408 | −2.982 |  |
| F 28 | 6.97 | −123.374 | −120.397 | −2.977 |  |
| F 29 | 7.43 | −123.217 | −120.044 | −3.173 |  |
| Cs 55 | 7.52 | −78.004 | −74.764 | −3.240 |  |
| Cu 40 | 7.97 | −64.826 | −61.232 | −3.594 |  |
| Zn 48 | 8.45 | −72.991 | −70.176 | −2.815 |  |
| F 30 | 8.98 | −123.339 | −120.115 | −3.224 |  |
| F 31 | 9.49 | −121.545 | −119.576 | −1.969 |  |
| F 32 | 9.49 | −121.534 | −119.573 | −1.960 |  |
| Cs 56 | 9.76 | −78.697 | −75.090 | −3.607 |  |

The 24 inner atoms' mean shift is −3.200 eV, with a scatter of 0.013 about a slope that, if it went on, would drop 0.01 eV from the middle to a side.

So the crystal's valence top lies at 2.270 + (−3.200) = −0.930 eV on the slab's zero. The ionisation energy is 4.039 − (−0.930) = 4.969 eV, as the mean of 5.43 below and 4.51 above. The electron affinity is that less the gap, 4.969 − 1.777 = 3.192 eV.

At each point of the relaxation the driver returned the mean vacuum level and the held cores' mean potential, in eV.

| Point | Vacuum | Cores | Difference |
| --- | --- | --- | --- |
| 1 | 4.015 | −99.315 | 103.330 |
| 2 | 4.039 | −99.345 | 103.384 |

For both energies the error in eV is 0.013 for the inner cores' scatter, 0.006 for the field inside, 0.054 for the last step of the relaxation and 0.011 for the mesh, which combine as √(0.013² + 0.006² + 0.054² + 0.011²) = 0.057, with the mesh's taken from (011). The slab's highest filled level lies 0.07 eV below the crystal's valence top. Within the atoms' spheres it is 83% Cu d, 10% F p and 5% Cu s, with 1% on the 27% of the atoms that lie within 2.5 Å of the outermost. The slab's lowest empty level lies 0.03 eV above the crystal's conduction bottom. Within the atoms' spheres it is 50% Cu d, 14% F p and 11% Cu s, with 7% on the 27% of the atoms that lie within 2.5 Å of the outermost.

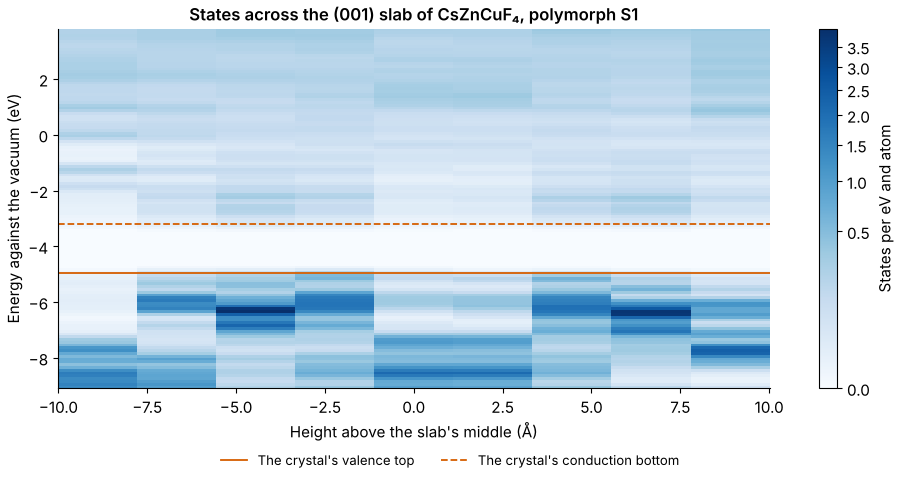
The density of states in slices across the (001) slab in r²SCAN+rVV10, counting only what lies within the atoms' spheres, with each atom shared between its two nearest slices. It comes from a 3×3×1 mesh with each level broadened by a Gaussian of 0.1 eV, so edges are blurred and a wide band can show false dips. The colour scale is stretched at its low end, so that faint states show.

These are the states per eV and atom near the edges, by slices of height in Å. Energies are in eV from the crystal's valence top.

| Energy | −10.0 to −7.8 | −7.8 to −5.6 | −5.6 to −3.3 | −3.3 to −1.1 | −1.1 to 1.1 | 1.1 to 3.3 | 3.3 to 5.6 | 5.6 to 7.8 | 7.8 to 10.0 |
| --- | --- | --- | --- | --- | --- | --- | --- | --- | --- |
| −2.47 | 0.374 | 0.052 | 0.213 | 0.213 | 1.050 | 0.989 | 0.284 | 0.403 | 0.434 |
| −2.27 | 0.150 | 0.057 | 0.351 | 0.223 | 0.660 | 0.623 | 0.303 | 0.603 | 0.706 |
| −2.07 | 0.010 | 0.069 | 0.842 | 0.285 | 0.111 | 0.120 | 0.711 | 1.817 | 0.764 |
| −1.87 | 0.006 | 0.201 | 2.216 | 0.754 | 0.044 | 0.019 | 0.482 | 1.228 | 0.172 |
| −1.67 | 0.001 | 0.054 | 1.290 | 0.390 | 0.011 | 0.014 | 0.409 | 1.125 | 0.262 |
| −1.47 | 0.003 | 0.247 | 2.396 | 0.756 | 0.025 | 0.089 | 1.485 | 3.705 | 1.001 |
| −1.27 | 0.011 | 1.531 | 3.707 | 1.781 | 0.173 | 0.309 | 1.916 | 2.568 | 0.827 |
| −1.07 | 0.013 | 1.333 | 1.035 | 1.847 | 0.326 | 0.408 | 1.643 | 1.244 | 1.155 |
| −0.87 | 0.014 | 1.570 | 0.665 | 1.723 | 0.328 | 0.392 | 1.482 | 0.243 | 0.220 |
| −0.67 | 0.009 | 0.355 | 0.224 | 0.862 | 0.166 | 0.124 | 0.554 | 0.341 | 0.124 |
| −0.47 | 0.010 | 0.228 | 0.459 | 0.222 | 0.025 | 0.029 | 0.246 | 0.476 | 0.147 |
| −0.27 | 0.012 | 0.271 | 0.329 | 0.349 | 0.077 | 0.153 | 0.527 | 0.200 | 0.051 |
| −0.07 | 0.005 | 0.139 | 0.234 | 0.540 | 0.125 | 0.099 | 0.322 | 0.115 | 0.029 |
| 0.13 | 0.000 | 0.009 | 0.013 | 0.030 | 0.007 | 0.002 | 0.004 | 0.002 | 0.000 |
| 0.33 | 0.000 | 0.000 | 0.000 | 0.000 | 0.000 | 0.000 | 0.000 | 0.000 | 0.000 |
| 0.53 | 0.000 | 0.000 | 0.000 | 0.000 | 0.000 | 0.000 | 0.000 | 0.000 | 0.000 |
| 0.73 | 0.000 | 0.000 | 0.000 | 0.000 | 0.000 | 0.000 | 0.000 | 0.000 | 0.000 |
| 0.93 | 0.000 | 0.000 | 0.000 | 0.000 | 0.000 | 0.000 | 0.000 | 0.000 | 0.000 |
| 1.13 | 0.000 | 0.000 | 0.000 | 0.000 | 0.000 | 0.000 | 0.000 | 0.000 | 0.000 |
| 1.33 | 0.000 | 0.000 | 0.000 | 0.000 | 0.000 | 0.000 | 0.000 | 0.000 | 0.000 |
| 1.53 | 0.000 | 0.000 | 0.001 | 0.000 | 0.000 | 0.000 | 0.000 | 0.000 | 0.000 |
| 1.73 | 0.002 | 0.010 | 0.027 | 0.016 | 0.004 | 0.003 | 0.013 | 0.018 | 0.006 |
| 1.93 | 0.003 | 0.017 | 0.046 | 0.026 | 0.005 | 0.007 | 0.035 | 0.053 | 0.016 |
| 2.13 | 0.007 | 0.060 | 0.178 | 0.101 | 0.018 | 0.022 | 0.116 | 0.178 | 0.051 |
| 2.33 | 0.007 | 0.070 | 0.222 | 0.124 | 0.020 | 0.026 | 0.152 | 0.237 | 0.063 |
| 2.53 | 0.012 | 0.051 | 0.124 | 0.083 | 0.016 | 0.021 | 0.106 | 0.152 | 0.056 |
| 2.73 | 0.015 | 0.136 | 0.300 | 0.220 | 0.040 | 0.050 | 0.249 | 0.340 | 0.147 |
| 2.93 | 0.032 | 0.082 | 0.145 | 0.119 | 0.029 | 0.034 | 0.115 | 0.130 | 0.072 |
| 3.13 | 0.120 | 0.099 | 0.140 | 0.119 | 0.032 | 0.027 | 0.089 | 0.103 | 0.053 |
| 3.33 | 0.031 | 0.020 | 0.063 | 0.034 | 0.009 | 0.012 | 0.049 | 0.084 | 0.026 |
| 3.53 | 0.071 | 0.043 | 0.081 | 0.052 | 0.014 | 0.032 | 0.092 | 0.106 | 0.078 |
| 3.73 | 0.252 | 0.139 | 0.133 | 0.123 | 0.041 | 0.021 | 0.055 | 0.068 | 0.050 |
| 3.93 | 0.047 | 0.028 | 0.050 | 0.050 | 0.040 | 0.041 | 0.071 | 0.115 | 0.073 |
| 4.13 | 0.006 | 0.039 | 0.089 | 0.082 | 0.055 | 0.059 | 0.097 | 0.108 | 0.066 |

### The (1 0 −1) face

The slab has 56 atoms in 2 repeats of the crystal, and as cut is 9.7 Å thick. No thicker one was run in DFT.

This is VASP's electrostatic energy of an electron, averaged over planes, on the slab's own zero. Each pair is a height above the slab's middle in Å and the energy in eV.

```
−12.56 4.562; −12.06 4.562; −11.56 4.562; −11.06 4.562; −10.56 4.562; −10.06 4.562; −9.56 4.562; −9.06 4.561; −8.56 4.561; −8.06 4.560; −7.56 4.560; −7.06 4.558; −6.56 4.552; −6.06 4.520; −5.56 4.341; −5.06 3.151; −4.56 −1.760; −4.06 −6.586; −3.56 −5.456; −3.06 −0.747; −2.56 −0.578; −2.06 −5.011; −1.56 −5.332; −1.06 −4.941; −0.56 −5.294; −0.06 −1.727; 0.44 −2.623; 0.94 −6.185; 1.44 −6.874; 1.94 −5.556; 2.44 −2.200; 2.94 −5.129; 3.44 −7.508; 3.94 −5.991; 4.44 −6.436; 4.94 −4.047; 5.44 −0.176; 5.94 0.930; 6.44 1.110; 6.94 1.140; 7.44 1.144; 7.94 1.144; 8.44 1.143; 8.94 1.142; 9.44 1.140; 9.94 1.139; 10.44 1.138; 10.94 1.137; 11.44 1.137; 11.94 1.136; 12.44 1.136
```

The vacuum level, read 1.5 Å from the cell's edge, is 4.562 eV below the slab and 1.136 above it. It changes by 0.001 eV over the next 0.7 Å inward.

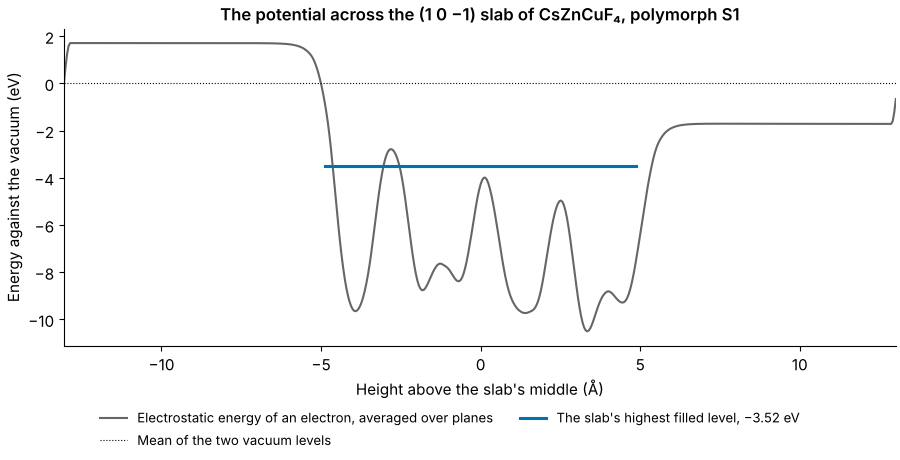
The potential across the (1 0 −1) slab in r²SCAN+rVV10, with the slab's own highest filled level. The step at the cell's edge is the dipole correction.

VASP printed the potential at each atom's core, and the levels at the k-points of the slab's highest filled one and its lowest empty one:

```
 average (electrostatic) potential at core
       1-121.9141       2-122.6713       3-122.9380       4-123.3700       5-122.9797
       6-123.2321       7-123.4397       8-123.3535       9-123.0102      10-122.9827
      11-123.2787      12-123.1450      13-124.1476      14-124.5355      15-123.4729
      16-123.6585      17-123.6222      18-124.1075      19-124.6543      20-125.0250
      21-124.7690      22-124.8943      23-125.3335      24-124.8632      25-124.4661
      26-124.5941      27-124.5617      28-124.3555      29-125.3341      30-124.5181
      31-123.7728      32-123.4133      33 -64.1093      34 -64.7255      35 -64.2585
      36 -65.7345      37 -65.7745      38 -66.5577      39 -66.1229      40 -66.4304
      41 -73.6727      42 -73.3519      43 -73.9547      44 -73.4137      45 -74.9919
      46 -74.3750      47 -74.8413      48 -74.8355      49 -78.6102      50 -78.2861
      51 -78.9270      52 -79.1240      53 -80.2332      54 -80.0989      55 -80.6258
      56 -80.8939

 k-point     1 :       0.0000    0.0000    0.0000
  band No.  band energies     occupation 
    238      -1.4041      2.00000
    239      -1.2217      2.00000
    240      -0.6672      1.98049
    241      -0.5687      0.02107
    242       0.1637      0.00000
    243       0.4871      0.00000
```

The potential at each atom's core, in eV, is compared with that at the same site of the crystal. The atoms marked as inner give the shift between the two zeros, and the others show how far the face's influence reaches.

| Atom | Height (Å) | In the slab | In the crystal | Shift | Inner |
| --- | --- | --- | --- | --- | --- |
| F 2 | −4.69 | −122.671 | −119.576 | −3.096 |  |
| F 3 | −4.35 | −122.938 | −120.044 | −2.894 |  |
| F 5 | −4.24 | −122.980 | −120.115 | −2.865 |  |
| F 4 | −4.17 | −123.370 | −120.397 | −2.973 |  |
| F 1 | −4.15 | −121.914 | −119.326 | −2.589 |  |
| Zn 41 | −4.03 | −73.673 | −70.176 | −3.497 |  |
| Cu 33 | −4.03 | −64.109 | −61.232 | −2.878 |  |
| Cu 34 | −3.91 | −64.725 | −61.790 | −2.936 |  |
| Zn 43 | −3.82 | −73.955 | −70.176 | −3.779 |  |
| F 7 | −3.80 | −123.440 | −120.397 | −3.042 |  |
| Cu 35 | −3.79 | −64.258 | −61.232 | −3.027 |  |
| Zn 42 | −3.78 | −73.352 | −69.670 | −3.682 |  |
| F 6 | −3.67 | −123.232 | −120.115 | −3.117 |  |
| F 9 | −3.55 | −123.010 | −119.576 | −3.434 |  |
| F 8 | −3.45 | −123.353 | −120.044 | −3.309 |  |
| F 10 | −3.00 | −122.983 | −119.326 | −3.657 |  |
| F 11 | −2.12 | −123.279 | −119.573 | −3.705 |  |
| Cs 49 | −1.99 | −78.610 | −75.090 | −3.520 | yes |
| Cs 50 | −1.91 | −78.286 | −74.764 | −3.522 | yes |
| F 13 | −1.89 | −124.148 | −120.408 | −3.739 | yes |
| F 12 | −1.87 | −123.145 | −119.389 | −3.756 |  |
| Zn 44 | −1.31 | −73.414 | −69.667 | −3.747 | yes |
| Cu 36 | −1.31 | −65.734 | −61.794 | −3.941 | yes |
| F 14 | −0.74 | −124.535 | −120.408 | −4.127 | yes |
| Cs 51 | −0.71 | −78.927 | −74.764 | −4.163 | yes |
| Cs 52 | −0.63 | −79.124 | −75.090 | −4.034 | yes |
| F 15 | −0.46 | −123.473 | −119.389 | −4.084 | yes |
| F 16 | −0.40 | −123.659 | −119.573 | −4.085 | yes |
| F 17 | 0.40 | −123.622 | −119.326 | −4.297 | yes |
| F 18 | 0.57 | −124.108 | −119.576 | −4.532 | yes |
| F 19 | 0.75 | −124.654 | −120.044 | −4.610 | yes |
| F 20 | 0.96 | −125.025 | −120.397 | −4.628 | yes |
| F 21 | 1.11 | −124.769 | −120.115 | −4.654 | yes |
| Cu 37 | 1.11 | −65.775 | −61.232 | −4.543 | yes |
| Zn 45 | 1.18 | −74.992 | −70.176 | −4.816 | yes |
| Cu 38 | 1.32 | −66.558 | −61.790 | −4.768 | yes |
| Zn 46 | 1.32 | −74.375 | −69.670 | −4.705 | yes |
| Zn 47 | 1.46 | −74.841 | −70.176 | −4.665 | yes |
| Cu 39 | 1.53 | −66.123 | −61.232 | −4.891 | yes |
| F 22 | 1.54 | −124.894 | −120.115 | −4.779 | yes |
| F 23 | 1.68 | −125.334 | −120.397 | −4.936 | yes |
| F 24 | 1.89 | −124.863 | −120.044 | −4.819 | yes |
| F 25 | 2.07 | −124.466 | −119.576 | −4.890 | yes |
| F 26 | 2.12 | −124.594 | −119.326 | −5.269 |  |
| Cs 53 | 3.12 | −80.233 | −75.090 | −5.143 |  |
| F 27 | 3.13 | −124.562 | −119.573 | −4.988 |  |
| F 28 | 3.18 | −124.356 | −119.389 | −4.966 |  |
| Cs 54 | 3.31 | −80.099 | −74.764 | −5.335 |  |
| F 29 | 3.38 | −125.334 | −120.408 | −4.926 |  |
| Cu 40 | 3.52 | −66.430 | −61.794 | −4.636 |  |
| Zn 48 | 3.85 | −74.835 | −69.667 | −5.169 |  |
| Cs 56 | 4.42 | −80.894 | −75.090 | −5.803 |  |
| F 30 | 4.45 | −124.518 | −120.408 | −4.110 |  |
| Cs 55 | 4.55 | −80.626 | −74.764 | −5.862 |  |
| F 31 | 4.63 | −123.773 | −119.389 | −4.384 |  |
| F 32 | 4.94 | −123.413 | −119.573 | −3.840 |  |

The 25 inner atoms' mean shift is −4.380 eV, with a scatter of 0.086 about a slope that, if it went on, would drop 1.64 eV from the middle to a side.

No band edges are taken from this face, since its two sides differ, and its middle holds a field of about 0.3 V/Å, in a slab 10 Å thick. Its own highest filled level lies 5.23 and 1.80 eV under the vacuum below and above.

### The hybrid's correction

A semilocal functional usually puts a crystal's filled levels too high and its gap too narrow. The effect of the hybrid HSE06 is found on a thin slab of 28 atoms cut on (0 1 −1) and relaxed in PET-MAD, and on the crystal. Each is run in both functionals at one geometry, cutoff (500 eV) and mesh, so that those errors cancel. The slab gives the move of the valence top against the vacuum, and the crystal the change of the gap.

The thin slab in r²SCAN+rVV10, with its cycles, its levels at the two edges and its planar average:

```
       N       E                     dE             d eps       ncg     rms          rms(c)
DAV:   1    -0.285809881162E+03   -0.28581E+03   -0.64657E+00  1680   0.160E+01    0.527E+00
DAV:   2    -0.285654420323E+03    0.15546E+00   -0.68520E-01  1845   0.903E+00    0.287E+00
DAV:   3    -0.285631990567E+03    0.22430E-01   -0.11771E-01  1935   0.308E+00    0.239E+00
DAV:   4    -0.285618793154E+03    0.13197E-01   -0.10155E-01  2040   0.247E+00    0.115E+00
DAV:   5    -0.285618113893E+03    0.67926E-03   -0.12579E-02  1905   0.906E-01    0.512E-01
DAV:   6    -0.285617087937E+03    0.10260E-02   -0.66701E-03  1965   0.830E-01    0.174E-01
DAV:   7    -0.285616944107E+03    0.14383E-03   -0.66171E-04  1725   0.205E-01    0.724E-02
DAV:   8    -0.285617010011E+03   -0.65905E-04   -0.17439E-04  1995   0.108E-01    0.488E-02
DAV:   9    -0.285617115801E+03   -0.10579E-03   -0.89916E-05  1875   0.937E-02    0.274E-02
DAV:  10    -0.285617252821E+03   -0.13702E-03   -0.30078E-05  1125   0.542E-02    0.142E-02
DAV:  11    -0.285617425156E+03   -0.17234E-03   -0.62748E-05  1635   0.396E-02    0.105E-02
DAV:  12    -0.285617478233E+03   -0.53076E-04   -0.52046E-06   930   0.319E-02    0.771E-03
DAV:  13    -0.285617759205E+03   -0.28097E-03   -0.65641E-05  1905   0.709E-02    0.132E-02
DAV:  14    -0.285617851056E+03   -0.91851E-04   -0.15246E-05  1035   0.247E-02    0.948E-03
DAV:  15    -0.285617901910E+03   -0.50855E-04   -0.18769E-05  1125   0.378E-02    0.459E-03
DAV:  16    -0.285617975639E+03   -0.73729E-04   -0.74054E-06   885   0.268E-02    0.367E-03
DAV:  17    -0.285617991582E+03   -0.15943E-04   -0.79592E-06   900   0.173E-02    0.277E-03
DAV:  18    -0.285617992474E+03   -0.89149E-06   -0.39722E-06   885   0.188E-02
   1 F= -.28561799E+03 E0= -.28561799E+03  d E =-.379285E-22

 k-point     3 :       0.0000    0.5000    0.0000
  band No.  band energies     occupation 
    118      -1.8180      2.00000
    119      -1.6840      2.00000
    120      -1.3496      2.00000
    121       0.1066      0.00000
    122       0.5126      0.00000
    123       1.0239      0.00000

 k-point     1 :       0.0000    0.0000    0.0000
  band No.  band energies     occupation 
    118      -1.8187      2.00000
    119      -1.6841      2.00000
    120      -1.3550      2.00000
    121       0.0129      0.00000
    122       0.6299      0.00000
    123       1.1308      0.00000

−10.67 1.570; −10.17 1.570; −9.67 1.570; −9.17 1.570; −8.67 1.569; −8.17 1.569; −7.67 1.569; −7.17 1.568; −6.67 1.567; −6.17 1.567; −5.67 1.566; −5.17 1.564; −4.67 1.558; −4.17 1.524; −3.67 1.314; −3.17 0.148; −2.67 −3.335; −2.17 −6.975; −1.67 −5.104; −1.17 −1.204; −0.67 −1.941; −0.17 −6.880; 0.33 −5.350; 0.83 −1.098; 1.33 −2.053; 1.83 −6.509; 2.33 −6.108; 2.83 −1.943; 3.33 0.725; 3.83 1.426; 4.33 1.542; 4.83 1.561; 5.33 1.565; 5.83 1.566; 6.33 1.567; 6.83 1.568; 7.33 1.568; 7.83 1.569; 8.33 1.569; 8.83 1.570; 9.33 1.570; 9.83 1.570; 10.33 1.570; 10.83 1.570
```

The crystal in r²SCAN+rVV10:

```
       N       E                     dE             d eps       ncg     rms          rms(c)
DAV:   1    -0.291775889799E+03   -0.29178E+03   -0.61683E+00  3330   0.175E+01    0.575E+00
DAV:   2    -0.291659779139E+03    0.11611E+00   -0.17810E+00  3300   0.197E+01    0.365E+00
DAV:   3    -0.291599879684E+03    0.59899E-01   -0.37132E-01  3315   0.592E+00    0.202E+00
DAV:   4    -0.291595104267E+03    0.47754E-02   -0.69924E-02  4035   0.297E+00    0.134E+00
DAV:   5    -0.291591714280E+03    0.33900E-02   -0.28287E-02  4200   0.212E+00    0.373E-01
DAV:   6    -0.291591068436E+03    0.64584E-03   -0.65672E-03  3810   0.102E+00    0.110E-01
DAV:   7    -0.291590911346E+03    0.15709E-03   -0.11692E-03  3975   0.226E-01    0.620E-02
DAV:   8    -0.291590871823E+03    0.39523E-04   -0.10138E-04  2970   0.845E-02    0.440E-02
DAV:   9    -0.291590880147E+03   -0.83238E-05   -0.34671E-05  2370   0.668E-02
   1 F= -.29159088E+03 E0= -.29159088E+03  d E =-.740036E-30

 k-point     1 :       0.0000    0.0000    0.0000
  band No.  band energies     occupation 
    118       1.6659      2.00000
    119       1.7607      2.00000
    120       2.2753      2.00000
    121       4.0480      0.00000
    122       5.0378      0.00000
    123       5.6914      0.00000
```

The thin slab in HSE06, with its cycles, its levels at the two edges and its planar average:

```
       N       E                     dE             d eps       ncg     rms          rms(c)
DAV:   1    -0.141265793387E+03   -0.14127E+03   -0.10473E+01  2172   0.510E+01    0.208E+01
DAV:   2    -0.141082724584E+03    0.18307E+00   -0.21435E+00  1884   0.146E+01    0.224E+01
DAV:   3    -0.141361556865E+03   -0.27883E+00   -0.38942E-01  2088   0.684E+00    0.298E+01
DAV:   4    -0.140924450930E+03    0.43711E+00   -0.12486E+00  1740   0.153E+01    0.128E+01
DAV:   5    -0.140974400955E+03   -0.49950E-01   -0.31705E-01  2256   0.296E+00    0.839E+00
DAV:   6    -0.140978914403E+03   -0.45134E-02   -0.24462E-02  2316   0.752E-01    0.802E+00
DAV:   7    -0.140977882196E+03    0.10322E-02   -0.33847E-03  2232   0.736E-01    0.760E+00
DAV:   8    -0.141001552653E+03   -0.23670E-01   -0.22862E-01  2016   0.345E+00    0.407E+00
DAV:   9    -0.140972567205E+03    0.28985E-01   -0.48101E-02  2064   0.194E+00    0.234E+00
DAV:  10    -0.140967724798E+03    0.48424E-02   -0.46439E-02  2304   0.159E+00    0.171E+00
DAV:  11    -0.140975779057E+03   -0.80543E-02   -0.31798E-02  1728   0.151E+00    0.745E-01
DAV:  12    -0.140974790483E+03    0.98857E-03   -0.46258E-03  2100   0.425E-01    0.744E-01
DAV:  13    -0.140974979812E+03   -0.18933E-03   -0.37823E-04  2292   0.850E-02    0.777E-01
DAV:  14    -0.140973997804E+03    0.98201E-03   -0.11830E-04  1680   0.108E-01    0.790E-01
DAV:  15    -0.140974016834E+03   -0.19030E-04   -0.18192E-05  1572   0.362E-02    0.789E-01
DAV:  16    -0.140974456520E+03   -0.43969E-03   -0.95746E-04  2016   0.406E-01    0.614E-01
DAV:  17    -0.140969912266E+03    0.45443E-02   -0.83974E-03  2208   0.646E-01    0.417E-01
DAV:  18    -0.140970226361E+03   -0.31410E-03   -0.11920E-03  2232   0.170E-01    0.354E-01
DAV:  19    -0.140970314921E+03   -0.88559E-04   -0.92662E-05  2352   0.502E-02    0.339E-01
DAV:  20    -0.140970318248E+03   -0.33271E-05   -0.73119E-06  1236   0.184E-02    0.340E-01
DAV:  21    -0.140970328394E+03   -0.10147E-04   -0.21337E-06  1032   0.884E-03    0.340E-01
DAV:  22    -0.140970230689E+03    0.97705E-04   -0.20727E-05  1776   0.296E-02    0.329E-01
DAV:  23    -0.140969460363E+03    0.77033E-03   -0.14644E-03  1872   0.359E-01    0.200E-01
DAV:  24    -0.140969754145E+03   -0.29378E-03   -0.40936E-04  2208   0.225E-01    0.239E-01
DAV:  25    -0.140969741206E+03    0.12939E-04   -0.12023E-04  2076   0.763E-02    0.263E-01
DAV:  26    -0.140969818306E+03   -0.77100E-04   -0.32896E-05  1740   0.514E-02    0.219E-01
DAV:  27    -0.140969794260E+03    0.24046E-04   -0.14552E-04  2052   0.100E-01    0.815E-02
DAV:  28    -0.140969878430E+03   -0.84170E-04   -0.60795E-04  2220   0.185E-01    0.515E-02
DAV:  29    -0.140970014376E+03   -0.13595E-03   -0.10663E-04  2124   0.567E-02    0.691E-02
DAV:  30    -0.140970179274E+03   -0.16490E-03   -0.63656E-05  1968   0.629E-02    0.547E-02
DAV:  31    -0.140970212169E+03   -0.32894E-04   -0.13890E-05  1536   0.353E-02    0.127E-01
DAV:  32    -0.140970239569E+03   -0.27400E-04   -0.98856E-06  1416   0.270E-02    0.167E-01
DAV:  33    -0.140970262751E+03   -0.23183E-04   -0.52336E-06  1164   0.238E-02    0.142E-01
DAV:  34    -0.140970295850E+03   -0.33098E-04   -0.44707E-06   996   0.247E-02    0.968E-02
DAV:  35    -0.140970310673E+03   -0.14823E-04   -0.60172E-06  1188   0.215E-02    0.855E-02
DAV:  36    -0.140970302765E+03    0.79075E-05   -0.17663E-06   960   0.254E-02    0.803E-02
DAV:  37    -0.140970288300E+03    0.14466E-04   -0.28237E-05  1632   0.385E-02    0.607E-02
DAV:  38    -0.140970292446E+03   -0.41461E-05   -0.60271E-06  1152   0.162E-02    0.526E-02
DAV:  39    -0.140970289483E+03    0.29632E-05   -0.13516E-05  1440   0.213E-02    0.354E-02
DAV:  40    -0.140970290340E+03   -0.85706E-06   -0.97159E-06  1260   0.215E-02
   1 F= -.14097029E+03 E0= -.14097029E+03  d E =-.310835E-11

 k-point     3 :       0.0000    0.5000    0.0000
  band No.  band energies     occupation 
    118      -3.0847      2.00000
    119      -2.6515      2.00000
    120      -2.2827      2.00000
    121       0.3764      0.00000
    122       0.7446      0.00000
    123       1.1660      0.00000

 k-point     1 :       0.0000    0.0000    0.0000
  band No.  band energies     occupation 
    118      -3.0857      2.00000
    119      -2.6515      2.00000
    120      -2.2851      2.00000
    121       0.2755      0.00000
    122       0.7739      0.00000
    123       1.3830      0.00000

−10.67 1.560; −10.17 1.560; −9.67 1.560; −9.17 1.560; −8.67 1.560; −8.17 1.560; −7.67 1.560; −7.17 1.559; −6.67 1.559; −6.17 1.559; −5.67 1.558; −5.17 1.557; −4.67 1.552; −4.17 1.519; −3.67 1.312; −3.17 0.161; −2.67 −3.290; −2.17 −6.920; −1.67 −5.069; −1.17 −1.210; −0.67 −1.966; −0.17 −6.882; 0.33 −5.362; 0.83 −1.114; 1.33 −2.044; 1.83 −6.453; 2.33 −6.045; 2.83 −1.912; 3.33 0.731; 3.83 1.423; 4.33 1.537; 4.83 1.555; 5.33 1.558; 5.83 1.558; 6.33 1.559; 6.83 1.559; 7.33 1.559; 7.83 1.560; 8.33 1.560; 8.83 1.560; 9.33 1.560; 9.83 1.560; 10.33 1.560; 10.83 1.560
```

The crystal in HSE06:

```
       N       E                     dE             d eps       ncg     rms          rms(c)
DAV:   1    -0.145504970490E+03   -0.14550E+03   -0.83031E+00  3960   0.580E+01    0.223E+01
DAV:   2    -0.145320102713E+03    0.18487E+00   -0.22606E+00  3744   0.158E+01    0.221E+01
DAV:   3    -0.145252906555E+03    0.67196E-01   -0.45527E-01  3768   0.728E+00    0.194E+01
DAV:   4    -0.145907576937E+03   -0.65467E+00   -0.28783E+00  2892   0.151E+01    0.104E+01
DAV:   5    -0.145163423882E+03    0.74415E+00   -0.20884E+00  3036   0.220E+01    0.106E+01
DAV:   6    -0.145235838222E+03   -0.72414E-01   -0.51578E-01  4368   0.752E+00    0.941E-01
DAV:   7    -0.145251289419E+03   -0.15451E-01   -0.53314E-02  4176   0.205E+00    0.133E+00
DAV:   8    -0.145240332529E+03    0.10957E-01   -0.17373E-02  3768   0.138E+00    0.739E-01
DAV:   9    -0.145236675223E+03    0.36573E-02   -0.83666E-03  4488   0.579E-01    0.458E-01
DAV:  10    -0.145235021295E+03    0.16539E-02   -0.90184E-03  3948   0.115E+00    0.210E-01
DAV:  11    -0.145236168404E+03   -0.11471E-02   -0.26024E-03  4152   0.521E-01    0.194E-01
DAV:  12    -0.145236106603E+03    0.61801E-04   -0.27035E-04  4416   0.189E-01    0.152E-01
DAV:  13    -0.145235983241E+03    0.12336E-03   -0.13594E-04  3852   0.118E-01    0.795E-02
DAV:  14    -0.145235947249E+03    0.35991E-04   -0.16833E-04  4116   0.165E-01    0.295E-02
DAV:  15    -0.145235965497E+03   -0.18248E-04   -0.46939E-05  3612   0.106E-01    0.810E-03
DAV:  16    -0.145235973731E+03   -0.82340E-05   -0.20168E-05  2784   0.342E-02    0.174E-02
DAV:  17    -0.145235970931E+03    0.28005E-05   -0.60493E-06  2052   0.251E-02    0.134E-02
DAV:  18    -0.145235968812E+03    0.21188E-05   -0.67217E-06  1848   0.240E-02
   1 F= -.14523597E+03 E0= -.14523597E+03  d E =-.145392E-12

 k-point     1 :       0.0000    0.0000    0.0000
  band No.  band energies     occupation 
    118       0.7147      2.00000
    119       0.7950      2.00000
    120       1.3714      2.00000
    121       4.5366      0.00000
    122       5.5482      0.00000
    123       6.0488      0.00000
```

| eV | r²SCAN+rVV10 | HSE06 |
| --- | --- | --- |
| Slab (3×2×1): vacuum level | 1.570 | 1.560 |
| Slab: highest filled level | −1.350 | −2.283 |
| Slab: their difference | 2.920 | 3.843 |
| Crystal (3×2×2): highest filled level | 2.275 | 1.371 |
| Crystal: lowest empty level | 4.048 | 4.537 |
| Crystal: gap on that mesh | 1.773 | 3.166 |

HSE06 changes the ionisation energy by 3.843 − 2.920 = +0.923 eV, and the gap by +1.393 eV, to 3.17. The electron affinity therefore changes by −0.470 eV. These changes are applied to every face, which assumes that the thin slab's levels respond as the crystal's do. As a test, the thin slab's own gap goes from 1.363 to 2.559 eV, a change that differs from the crystal's by 0.197 eV. That is taken as the error of the shift, though it tests the gap and not the valence top alone.

### The alignment

| Face | Ionisation energy, r²SCAN+rVV10 (eV) | Electron affinity (eV) | Ionisation energy, shifted by HSE06 (eV) | Electron affinity (eV) |
| --- | --- | --- | --- | --- |
| (011) | 4.25 | 2.48 | 5.18 | 2.01 |
| (001) | 4.97 | 3.19 | 5.89 | 2.72 |

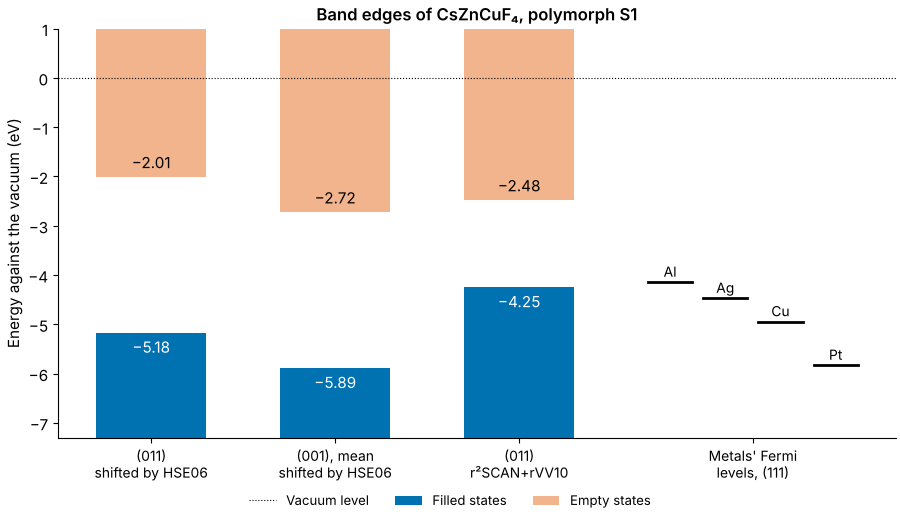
The band edges against the vacuum, face by face, beside the Fermi levels of metals as calculated in r²SCAN+rVV10. A mean is that of a slab's two unlike sides.

In r²SCAN+rVV10 the (011) slab has no state as much as 0.15 eV inside the crystal's gap, on its k-mesh.

By the Schottky–Mott rule a metal of work function Φ has a barrier of Φ less the affinity for electrons, and of the ionisation energy less Φ for holes. A negative barrier means that carriers spill in. Real interfaces have states of their own, which draw the barriers toward a common value. The metals' work functions come from (111) slabs, calculated in r²SCAN+rVV10 by the same method. For each, the Fermi level and the planar average were:

```
Al, 9 layers, 20×20×1 mesh

 E-fermi :   4.0038     XC(G=0):  -7.6679     alpha+bet : -9.9940

−14.64 8.146; −13.14 8.146; −11.64 8.032; −10.14 3.371; −8.64 −3.695; −7.14 −11.490; −5.64 3.044; −4.14 −6.661; −2.64 −9.401; −1.14 3.188; 0.36 −9.142; 1.86 −6.858; 3.36 3.047; 4.86 −11.383; 6.36 −4.547; 7.86 2.814; 9.36 −13.411; 10.86 7.278; 12.36 8.130; 13.86 8.147; 15.36 8.145
```

So Al has 8.146 − (4.004) = 4.14 eV.

```
Ag, 9 layers, 20×20×1 mesh

 E-fermi :   3.0705     XC(G=0):  -8.9833     alpha+bet : -6.3007

−15.12 7.538; −13.62 7.537; −12.12 7.489; −10.62 5.384; −9.12 −10.134; −7.62 −4.396; −6.12 2.654; −4.62 −13.264; −3.12 0.235; −1.62 −0.237; −0.12 −13.071; 1.38 2.918; 2.88 −5.026; 4.38 −9.917; 5.88 3.656; 7.38 −9.875; 8.88 −4.741; 10.38 3.585; 11.88 7.450; 13.38 7.536; 14.88 7.538
```

So Ag has 7.538 − (3.070) = 4.47 eV.

```
Cu, 10 layers, 22×22×1 mesh

 E-fermi :   1.7365     XC(G=0):  -9.4817     alpha+bet : -7.3724

−14.81 6.679; −13.31 6.674; −11.81 6.627; −10.31 4.255; −8.81 −5.879; −7.31 −8.695; −5.81 −1.137; −4.31 0.255; −2.81 −7.567; −1.31 −7.301; 0.19 0.661; 1.69 −1.623; 3.19 −9.003; 4.69 −5.147; 6.19 1.355; 7.69 −3.765; 9.19 −9.046; 10.69 5.743; 12.19 6.656; 13.69 6.675; 15.19 6.680
```

So Cu has 6.679 − (1.736) = 4.94 eV.

```
Pt, 9 layers, 20×20×1 mesh

 E-fermi :   4.3449     XC(G=0): -10.1580     alpha+bet : -9.2344

−14.69 10.172; −13.19 10.170; −11.69 10.127; −10.19 6.765; −8.69 −10.223; −7.19 −10.721; −5.69 3.965; −4.19 −12.144; −2.69 −10.215; −1.19 3.995; 0.31 −12.902; 1.81 −9.117; 3.31 3.831; 4.81 −13.684; 6.31 −8.427; 7.81 4.113; 9.31 −14.334; 10.81 9.616; 12.31 10.164; 13.81 10.171; 15.31 10.172
```

So Pt has 10.172 − (4.345) = 5.83 eV.

The barriers are those on (011) in the HSE06-shifted levels, whose ionisation energy is 5.18 eV and affinity 2.01 eV. Another face's differ as its edges do.

| Metal | Φ on (111) (eV) | Barrier for electrons (eV) | Barrier for holes (eV) |
| --- | --- | --- | --- |
| Al | 4.14 | 2.14 | 1.03 |
| Ag | 4.47 | 2.46 | 0.71 |
| Cu | 4.94 | 2.94 | 0.23 |
| Pt | 5.83 | 3.82 | −0.65 |



### Result

On (011), the lowest of the faces that give band edges in DFT, the ionisation energy is 5.18 ± 0.30 eV and the electron affinity 2.01 ± 0.30 eV in the HSE06-shifted levels, with a gap of 3.17 eV. The error in eV is 0.223 for the inner cores' scatter, 0.011 for the last step of the relaxation, 0.011 for the mesh and 0.197 for the hybrid's shift, which combine as √(0.223² + 0.011² + 0.011² + 0.197²) = 0.298, and leaves out the functional's own. In r²SCAN+rVV10 they are 4.25 and 2.48 eV, which shows how much the functional matters. In the HSE06-shifted levels they are 5.89 and 2.72 eV on (001).

By the Schottky–Mott rule, which ignores the interface's own states, the barrier for electrons from Al is 2.14 eV, and that for holes from Pt is none. Water's redox levels weren't simulated, so nothing is claimed about splitting it.

### Limits

The faces are clean and in vacuum. Water, adsorbates or another termination add dipoles, which would move these levels. Spin–orbit coupling is left out, and would move an edge that lies on a heavy element. (1 0 −1) gives no band edges, since its two sides differ, and its middle holds a field of about 0.3 V/Å, in a slab 10 Å thick.
